# Simulated properties of Mn2Zn3Cu2Ni2Cl18, polymorph F2 (part 5 of 6)

The nominal charges in Mn2Zn3Cu2Ni2Cl18 are Mn +2, Zn +2, Cu +2, Ni +2 and Cl -1. A structure search gave the polymorphs and their orderings their names. “The learned potential” is the interatomic potential of that search. PET-MAD and PET-OMat are open learned potentials, and are named wherever they're used. Our DFT code, like VASP, is a plane-wave DFT code. These logs supplement a report on the compound, whose other calculations supply the inputs that aren't derived here.

S1056, one ordering of polymorph F2, as relaxed in r²SCAN+rVV10 with no U, in fractional coordinates:
P1; a 10.472, b 10.830, c 12.202, α 107.6, β 106.8, γ 108.6
Mn 0.167 0.330 0.660
Mn 0.166 0.668 0.842
Mn 0.506 0.672 0.833
Mn 0.826 0.326 0.669
Zn 0.504 0.007 0.004
Zn 0.492 0.986 0.504
Zn 0.840 0.011 0.997
Zn 0.834 0.334 0.168
Zn 0.833 0.657 0.338
Zn 0.828 0.991 0.497
Cu 0.172 0.015 0.003
Cu 0.161 0.985 0.499
Cu 0.497 0.327 0.665
Cu 0.836 0.670 0.837
Ni 0.172 0.341 0.166
Ni 0.162 0.658 0.335
Ni 0.499 0.338 0.167
Ni 0.498 0.663 0.333
Cl 0.096 0.101 0.160
Cl 0.270 0.260 0.509
Cl 0.087 0.419 0.325
Cl 0.248 0.583 0.671
Cl 0.073 0.725 0.490
Cl 0.248 0.922 0.849
Cl 0.084 0.076 0.654
Cl 0.263 0.273 0.014
Cl 0.084 0.415 0.831
Cl 0.251 0.581 0.179
Cl 0.063 0.738 0.994
Cl 0.237 0.897 0.341
Cl 0.408 0.095 0.159
Cl 0.567 0.232 0.505
Cl 0.418 0.426 0.325
Cl 0.609 0.601 0.681
Cl 0.410 0.741 0.489
Cl 0.587 0.925 0.841
Cl 0.392 0.058 0.652
Cl 0.581 0.249 0.009
Cl 0.425 0.418 0.825
Cl 0.586 0.580 0.178
Cl 0.426 0.765 0.004
Cl 0.576 0.901 0.338
Cl 0.755 0.089 0.161
Cl 0.906 0.233 0.498
Cl 0.739 0.409 0.325
Cl 0.907 0.579 0.677
Cl 0.744 0.749 0.493
Cl 0.940 0.938 0.849
Cl 0.745 0.073 0.660
Cl 0.924 0.255 0.009
Cl 0.723 0.396 0.821
Cl 0.918 0.575 0.175
Cl 0.765 0.765 0.997
Cl 0.927 0.911 0.344
Mn has 6 Cl at 2.45–2.57 Å; Zn has 6 Cl at 2.36–2.58 Å; Cu has 5 or 6 Cl at 2.29–2.75 Å (uncounted ones from 2.78); Ni has 6 Cl at 2.34–2.46 Å.
By those neighbours, the Mn polyhedra share edges with one another and form isolated groups; the Zn polyhedra share edges with one another and form isolated groups; the Cu polyhedra share corners and edges with one another and form isolated groups; the Ni polyhedra share edges with one another and form isolated groups. All the bonds between cations and anions together form sheets.

A calculation below may use another cell or other axes, or relax the structure again.

## Optical properties of Mn2Zn3Cu2Ni2Cl18 in polymorph F2

Values are weighted means over 2 orderings of this polymorph, ordering S469 (P1) (75%) and ordering S1056 (P1) (18%), which together stand for 93% of its weight at 300 K. Each one's share includes the orderings that it stands for, which have no DFT of their own. Their spin orders differ, so the means and the spread mix the effect of that with the effect of the atoms' order.

### Ordering S469 (P1)

#### Set-up

The cell has 54 atoms, and these vectors in Å, which fix the axes x, y and z and all fractional coordinates: a₁ = (6.2284, 0.0012, -0.0021); a₂ = (2.3261, 11.9319, -0.0179); a₃ = (1.5903, 3.5973, 15.1928). The ground state is that of r²SCAN+rVV10 in VASP, at 600 eV on a 3×2×1 mesh, with 532 valence electrons. A Hubbard U − J of 1.7 eV on the d shell of Mn, 2.3 eV on the d shell of Ni and 3.3 eV on the d shell of Cu is added, as calculated in VASP for this composition (for Mn chosen within the range tried to match half of HSE06's gap; for Ni and Cu chosen within the range tried to match HSE06's moment), and the structure is kept as it was relaxed, without a U and with the relaxation's own spins. The spins are in the lowest collinear order that was found for a cell of 54 atoms, with opposed sublattices.

```
       N       E                     dE             d eps       ncg     rms          rms(c)
DAV:   1     0.134348785933E+05    0.13435E+05   -0.22141E+05  7380   0.322E+03
DAV:   2     0.388141249162E+04   -0.95535E+04   -0.87514E+04  7230   0.129E+03
DAV:   3     0.516906105279E+03   -0.33645E+04   -0.31522E+04  9075   0.775E+02
DAV:   4    -0.355563602642E+03   -0.87247E+03   -0.77782E+03 10545   0.505E+02
DAV:   5    -0.549855863022E+03   -0.19429E+03   -0.18387E+03 10500   0.307E+02
DAV:   6    -0.600836750103E+03   -0.50981E+02   -0.49972E+02 10560   0.178E+02    0.625E+01
DAV:   7    -0.471849691890E+03    0.12899E+03   -0.51791E+02  9990   0.252E+02    0.621E+01
DAV:   8    -0.460562254574E+03    0.11287E+02   -0.91147E+01  9975   0.176E+02    0.205E+01
DAV:   9    -0.466881370506E+03   -0.63191E+01   -0.31534E+01 10560   0.551E+01    0.145E+01
DAV:  10    -0.468509326843E+03   -0.16280E+01   -0.14106E+01 10350   0.594E+01    0.769E+00
DAV:  11    -0.469377833096E+03   -0.86851E+00   -0.96250E+00 10485   0.271E+01    0.479E+00
DAV:  12    -0.469803331851E+03   -0.42550E+00   -0.27597E+00  9420   0.264E+01    0.290E+00
DAV:  13    -0.469945512933E+03   -0.14218E+00   -0.80099E-01 10230   0.850E+00    0.182E+00
DAV:  14    -0.469947924966E+03   -0.24120E-02   -0.23957E-01 10455   0.512E+00    0.959E-01
DAV:  15    -0.469954844247E+03   -0.69193E-02   -0.96040E-02 10560   0.278E+00    0.518E-01
DAV:  16    -0.469955327452E+03   -0.48321E-03   -0.30144E-02 10290   0.286E+00    0.282E-01
DAV:  17    -0.469954792889E+03    0.53456E-03   -0.11581E-02 10470   0.175E+00    0.160E-01
DAV:  18    -0.469954850606E+03   -0.57717E-04   -0.52475E-03 10320   0.833E-01    0.120E-01
DAV:  19    -0.469954733756E+03    0.11685E-03   -0.18963E-03 10185   0.402E-01    0.857E-02
DAV:  20    -0.469954682883E+03    0.50873E-04   -0.85908E-04  9210   0.404E-01    0.527E-02
DAV:  21    -0.469954552167E+03    0.13072E-03   -0.50250E-04  8760   0.479E-01    0.349E-02
DAV:  22    -0.469954528504E+03    0.23663E-04   -0.37315E-04  6855   0.288E-01    0.394E-02
DAV:  23    -0.469954563485E+03   -0.34981E-04   -0.51599E-04  8745   0.173E-01    0.365E-02
DAV:  24    -0.469954549738E+03    0.13748E-04   -0.51660E-05  5055   0.154E-01
   1 F= -.46995455E+03 E0= -.46995455E+03  d E =-.180133E-21  mag=    15.9992
```

Its density was then held while many empty bands were found on other meshes. ε₂ is the sum of the squared dipoles of all the vertical transitions at each energy, broadened by Gaussians of 0.1 eV, since tetrahedra need too much memory in so large a cell. This treats electrons and holes as independent, so it has no excitons, no local fields and no transitions that need a phonon. These are the optical run's main settings.

```
ENCUT = 600
NBANDS = 588
ISMEAR = 0
SIGMA = 0.1
ISPIN = 2
LDAU = True
LDAUL = -1 2 2 2 -1
LDAUU = 0.0 1.7 2.3 3.3 0.0
METAGGA = R2SCAN
LUSE_VDW = True
BPARAM = 11.95
CPARAM = 0.0093
ICHARG = 11
LOPTICS = True
OMEGAMAX = 120
NEDOS = 12001
CSHIFT = 1e-06
```

#### Convergence

On the 2×1×1 mesh VASP's real part begins with the static tensor:

```
  frequency dependent      REAL DIELECTRIC FUNCTION (independent particle, no local field effects) density-density
     E(ev)        X           Y           Z
    0.000000    3.802289    3.969323    3.758569
```

On the 3×2×1 mesh VASP's real part begins with the static tensor:

```
  frequency dependent      REAL DIELECTRIC FUNCTION (independent particle, no local field effects) density-density
     E(ev)        X           Y           Z
    0.000000    3.773543    3.948797    3.758404
```

| Mesh | Distinct points | Bands | Complete to (eV) | Least direct gap (eV) | ε₁(0) along x | Along y | Along z | Mean |
| --- | --- | --- | --- | --- | --- | --- | --- | --- |
| 2×1×1 | 2 | 600 | 23.89 | 1.536 | 3.802 | 3.969 | 3.758 | 3.843 |
| 3×2×1 | 4 | 600 | 23.32 | 1.536 | 3.773 | 3.948 | 3.758 | 3.827 |

A run is complete up to its top band's lowest level, measured from the valence top. VASP rounds the number of bands up to suit its processors, so two meshes can have unlike numbers. The finer mesh is the one used from here on. As a check, the static limit was also summed directly from the dipoles at the mesh's points, as ε = 1 + (8π e²/V) Σ w r²/ΔE, where r² is the squared dipole as a mean over x, y and z, with e² = 14.400 eV Å, V = 1129.45 Å³ and w each point's weight with its spins. That gives 3.827, against 3.827 from VASP. Up to 21 eV, where both runs are complete, this sum is 3.787 on the coarser mesh and 3.769 on the finer. The table shows how this sum and the oscillator strengths build up with the transitions' energy.

| Up to (eV) | ε₁(0) so far | Electrons' worth of strength |
| --- | --- | --- |
| 2 | 1.016 | 0.04 |
| 3 | 1.078 | 0.41 |
| 4 | 1.189 | 1.49 |
| 5 | 1.295 | 3.26 |
| 6 | 1.407 | 6.12 |
| 7 | 1.592 | 12.68 |
| 8 | 1.871 | 25.64 |
| 9 | 2.245 | 47.90 |
| 10 | 2.576 | 72.19 |
| 12 | 3.102 | 124.13 |
| 14 | 3.448 | 171.52 |
| 16 | 3.610 | 200.76 |
| 18 | 3.699 | 221.64 |
| 20 | 3.751 | 236.97 |
| 22 | 3.784 | 248.70 |
| 24 | 3.805 | 257.68 |
| 26 | 3.816 | 263.14 |
| 28 | 3.820 | 265.48 |
| 30 | 3.820 | 265.96 |
| all | 3.827 | 282.22 |

A complete set of bands would give about the cell's 532 electrons, so 250 are missing, all in transitions above 23.32 eV. One electron's strength at the energy ΔE adds (4π e² ħ²/mV)/ΔE² = 1.22 eV²/ΔE² to the static permittivity. So the permittivity here is too low, by at most 250 × 1.22/23.32² = 0.56, and by less as far as those transitions lie higher.

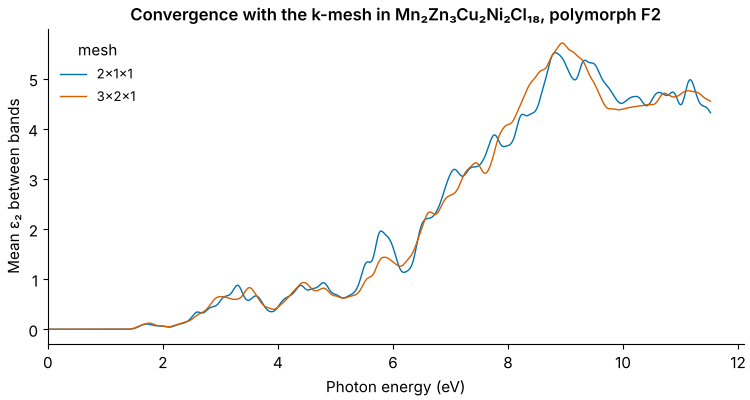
Ordering S469 (P1). The mean ε₂ of transitions between bands on each k-mesh, as calculated, with no shift and no further smoothing.

#### The gap

The band edges were sought on the finer mesh and in a further run at the held density, at Γ and at the points where the band edges lay without a U. These are VASP's levels in eV round the gap, where the edges and the least direct gap lie.

```
 spin component 1
 k-point     1 :       0.0000    0.0000    0.0000
  band No.  band energies     occupation
    273       2.1746      1.00000
    274       2.2098      1.00000
    275       3.7461      0.00000
    276       3.7785      0.00000
 spin component 1
 k-point     3 :       0.0000    0.0000    0.5000
  band No.  band energies     occupation
    273       2.1729      1.00000
    274       2.2097      1.00000
    275       3.7460      0.00000
    276       3.7770      0.00000
```

So r²SCAN+rVV10+U has the valence top at Γ, spin 1 and the conduction bottom at (0, 0, 0.5), spin 1, and its gap is 3.7460 − 2.2098 = 1.536 eV. The least direct gap is 1.536 eV, at (0, 0, 0.5), spin 1.

A semilocal functional tends to make gaps too narrow, so the levels were calculated again in the hybrid HSE06, with no U. A gap needs fewer k-points than a spectrum does. It was run at 500 eV on a 2×1×1 mesh, with the points where the band edges lay without a U added at no weight where the mesh lacks them. r²SCAN+U was run first with the same settings and no rVV10, to give the starting orbitals and a gap to compare with.

```
 spin component 1
 k-point     1 :       0.0000    0.0000    0.0000
  band No.  band energies     occupation
    273       2.1797      1.00000
    274       2.2147      1.00000
    275       3.7447      0.00000
    276       3.7769      0.00000
 k-point     2 :       0.5000    0.0000    0.0000
  band No.  band energies     occupation
    273       2.1808      1.00000
    274       2.2081      1.00000
    275       3.7545      0.00000
    276       3.7679      0.00000
 k-point     3 :       0.0000    0.0000    0.5000
  band No.  band energies     occupation
    273       2.1780      1.00000
    274       2.2148      1.00000
    275       3.7446      0.00000
    276       3.7754      0.00000
 spin component 2
 k-point     1 :       0.0000    0.0000    0.0000
  band No.  band energies     occupation
    257       1.6464      1.00000
    258       1.7058      1.00000
    259       5.2070      0.00000
    260       5.2262      0.00000
 k-point     2 :       0.5000    0.0000    0.0000
  band No.  band energies     occupation
    257       1.6457      1.00000
    258       1.7117      1.00000
    259       5.2123      0.00000
    260       5.2282      0.00000
 k-point     3 :       0.0000    0.0000    0.5000
  band No.  band energies     occupation
    257       1.6323      1.00000
    258       1.7071      1.00000
    259       5.2077      0.00000
    260       5.2258      0.00000
```

Its gap is 3.7446 − 2.2148 = 1.530 eV, and its least direct gap among these few points 1.530 eV. The hybrid then took these settings and cycles.

```
ENCUT = 500
NBANDS = 288
ISPIN = 2
GGA = PE
LHFCALC = True
HFSCREEN = 0.20787
PRECFOCK = Fast
```

```
       N       E                     dE             d eps       ncg     rms          rms(c)
DAV:   1    -0.257921245441E+03   -0.25792E+03   -0.54997E+00  5888   0.427E+01    0.339E+00
DAV:   2    -0.258074546850E+03   -0.15330E+00   -0.16735E+00  6736   0.112E+01    0.356E+00
DAV:   3    -0.258078464637E+03   -0.39178E-02   -0.20510E-01  6352   0.750E+00    0.309E+00
DAV:   4    -0.258087480478E+03   -0.90158E-02   -0.74987E-02  5968   0.233E+00    0.247E+00
DAV:   5    -0.258087711738E+03   -0.23126E-03   -0.15253E-02  5232   0.213E+00    0.185E+00
DAV:   6    -0.258086986239E+03    0.72550E-03   -0.42472E-03  3008   0.148E+00    0.139E+00
DAV:   7    -0.258086935469E+03    0.50770E-04   -0.31236E-03  2624   0.635E-01
   1 F= -.25808694E+03 E0= -.25808694E+03  d E =-.213943E-33  mag=    16.0000
```

These are its levels at every point that was run.

```
 spin component 1
 k-point     1 :       0.0000    0.0000    0.0000
  band No.  band energies     occupation
    273       1.5365      1.00000
    274       1.5825      1.00000
    275       4.0970      0.00000
    276       4.1308      0.00000
 k-point     2 :       0.5000    0.0000    0.0000
  band No.  band energies     occupation
    273       1.5399      1.00000
    274       1.5648      1.00000
    275       4.1058      0.00000
    276       4.1234      0.00000
 k-point     3 :       0.0000    0.0000    0.5000
  band No.  band energies     occupation
    273       1.5351      1.00000
    274       1.5824      1.00000
    275       4.0969      0.00000
    276       4.1299      0.00000
 spin component 2
 k-point     1 :       0.0000    0.0000    0.0000
  band No.  band energies     occupation
    257       1.1036      1.00000
    258       1.1662      1.00000
    259       5.5228      0.00000
    260       5.5394      0.00000
 k-point     2 :       0.5000    0.0000    0.0000
  band No.  band energies     occupation
    257       1.1184      1.00000
    258       1.1758      1.00000
    259       5.5262      0.00000
    260       5.5428      0.00000
 k-point     3 :       0.0000    0.0000    0.5000
  band No.  band energies     occupation
    257       1.0911      1.00000
    258       1.1690      1.00000
    259       5.5234      0.00000
    260       5.5391      0.00000
```

The valence top lies at Γ in spin 1 and the conduction bottom at (0, 0, 0.5) in spin 1, so the gap is 4.0969 − 1.5825 = 2.514 eV. Among these points the least direct gap is 2.514 eV, at (0, 0, 0.5). At the same settings the hybrid thus changes the gap by +0.985 eV. Those settings, with no rVV10, a lower cutoff and fewer points, take the gap from r²SCAN+rVV10+U's 1.536 to 1.530 eV, which no error bar here covers. Against the gap of the spectrum's own bands, HSE06's lies 2.5144 − 1.5362 = 0.9782 eV higher. Moving all their empty levels up by that puts their least direct gap at 1.536 + 0.978 = 2.51 eV.

HSE06's gap in this composition was used in choosing U, so the two gaps aren't independent.

These are the gaps within each spin, from the levels of those two runs.

| Spin | r²SCAN+U (eV) | HSE06 (eV) | Change |
| --- | --- | --- | --- |
| 1 | 1.530 | 2.514 | +0.984 |
| 2 | 3.495 | 4.347 | +0.852 |

For an error bar both were run again on a 1×1×1 mesh. First r²SCAN+U, then HSE06:

```
 spin component 1
 k-point     1 :       0.0000    0.0000    0.0000
  band No.  band energies     occupation
    273       2.1814      1.00000
    274       2.2184      1.00000
    275       3.7392      0.00000
    276       3.7729      0.00000
 spin component 1
 k-point     3 :       0.0000    0.0000    0.5000
  band No.  band energies     occupation
    273       2.1797      1.00000
    274       2.2184      1.00000
    275       3.7391      0.00000
    276       3.7715      0.00000
```

```
 spin component 1
 k-point     2 :       0.5000    0.0000    0.0000
  band No.  band energies     occupation
    273       1.6394      1.00000
    274       1.6494      1.00000
    275       4.1018      0.00000
    276       4.1225      0.00000
 spin component 1
 k-point     1 :       0.0000    0.0000    0.0000
  band No.  band energies     occupation
    273       1.5332      1.00000
    274       1.5586      1.00000
    275       4.0860      0.00000
    276       4.1204      0.00000
```

Here the gaps are 3.7391 − 2.2184 = 1.521 eV and 4.0860 − 1.6494 = 2.437 eV, so the hybrid's change is +0.916 eV. HSE06's gaps on the two meshes differ by |2.5144 − 2.4366| = 0.0778 eV.

Spin–orbit coupling was left out, since without a U no p, d or f shell of arsenic or a heavier element makes up 5% of either band edge.

#### Which transitions are allowed

A transition's oscillator strength along an axis is f = ΔE |r|² / (ħ²/2m), with r the dipole between its two states, read from VASP's file WAVEDER. It is added up over degenerate levels, for one spin. ħ²/2m is 3.810 eV Å². Here and below, physical constants are CODATA's. V1 is the highest filled band and C1 the lowest empty one. Here a transition counts as allowed if f reaches 0.05 along some axis, as forbidden if it stays under 0.001, and as weak in between. These are the lowest at the points of the further run, among those from at most the 11 highest filled bands to at most the 7 lowest empty ones, with r²SCAN+rVV10+U's own energies.

At Γ:

| ΔE (eV) | Spin | From | To | r² along x, y, z (Å²) | f along x | f along y | f along z | Kind |
| --- | --- | --- | --- | --- | --- | --- | --- | --- |
| 1.536 | 1 | V1 (Mn d 57% and Cl p 41%) | C1 (Cu d 80% and Cl p 19%) | 0.0001, 0.0000, 0.0000 | 0.0000 | 0.0000 | 0.0000 | forbidden |
| 1.569 | 1 | V1 (Mn d 57% and Cl p 41%) | C2 (Cu d 79% and Cl p 20%) | 0.0003, 0.0000, 0.0002 | 0.0001 | 0.0000 | 0.0001 | forbidden |
| 1.572 | 1 | V2 (Mn d 60% and Cl p 39%) | C1 (Cu d 80% and Cl p 19%) | 0.0012, 0.0017, 0.0039 | 0.0005 | 0.0007 | 0.0016 | weak |
| 1.604 | 1 | V2 (Mn d 60% and Cl p 39%) | C2 (Cu d 79% and Cl p 20%) | 0.0043, 0.0037, 0.0327 | 0.0018 | 0.0015 | 0.0138 | weak |
| 1.648 | 1 | V3 (Mn d 58% and Cl p 39%) | C1 (Cu d 80% and Cl p 19%) | 0.0000, 0.0001, 0.0009 | 0.0000 | 0.0000 | 0.0004 | forbidden |
| 1.670 | 1 | V4 (Mn d 59% and Cl p 39%) | C1 (Cu d 80% and Cl p 19%) | 0.0028, 0.0023, 0.0196 | 0.0012 | 0.0010 | 0.0086 | weak |
| 1.681 | 1 | V3 (Mn d 58% and Cl p 39%) | C2 (Cu d 79% and Cl p 20%) | 0.0011, 0.0008, 0.0002 | 0.0005 | 0.0004 | 0.0001 | forbidden |
| 1.689 | 1 | V5 (Mn d 59% and Cl p 38%) | C1 (Cu d 80% and Cl p 19%) | 0.0039, 0.0004, 0.0038 | 0.0017 | 0.0002 | 0.0017 | weak |
| 1.690 | 1 | V1 (Mn d 57% and Cl p 41%) | C3 (Cu d 79% and Cl p 20%) | 0.0000, 0.0000, 0.0003 | 0.0000 | 0.0000 | 0.0001 | forbidden |
| 1.703 | 1 | V4 (Mn d 59% and Cl p 39%) | C2 (Cu d 79% and Cl p 20%) | 0.0026, 0.0020, 0.0000 | 0.0011 | 0.0009 | 0.0000 | weak |
| 1.715 | 1 | V6 (Mn d 61% and Cl p 38%) | C1 (Cu d 80% and Cl p 19%) | 0.0024, 0.0000, 0.0025 | 0.0011 | 0.0000 | 0.0011 | weak |
| 1.722 | 1 | V5 (Mn d 59% and Cl p 38%) | C2 (Cu d 79% and Cl p 20%) | 0.0003, 0.0003, 0.0063 | 0.0001 | 0.0002 | 0.0029 | weak |

At (0.5, 0, 0):

| ΔE (eV) | Spin | From | To | r² along x, y, z (Å²) | f along x | f along y | f along z | Kind |
| --- | --- | --- | --- | --- | --- | --- | --- | --- |
| 1.553 | 1 | V1 (Mn d 59% and Cl p 39%) | C1 (Cu d 79% and Cl p 19%) | 0.0002, 0.0001, 0.0004 | 0.0001 | 0.0000 | 0.0002 | forbidden |
| 1.566 | 1 | V1 (Mn d 59% and Cl p 39%) | C2 (Cu d 79% and Cl p 19%) | 0.0006, 0.0080, 0.0026 | 0.0002 | 0.0033 | 0.0011 | weak |
| 1.580 | 1 | V2 (Mn d 58% and Cl p 40%) | C1 (Cu d 79% and Cl p 19%) | 0.0000, 0.0000, 0.0024 | 0.0000 | 0.0000 | 0.0010 | weak |
| 1.594 | 1 | V2 (Mn d 58% and Cl p 40%) | C2 (Cu d 79% and Cl p 19%) | 0.0007, 0.0001, 0.0002 | 0.0003 | 0.0000 | 0.0001 | forbidden |
| 1.662 | 1 | V3 (Mn d 59% and Cl p 39%) | C1 (Cu d 79% and Cl p 19%) | 0.0017, 0.0003, 0.0037 | 0.0007 | 0.0001 | 0.0016 | weak |
| 1.675 | 1 | V3 (Mn d 59% and Cl p 39%) | C2 (Cu d 79% and Cl p 19%) | 0.0004, 0.0002, 0.0068 | 0.0002 | 0.0001 | 0.0030 | weak |
| 1.675 | 1 | V4 (Mn d 59% and Cl p 38%) | C1 (Cu d 79% and Cl p 19%) | 0.0014, 0.0124, 0.0116 | 0.0006 | 0.0054 | 0.0051 | weak |
| 1.683 | 1 | V5 (Mn d 58% and Cl p 39%) | C1 (Cu d 79% and Cl p 19%) | 0.0012, 0.0044, 0.0026 | 0.0006 | 0.0020 | 0.0011 | weak |
| 1.688 | 1 | V4 (Mn d 59% and Cl p 38%) | C2 (Cu d 79% and Cl p 19%) | 0.0000, 0.0006, 0.0294 | 0.0000 | 0.0003 | 0.0130 | weak |
| 1.697 | 1 | V5 (Mn d 58% and Cl p 39%) | C2 (Cu d 79% and Cl p 19%) | 0.0003, 0.0011, 0.0002 | 0.0001 | 0.0005 | 0.0001 | forbidden |
| 1.701 | 1 | V1 (Mn d 59% and Cl p 39%) | C3 (Cu d 78% and Cl p 20%) | 0.0000, 0.0000, 0.0003 | 0.0000 | 0.0000 | 0.0001 | forbidden |
| 1.725 | 1 | V6 (Mn d 60% and Cl p 38%) | C1 (Cu d 79% and Cl p 19%) | 0.0025, 0.0073, 0.0003 | 0.0011 | 0.0033 | 0.0001 | weak |

At (0, 0, 0.5):

| ΔE (eV) | Spin | From | To | r² along x, y, z (Å²) | f along x | f along y | f along z | Kind |
| --- | --- | --- | --- | --- | --- | --- | --- | --- |
| 1.536 | 1 | V1 (Mn d 57% and Cl p 41%) | C1 (Cu d 80% and Cl p 19%) | 0.0001, 0.0001, 0.0008 | 0.0001 | 0.0000 | 0.0003 | forbidden |
| 1.567 | 1 | V1 (Mn d 57% and Cl p 41%) | C2 (Cu d 79% and Cl p 20%) | 0.0002, 0.0001, 0.0000 | 0.0001 | 0.0001 | 0.0000 | forbidden |
| 1.573 | 1 | V2 (Mn d 60% and Cl p 39%) | C1 (Cu d 80% and Cl p 19%) | 0.0002, 0.0029, 0.0000 | 0.0001 | 0.0012 | 0.0000 | weak |
| 1.604 | 1 | V2 (Mn d 60% and Cl p 39%) | C2 (Cu d 79% and Cl p 20%) | 0.0023, 0.0000, 0.0063 | 0.0010 | 0.0000 | 0.0027 | weak |
| 1.645 | 1 | V3 (Mn d 58% and Cl p 39%) | C1 (Cu d 80% and Cl p 19%) | 0.0011, 0.0028, 0.0034 | 0.0005 | 0.0012 | 0.0014 | weak |
| 1.676 | 1 | V3 (Mn d 58% and Cl p 39%) | C2 (Cu d 79% and Cl p 20%) | 0.0015, 0.0009, 0.0045 | 0.0007 | 0.0004 | 0.0020 | weak |
| 1.677 | 1 | V4 (Mn d 60% and Cl p 38%) | C1 (Cu d 80% and Cl p 19%) | 0.0018, 0.0000, 0.0095 | 0.0008 | 0.0000 | 0.0042 | weak |
| 1.688 | 1 | V1 (Mn d 57% and Cl p 41%) | C3 (Cu d 79% and Cl p 20%) | 0.0017, 0.0001, 0.0091 | 0.0008 | 0.0000 | 0.0040 | weak |
| 1.699 | 1 | V5 (Mn d 60% and Cl p 37%) | C1 (Cu d 80% and Cl p 19%) | 0.0029, 0.0004, 0.0002 | 0.0013 | 0.0002 | 0.0001 | weak |
| 1.708 | 1 | V4 (Mn d 60% and Cl p 38%) | C2 (Cu d 79% and Cl p 20%) | 0.0183, 0.0000, 0.0536 | 0.0082 | 0.0000 | 0.0240 | weak |
| 1.713 | 1 | V6 (Mn d 60% and Cl p 37%) | C1 (Cu d 80% and Cl p 19%) | 0.0000, 0.0012, 0.0037 | 0.0000 | 0.0005 | 0.0017 | weak |
| 1.725 | 1 | V2 (Mn d 60% and Cl p 39%) | C3 (Cu d 79% and Cl p 20%) | 0.0001, 0.0000, 0.0006 | 0.0001 | 0.0000 | 0.0003 | forbidden |

The lowest transition, at Γ, goes from Mn d 57% and Cl p 41% to Cu d 80% and Cl p 19%. It is forbidden. None of the transitions listed is allowed.

#### The spectrum

These are rows of VASP's imaginary part, every 0.1 eV and then every 0.5, on the 3×2×1 mesh, from just under the gap, before any shift.

```
  frequency dependent IMAGINARY DIELECTRIC FUNCTION (independent particle, no local field effects) density-density
     E(ev)      X         Y         Z
    1.300000    0.000015    0.000021    0.000022
    1.400000    0.001242    0.001481    0.002072
    1.500000    0.017699    0.016529    0.033445
    1.600000    0.051425    0.041009    0.118680
    1.700000    0.060057    0.066078    0.201340
    1.800000    0.056195    0.071936    0.219310
    1.900000    0.035402    0.046969    0.147672
    2.000000    0.033308    0.041866    0.116118
    2.100000    0.062656    0.036039    0.049036
    2.200000    0.151547    0.051590    0.026875
    2.300000    0.143287    0.141360    0.050637
    2.400000    0.088530    0.247759    0.101333
    2.500000    0.073999    0.356267    0.157331
    2.600000    0.064256    0.537884    0.260496
    2.700000    0.093503    0.609902    0.329591
    2.800000    0.149761    0.800565    0.406637
    2.900000    0.214652    1.019115    0.581019
    3.000000    0.295429    0.975898    0.663523
    3.100000    0.333218    0.878076    0.683288
    3.200000    0.287438    0.869346    0.666449
    3.300000    0.242615    0.983854    0.593824
    3.400000    0.206556    1.271299    0.611608
    3.500000    0.184008    1.582494    0.718357
    3.600000    0.202836    1.312616    0.654847
    3.700000    0.224374    0.887679    0.525640
    3.800000    0.264820    0.528113    0.536462
    3.900000    0.288189    0.409679    0.508958
    4.000000    0.394094    0.392940    0.518225
    4.100000    0.567389    0.454719    0.602270
    4.200000    0.741759    0.582373    0.679361
    4.300000    0.882760    0.714165    0.765041
    4.400000    1.004232    0.842456    0.884552
    4.500000    0.967569    0.843138    0.931484
    4.600000    0.795869    0.865246    0.744962
    4.700000    0.728470    0.923755    0.682251
    4.800000    0.652463    1.060000    0.744676
    4.900000    0.569917    0.972634    0.633992
    5.000000    0.540150    0.894687    0.552572
    5.100000    0.524377    0.812040    0.545236
    5.200000    0.567765    0.751816    0.587250
    5.300000    0.660488    0.699148    0.643272
    5.400000    0.671500    0.741767    0.786617
    5.500000    0.764786    0.949763    1.027420
    5.600000    0.898446    1.124476    1.136437
    5.700000    1.128648    1.326179    1.170119
    5.800000    1.542260    1.472759    1.219085
    5.900000    1.600589    1.407202    1.256260
    6.000000    1.483791    1.239559    1.313444
    6.100000    1.364606    1.127594    1.305975
    6.200000    1.459015    1.211349    1.247175
    6.300000    1.595272    1.444114    1.296176
    6.400000    1.745420    1.911555    1.390921
    6.500000    2.089376    2.327517    1.610085
    6.600000    2.405178    2.580013    1.934060
    6.700000    2.494746    2.526465    1.926620
    6.800000    2.534744    2.522343    2.013443
    6.900000    2.798533    2.609674    2.323700
    7.000000    2.920278    2.622954    2.502605
    7.100000    3.000053    2.682097    2.600493
    7.200000    3.562573    2.801269    2.588550
    7.300000    4.009789    2.963562    2.611876
    7.400000    4.120590    3.161672    2.627919
    7.500000    3.923292    3.254489    2.616638
    7.600000    3.738175    3.105032    2.490197
    7.700000    4.081094    3.246700    2.548003
    7.800000    4.551561    3.591536    2.890258
    7.900000    4.815698    3.927345    3.156765
    8.000000    4.947093    4.106696    3.231936
    8.100000    5.172486    3.938502    3.463717
    8.200000    5.481939    4.092383    3.725489
    8.300000    5.720664    4.492510    3.885800
    8.400000    5.710259    4.974369    4.096531
    8.500000    5.311765    5.241876    4.615523
    8.600000    5.250550    5.411834    4.927629
    8.700000    5.519378    5.516178    4.914033
    8.800000    5.725631    5.798595    4.974980
    8.900000    5.699291    6.067372    5.222864
    9.000000    5.579364    6.151833    5.252607
    9.100000    5.295214    6.127757    5.252255
    9.200000    5.140751    5.993725    5.261892
    9.300000    5.036343    5.608282    5.429940
    9.400000    4.999652    5.052636    5.311773
    9.500000    4.785338    4.773642    5.142600
    9.600000    4.491439    4.435663    5.041610
    9.700000    4.199703    4.161767    4.982075
    9.800000    4.021651    4.136068    5.048717
    9.900000    3.961653    4.290798    4.897311
   10.000000    3.932616    4.525496    4.729692
   10.100000    3.915175    4.620329    4.722769
   10.200000    3.866248    4.708671    4.765635
   10.300000    3.888029    4.833334    4.677970
   10.400000    3.999632    4.731312    4.696622
   10.500000    4.059715    4.760208    4.600228
   10.600000    4.173959    4.802083    4.688146
   10.700000    4.298234    4.783205    5.034464
   10.800000    4.163419    4.640349    5.209729
   10.900000    4.151957    4.544993    5.210698
   11.000000    4.230542    4.733460    5.115635
   11.100000    4.268550    4.894239    5.107076
   11.200000    4.433083    4.655816    5.166557
   11.300000    4.528009    4.478982    5.130362
   11.400000    4.539236    4.458483    4.907088
   11.500000    4.583894    4.537798    4.602483
   12.000000    4.201591    4.154972    3.999425
   12.500000    3.894392    3.989526    4.009902
   13.000000    3.408685    3.427328    3.583577
   13.500000    3.271309    3.224146    3.207503
   14.000000    2.683528    2.615088    2.711163
   14.500000    2.306738    2.097841    2.222022
   15.000000    1.842085    1.831542    1.754822
   15.500000    1.501304    1.587890    1.576861
   16.000000    1.438818    1.347523    1.510668
   16.500000    1.237248    1.312473    1.448477
   17.000000    1.232008    1.210615    1.221770
   17.500000    0.966071    1.032907    0.979527
   18.000000    0.889835    0.837329    0.856166
   18.500000    0.844617    0.772339    0.855816
   19.000000    0.766314    0.822614    0.853051
   19.500000    0.707370    0.697396    0.763054
   20.000000    0.630703    0.639340    0.644037
   20.500000    0.575970    0.555755    0.577920
   21.000000    0.553474    0.488891    0.495500
   21.500000    0.537679    0.462950    0.504681
   22.000000    0.496859    0.469128    0.526415
   22.500000    0.435407    0.385298    0.440453
   23.000000    0.378619    0.373345    0.349205
```

Every transition under 30 eV was moved up by the 0.978 eV that brings the gap to HSE06's, with its dipole kept, and ε₁ was found again. That takes the mean static permittivity from 3.83 to 3.53, with principal values from 3.35 to 3.70.

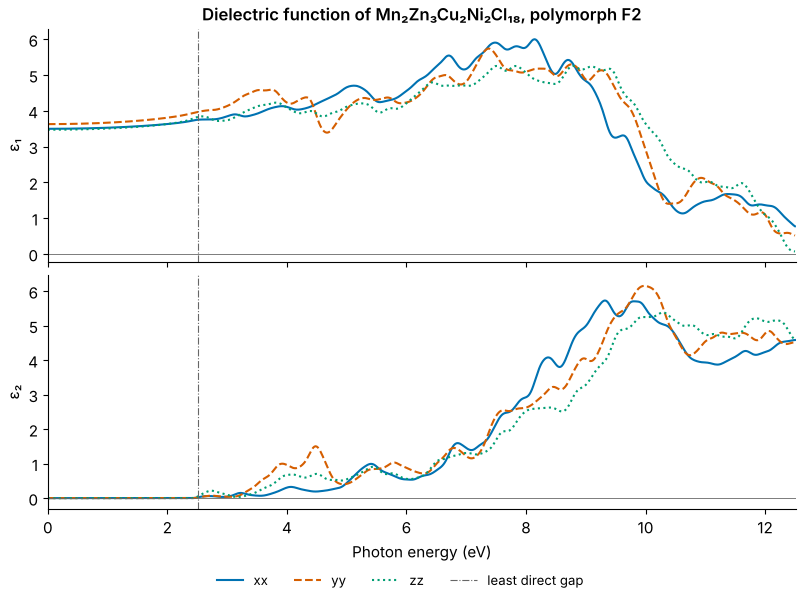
Ordering S469 (P1). The real (top) and imaginary (bottom) diagonal parts of the dielectric tensor from independent transitions in r²SCAN+rVV10+U, moved up by 0.98 eV to HSE06's gap, smoothed by 0.05 eV.

The table gives the tensor that results, in the axes above, each value as a mean over 0.02 eV. The complex index is n + ik = √ε, the absorption coefficient is α = 4πk/λ, and the reflectance face on is |(√ε − 1)/(√ε + 1)|². In the table n, k and α are those of the mean of the tensor's diagonal, and R is the mean over its three principal polarisations.

| Energy (eV) | ε₁ xx | ε₁ yy | ε₁ zz | ε₁ xy | ε₁ xz | ε₁ yz | ε₂ xx | ε₂ yy | ε₂ zz | ε₂ xy | ε₂ xz | ε₂ yz | n | k | α (1/µm) | R (%) |
| --- | --- | --- | --- | --- | --- | --- | --- | --- | --- | --- | --- | --- | --- | --- | --- | --- |
| 0.0 | 3.50 | 3.63 | 3.47 | -0.04 | 0.08 | 0.13 | 0.00 | 0.00 | 0.00 | 0.00 | 0.00 | 0.00 | 1.879 | 0.000 | 0.00 | 9.3 |
| 0.5 | 3.50 | 3.64 | 3.48 | -0.04 | 0.08 | 0.13 | 0.00 | 0.00 | 0.00 | 0.00 | 0.00 | 0.00 | 1.881 | 0.000 | 0.00 | 9.3 |
| 1.0 | 3.53 | 3.67 | 3.50 | -0.05 | 0.08 | 0.14 | 0.00 | 0.00 | 0.00 | 0.00 | 0.00 | 0.00 | 1.888 | 0.000 | 0.00 | 9.5 |
| 1.5 | 3.57 | 3.72 | 3.55 | -0.05 | 0.09 | 0.14 | 0.00 | 0.00 | 0.00 | 0.00 | 0.00 | 0.00 | 1.900 | 0.000 | 0.00 | 9.6 |
| 1.6 | 3.58 | 3.73 | 3.56 | -0.05 | 0.09 | 0.15 | 0.00 | 0.00 | 0.00 | 0.00 | 0.00 | 0.00 | 1.904 | 0.000 | 0.00 | 9.7 |
| 1.7 | 3.59 | 3.75 | 3.58 | -0.05 | 0.09 | 0.15 | 0.00 | 0.00 | 0.00 | 0.00 | 0.00 | 0.00 | 1.907 | 0.000 | 0.00 | 9.7 |
| 1.8 | 3.60 | 3.77 | 3.59 | -0.05 | 0.09 | 0.15 | 0.00 | 0.00 | 0.00 | 0.00 | 0.00 | 0.00 | 1.911 | 0.000 | 0.00 | 9.8 |
| 1.9 | 3.61 | 3.78 | 3.61 | -0.06 | 0.10 | 0.15 | 0.00 | 0.00 | 0.00 | 0.00 | 0.00 | 0.00 | 1.916 | 0.000 | 0.00 | 9.9 |
| 2.0 | 3.63 | 3.81 | 3.63 | -0.06 | 0.10 | 0.16 | 0.00 | 0.00 | 0.00 | 0.00 | 0.00 | 0.00 | 1.920 | 0.000 | 0.00 | 9.9 |
| 2.1 | 3.65 | 3.83 | 3.65 | -0.06 | 0.10 | 0.16 | 0.00 | 0.00 | 0.00 | 0.00 | 0.00 | 0.00 | 1.926 | 0.000 | 0.00 | 10.0 |
| 2.2 | 3.66 | 3.85 | 3.68 | -0.06 | 0.11 | 0.16 | 0.00 | 0.00 | 0.00 | 0.00 | 0.00 | 0.00 | 1.932 | 0.000 | 0.00 | 10.1 |
| 2.3 | 3.69 | 3.89 | 3.71 | -0.07 | 0.12 | 0.17 | 0.00 | 0.00 | 0.00 | 0.00 | 0.00 | 0.00 | 1.939 | 0.000 | 0.00 | 10.2 |
| 2.4 | 3.72 | 3.92 | 3.76 | -0.07 | 0.13 | 0.17 | 0.00 | 0.00 | 0.00 | 0.00 | 0.00 | 0.00 | 1.950 | 0.000 | 0.00 | 10.4 |
| 2.5 | 3.75 | 3.97 | 3.83 | -0.08 | 0.15 | 0.17 | 0.00 | 0.00 | 0.00 | 0.00 | 0.00 | 0.00 | 1.962 | 0.000 | 0.00 | 10.5 |
| 2.6 | 3.76 | 4.00 | 3.85 | -0.08 | 0.13 | 0.19 | 0.06 | 0.05 | 0.14 | -0.02 | 0.05 | -0.01 | 1.967 | 0.020 | 0.53 | 10.6 |
| 2.7 | 3.76 | 4.02 | 3.81 | -0.07 | 0.12 | 0.20 | 0.06 | 0.07 | 0.22 | -0.02 | 0.06 | -0.01 | 1.965 | 0.030 | 0.81 | 10.6 |
| 2.8 | 3.76 | 4.02 | 3.71 | -0.06 | 0.08 | 0.22 | 0.05 | 0.07 | 0.20 | -0.02 | 0.05 | 0.00 | 1.958 | 0.027 | 0.78 | 10.5 |
| 2.9 | 3.79 | 4.07 | 3.72 | -0.07 | 0.09 | 0.21 | 0.03 | 0.04 | 0.14 | -0.01 | 0.01 | 0.01 | 1.965 | 0.018 | 0.54 | 10.6 |
| 3.0 | 3.84 | 4.13 | 3.73 | -0.07 | 0.11 | 0.22 | 0.04 | 0.04 | 0.10 | -0.01 | 0.00 | 0.00 | 1.975 | 0.015 | 0.46 | 10.7 |
| 3.1 | 3.90 | 4.21 | 3.79 | -0.08 | 0.13 | 0.25 | 0.08 | 0.04 | 0.04 | -0.01 | 0.01 | -0.01 | 1.992 | 0.013 | 0.41 | 11.0 |
| 3.2 | 3.88 | 4.33 | 3.89 | -0.09 | 0.15 | 0.29 | 0.16 | 0.06 | 0.03 | -0.01 | 0.01 | 0.01 | 2.009 | 0.021 | 0.68 | 11.2 |
| 3.3 | 3.83 | 4.45 | 3.98 | -0.11 | 0.17 | 0.32 | 0.13 | 0.17 | 0.06 | -0.02 | 0.01 | 0.04 | 2.021 | 0.029 | 0.98 | 11.4 |
| 3.4 | 3.87 | 4.50 | 4.05 | -0.11 | 0.18 | 0.34 | 0.09 | 0.26 | 0.11 | -0.03 | 0.04 | 0.07 | 2.035 | 0.038 | 1.30 | 11.6 |
| 3.5 | 3.91 | 4.59 | 4.13 | -0.11 | 0.20 | 0.36 | 0.07 | 0.40 | 0.18 | -0.03 | 0.04 | 0.15 | 2.052 | 0.052 | 1.86 | 11.9 |
| 3.6 | 3.99 | 4.56 | 4.16 | -0.13 | 0.23 | 0.31 | 0.07 | 0.56 | 0.28 | -0.03 | 0.06 | 0.21 | 2.060 | 0.073 | 2.67 | 12.0 |
| 3.7 | 4.06 | 4.58 | 4.18 | -0.16 | 0.25 | 0.28 | 0.11 | 0.64 | 0.34 | -0.06 | 0.10 | 0.21 | 2.069 | 0.087 | 3.27 | 12.2 |
| 3.8 | 4.10 | 4.59 | 4.24 | -0.16 | 0.27 | 0.29 | 0.16 | 0.86 | 0.44 | -0.11 | 0.15 | 0.26 | 2.079 | 0.117 | 4.51 | 12.4 |
| 3.9 | 4.14 | 4.37 | 4.21 | -0.15 | 0.27 | 0.17 | 0.23 | 1.02 | 0.61 | -0.14 | 0.25 | 0.32 | 2.064 | 0.151 | 5.95 | 12.4 |
| 4.0 | 4.11 | 4.21 | 4.08 | -0.12 | 0.19 | 0.12 | 0.31 | 0.97 | 0.67 | -0.22 | 0.31 | 0.21 | 2.040 | 0.160 | 6.48 | 12.1 |
| 4.1 | 4.04 | 4.19 | 4.00 | -0.02 | 0.09 | 0.18 | 0.33 | 0.86 | 0.70 | -0.19 | 0.34 | 0.18 | 2.025 | 0.155 | 6.46 | 11.8 |
| 4.2 | 4.03 | 4.31 | 3.92 | -0.02 | 0.00 | 0.22 | 0.27 | 0.88 | 0.64 | -0.16 | 0.28 | 0.22 | 2.026 | 0.147 | 6.27 | 11.8 |
| 4.3 | 4.06 | 4.38 | 3.95 | 0.00 | 0.00 | 0.26 | 0.23 | 1.02 | 0.58 | -0.16 | 0.22 | 0.26 | 2.038 | 0.150 | 6.53 | 12.0 |
| 4.4 | 4.11 | 4.35 | 4.01 | 0.02 | 0.01 | 0.28 | 0.20 | 1.37 | 0.64 | -0.15 | 0.19 | 0.43 | 2.047 | 0.180 | 8.03 | 12.3 |
| 4.5 | 4.20 | 3.82 | 3.92 | 0.04 | 0.01 | 0.05 | 0.19 | 1.56 | 0.73 | -0.11 | 0.19 | 0.60 | 2.005 | 0.206 | 9.40 | 12.0 |
| 4.6 | 4.28 | 3.42 | 3.82 | 0.01 | 0.01 | -0.24 | 0.21 | 1.22 | 0.62 | -0.10 | 0.18 | 0.48 | 1.967 | 0.174 | 8.11 | 11.3 |
| 4.7 | 4.35 | 3.36 | 3.90 | 0.01 | 0.04 | -0.34 | 0.23 | 0.80 | 0.51 | -0.10 | 0.19 | 0.23 | 1.972 | 0.130 | 6.20 | 11.0 |
| 4.8 | 4.43 | 3.58 | 3.96 | 0.02 | 0.00 | -0.24 | 0.27 | 0.48 | 0.54 | -0.11 | 0.23 | 0.00 | 2.001 | 0.108 | 5.26 | 11.3 |
| 4.9 | 4.54 | 3.83 | 4.01 | 0.03 | -0.03 | -0.09 | 0.30 | 0.40 | 0.50 | -0.08 | 0.18 | -0.04 | 2.034 | 0.098 | 4.88 | 11.7 |
| 5.0 | 4.67 | 4.04 | 4.13 | 0.01 | 0.01 | -0.02 | 0.43 | 0.40 | 0.54 | -0.09 | 0.19 | -0.04 | 2.072 | 0.111 | 5.63 | 12.3 |
| 5.1 | 4.70 | 4.22 | 4.17 | 0.01 | -0.03 | 0.05 | 0.60 | 0.48 | 0.61 | -0.10 | 0.21 | -0.03 | 2.093 | 0.135 | 6.97 | 12.7 |
| 5.2 | 4.69 | 4.33 | 4.21 | 0.02 | -0.05 | 0.08 | 0.78 | 0.61 | 0.70 | -0.09 | 0.20 | 0.00 | 2.106 | 0.165 | 8.69 | 12.9 |
| 5.3 | 4.59 | 4.37 | 4.21 | 0.00 | -0.05 | 0.09 | 0.91 | 0.75 | 0.79 | -0.11 | 0.20 | 0.01 | 2.105 | 0.194 | 10.44 | 13.0 |
| 5.4 | 4.44 | 4.31 | 4.14 | 0.03 | -0.07 | 0.12 | 1.02 | 0.85 | 0.91 | -0.13 | 0.21 | -0.02 | 2.085 | 0.222 | 12.16 | 12.8 |
| 5.5 | 4.23 | 4.30 | 3.96 | 0.06 | -0.12 | 0.20 | 0.92 | 0.84 | 0.90 | -0.13 | 0.20 | -0.01 | 2.052 | 0.216 | 12.07 | 12.3 |
| 5.6 | 4.25 | 4.34 | 3.95 | 0.10 | -0.12 | 0.28 | 0.77 | 0.87 | 0.70 | -0.09 | 0.14 | 0.08 | 2.053 | 0.190 | 10.76 | 12.2 |
| 5.7 | 4.28 | 4.39 | 4.09 | 0.05 | -0.10 | 0.26 | 0.71 | 0.96 | 0.70 | -0.05 | 0.15 | 0.22 | 2.071 | 0.191 | 11.02 | 12.5 |
| 5.8 | 4.33 | 4.27 | 4.05 | 0.05 | -0.14 | 0.12 | 0.64 | 1.06 | 0.73 | -0.10 | 0.16 | 0.28 | 2.063 | 0.196 | 11.55 | 12.5 |
| 5.9 | 4.42 | 4.20 | 4.07 | 0.09 | -0.16 | 0.06 | 0.56 | 0.95 | 0.61 | -0.09 | 0.10 | 0.23 | 2.064 | 0.170 | 10.19 | 12.4 |
| 6.0 | 4.56 | 4.23 | 4.21 | 0.10 | -0.12 | 0.01 | 0.54 | 0.89 | 0.55 | -0.05 | 0.06 | 0.23 | 2.087 | 0.158 | 9.63 | 12.7 |
| 6.1 | 4.69 | 4.29 | 4.35 | 0.06 | -0.08 | -0.04 | 0.52 | 0.79 | 0.55 | -0.02 | 0.07 | 0.17 | 2.113 | 0.147 | 9.09 | 13.0 |
| 6.2 | 4.86 | 4.40 | 4.49 | 0.05 | -0.07 | -0.06 | 0.59 | 0.74 | 0.60 | -0.06 | 0.12 | 0.10 | 2.147 | 0.150 | 9.43 | 13.5 |
| 6.3 | 4.93 | 4.58 | 4.64 | 0.09 | -0.15 | -0.03 | 0.66 | 0.70 | 0.66 | -0.06 | 0.13 | 0.03 | 2.178 | 0.155 | 9.90 | 13.9 |
| 6.4 | 5.08 | 4.82 | 4.80 | 0.08 | -0.17 | -0.01 | 0.68 | 0.78 | 0.84 | -0.01 | 0.04 | -0.04 | 2.220 | 0.173 | 11.20 | 14.6 |
| 6.5 | 5.24 | 4.95 | 4.77 | 0.05 | -0.11 | 0.12 | 0.81 | 1.01 | 1.09 | -0.04 | 0.03 | -0.16 | 2.244 | 0.216 | 14.20 | 15.1 |
| 6.6 | 5.39 | 4.98 | 4.68 | 0.07 | -0.11 | 0.36 | 0.91 | 1.14 | 1.12 | -0.03 | 0.06 | -0.04 | 2.251 | 0.234 | 15.67 | 15.3 |
| 6.7 | 5.60 | 5.01 | 4.72 | 0.05 | -0.13 | 0.34 | 1.22 | 1.38 | 1.18 | -0.03 | 0.02 | 0.22 | 2.277 | 0.277 | 18.80 | 15.7 |
| 6.8 | 5.42 | 4.81 | 4.69 | 0.07 | -0.05 | 0.14 | 1.60 | 1.47 | 1.22 | -0.05 | 0.00 | 0.26 | 2.252 | 0.318 | 21.91 | 15.6 |
| 6.9 | 5.17 | 4.72 | 4.72 | 0.08 | -0.05 | 0.06 | 1.59 | 1.38 | 1.27 | -0.02 | 0.08 | 0.15 | 2.229 | 0.317 | 22.18 | 15.3 |
| 7.0 | 5.14 | 4.79 | 4.70 | 0.07 | -0.10 | 0.14 | 1.45 | 1.21 | 1.32 | -0.01 | 0.08 | 0.06 | 2.228 | 0.297 | 21.08 | 15.2 |
| 7.1 | 5.33 | 5.06 | 4.70 | 0.06 | -0.11 | 0.22 | 1.36 | 1.13 | 1.29 | -0.03 | 0.07 | 0.09 | 2.260 | 0.278 | 20.02 | 15.5 |
| 7.2 | 5.54 | 5.38 | 4.82 | 0.08 | -0.11 | 0.25 | 1.51 | 1.25 | 1.26 | -0.03 | 0.06 | 0.12 | 2.309 | 0.290 | 21.17 | 16.3 |
| 7.3 | 5.63 | 5.68 | 4.96 | 0.07 | -0.12 | 0.33 | 1.60 | 1.52 | 1.32 | -0.02 | 0.08 | 0.16 | 2.350 | 0.315 | 23.34 | 16.9 |
| 7.4 | 5.87 | 5.77 | 5.13 | 0.07 | -0.16 | 0.38 | 1.82 | 2.03 | 1.41 | -0.04 | 0.06 | 0.34 | 2.392 | 0.366 | 27.48 | 17.8 |
| 7.5 | 5.93 | 5.57 | 5.29 | 0.12 | -0.17 | 0.21 | 2.16 | 2.40 | 1.68 | -0.03 | 0.04 | 0.49 | 2.405 | 0.432 | 32.88 | 18.4 |
| 7.6 | 5.79 | 5.27 | 5.15 | 0.13 | -0.21 | 0.02 | 2.46 | 2.58 | 1.96 | 0.02 | 0.01 | 0.44 | 2.376 | 0.491 | 37.81 | 18.4 |
| 7.7 | 5.68 | 5.12 | 5.10 | 0.11 | -0.17 | -0.02 | 2.47 | 2.50 | 1.92 | 0.06 | -0.07 | 0.32 | 2.354 | 0.488 | 38.06 | 18.0 |
| 7.8 | 5.81 | 5.13 | 5.28 | 0.04 | -0.12 | -0.03 | 2.59 | 2.56 | 2.08 | 0.05 | -0.08 | 0.23 | 2.380 | 0.507 | 40.06 | 18.5 |
| 7.9 | 5.79 | 5.06 | 5.21 | 0.07 | -0.10 | 0.04 | 2.86 | 2.61 | 2.38 | -0.01 | -0.04 | 0.15 | 2.378 | 0.550 | 44.01 | 18.8 |
| 8.0 | 5.72 | 5.09 | 5.07 | 0.12 | -0.13 | 0.14 | 2.91 | 2.61 | 2.53 | 0.04 | -0.06 | 0.15 | 2.369 | 0.566 | 45.91 | 18.8 |
| 8.1 | 6.01 | 5.15 | 4.91 | 0.09 | -0.09 | 0.20 | 3.09 | 2.70 | 2.59 | 0.08 | -0.09 | 0.17 | 2.387 | 0.585 | 48.06 | 19.1 |
| 8.2 | 5.97 | 5.18 | 4.84 | 0.05 | -0.05 | 0.30 | 3.70 | 2.85 | 2.60 | 0.12 | -0.06 | 0.25 | 2.396 | 0.637 | 52.93 | 19.6 |
| 8.3 | 5.57 | 5.18 | 4.79 | -0.03 | -0.05 | 0.33 | 4.04 | 2.99 | 2.61 | 0.05 | -0.01 | 0.41 | 2.375 | 0.676 | 56.89 | 19.7 |
| 8.4 | 5.18 | 5.13 | 4.77 | 0.06 | -0.10 | 0.21 | 4.11 | 3.21 | 2.63 | 0.00 | 0.03 | 0.55 | 2.351 | 0.705 | 60.05 | 19.8 |
| 8.5 | 4.96 | 4.93 | 4.73 | 0.08 | -0.17 | 0.09 | 3.85 | 3.22 | 2.59 | 0.07 | 0.00 | 0.55 | 2.314 | 0.696 | 60.00 | 19.3 |
| 8.6 | 5.27 | 5.06 | 4.88 | 0.02 | -0.19 | 0.06 | 3.77 | 3.11 | 2.48 | 0.08 | -0.09 | 0.55 | 2.347 | 0.665 | 57.96 | 19.4 |
| 8.7 | 5.47 | 5.29 | 5.18 | 0.04 | -0.09 | -0.01 | 4.18 | 3.32 | 2.60 | 0.06 | -0.13 | 0.66 | 2.408 | 0.699 | 61.64 | 20.5 |
| 8.8 | 5.29 | 5.30 | 5.28 | 0.00 | -0.08 | -0.25 | 4.65 | 3.69 | 2.99 | 0.05 | -0.05 | 0.63 | 2.428 | 0.778 | 69.42 | 21.5 |
| 8.9 | 4.98 | 5.14 | 5.14 | 0.08 | -0.16 | -0.33 | 4.86 | 4.00 | 3.19 | -0.03 | -0.05 | 0.45 | 2.405 | 0.835 | 75.29 | 21.9 |
| 9.0 | 4.83 | 4.81 | 5.18 | 0.17 | -0.22 | -0.31 | 4.96 | 4.07 | 3.25 | 0.12 | -0.09 | 0.27 | 2.383 | 0.859 | 78.34 | 21.9 |
| 9.1 | 4.71 | 4.90 | 5.25 | 0.06 | -0.25 | -0.14 | 5.26 | 3.92 | 3.51 | 0.21 | -0.20 | 0.19 | 2.395 | 0.884 | 81.53 | 22.2 |
| 9.2 | 4.37 | 5.12 | 5.18 | -0.05 | -0.22 | -0.05 | 5.53 | 4.17 | 3.78 | 0.19 | -0.30 | 0.28 | 2.401 | 0.936 | 87.24 | 23.0 |
| 9.3 | 3.94 | 5.15 | 5.11 | -0.07 | -0.11 | -0.04 | 5.77 | 4.59 | 3.92 | 0.10 | -0.49 | 0.34 | 2.392 | 0.995 | 93.82 | 23.6 |
| 9.4 | 3.33 | 4.92 | 5.22 | -0.02 | 0.23 | -0.04 | 5.62 | 5.04 | 4.20 | 0.12 | -0.43 | 0.38 | 2.364 | 1.048 | 99.83 | 24.2 |
| 9.5 | 3.23 | 4.60 | 5.01 | -0.12 | 0.19 | -0.03 | 5.28 | 5.29 | 4.72 | 0.11 | -0.13 | 0.49 | 2.339 | 1.090 | 104.99 | 24.4 |
| 9.6 | 3.32 | 4.28 | 4.56 | -0.03 | 0.05 | -0.13 | 5.25 | 5.41 | 4.89 | 0.03 | -0.17 | 0.51 | 2.306 | 1.124 | 109.36 | 24.5 |
| 9.7 | 3.26 | 4.16 | 4.35 | -0.07 | 0.10 | -0.09 | 5.61 | 5.55 | 4.90 | 0.14 | -0.23 | 0.60 | 2.298 | 1.165 | 114.55 | 25.0 |
| 9.8 | 2.77 | 3.90 | 4.24 | -0.17 | 0.12 | -0.27 | 5.71 | 5.89 | 5.05 | -0.01 | -0.20 | 0.81 | 2.266 | 1.224 | 121.59 | 25.7 |
| 9.9 | 2.44 | 3.43 | 3.92 | 0.03 | 0.14 | -0.61 | 5.72 | 6.13 | 5.27 | -0.08 | -0.28 | 0.72 | 2.218 | 1.286 | 129.04 | 26.4 |
| 10.0 | 1.99 | 2.89 | 3.63 | 0.10 | 0.31 | -0.71 | 5.49 | 6.16 | 5.23 | 0.07 | -0.19 | 0.50 | 2.138 | 1.316 | 133.41 | 26.5 |
| 10.1 | 1.88 | 2.42 | 3.43 | 0.07 | 0.20 | -0.75 | 5.27 | 6.10 | 5.25 | 0.17 | -0.03 | 0.37 | 2.084 | 1.329 | 136.07 | 26.5 |
| 10.2 | 1.74 | 1.90 | 3.29 | 0.02 | 0.09 | -0.78 | 5.10 | 5.92 | 5.30 | 0.29 | -0.16 | 0.25 | 2.027 | 1.341 | 138.67 | 26.4 |
| 10.3 | 1.66 | 1.45 | 2.96 | -0.22 | 0.26 | -0.82 | 5.04 | 5.50 | 5.42 | 0.37 | -0.27 | 0.07 | 1.964 | 1.354 | 141.39 | 26.5 |
| 10.4 | 1.43 | 1.40 | 2.65 | -0.42 | 0.36 | -0.72 | 4.96 | 4.96 | 5.26 | 0.17 | -0.12 | -0.11 | 1.899 | 1.334 | 140.58 | 25.9 |
| 10.5 | 1.21 | 1.40 | 2.49 | -0.37 | 0.34 | -0.56 | 4.73 | 4.71 | 5.14 | -0.03 | -0.08 | -0.20 | 1.851 | 1.313 | 139.70 | 25.3 |
| 10.6 | 1.12 | 1.46 | 2.38 | -0.29 | 0.40 | -0.43 | 4.44 | 4.36 | 5.01 | -0.13 | -0.02 | -0.13 | 1.809 | 1.273 | 136.71 | 24.3 |
| 10.7 | 1.16 | 1.71 | 2.37 | -0.19 | 0.34 | -0.49 | 4.14 | 4.13 | 4.99 | -0.13 | 0.09 | -0.10 | 1.803 | 1.225 | 132.88 | 23.2 |
| 10.8 | 1.32 | 2.00 | 2.16 | -0.16 | 0.30 | -0.47 | 4.00 | 4.16 | 5.03 | -0.12 | 0.04 | -0.20 | 1.815 | 1.212 | 132.64 | 22.8 |
| 10.9 | 1.41 | 2.14 | 1.99 | -0.12 | 0.39 | -0.41 | 3.94 | 4.34 | 4.86 | -0.12 | 0.09 | -0.22 | 1.817 | 1.206 | 133.20 | 22.7 |
| 11.0 | 1.48 | 2.10 | 2.00 | -0.12 | 0.37 | -0.36 | 3.93 | 4.56 | 4.71 | -0.06 | 0.21 | -0.31 | 1.821 | 1.208 | 134.72 | 22.8 |
| 11.1 | 1.49 | 1.97 | 2.03 | -0.19 | 0.26 | -0.16 | 3.90 | 4.62 | 4.76 | -0.07 | 0.26 | -0.30 | 1.819 | 1.217 | 136.92 | 22.8 |
| 11.2 | 1.56 | 1.92 | 1.88 | -0.20 | 0.27 | -0.10 | 3.86 | 4.75 | 4.74 | -0.15 | 0.22 | -0.14 | 1.814 | 1.226 | 139.12 | 23.0 |
| 11.3 | 1.67 | 1.67 | 1.88 | -0.19 | 0.27 | -0.18 | 3.91 | 4.81 | 4.66 | -0.20 | 0.35 | -0.03 | 1.807 | 1.235 | 141.39 | 23.1 |
| 11.4 | 1.67 | 1.58 | 1.84 | -0.12 | 0.12 | -0.30 | 4.01 | 4.74 | 4.69 | -0.27 | 0.36 | -0.07 | 1.801 | 1.244 | 143.76 | 23.3 |
| 11.5 | 1.66 | 1.49 | 1.85 | -0.05 | 0.10 | -0.28 | 4.09 | 4.77 | 4.59 | -0.26 | 0.30 | -0.15 | 1.796 | 1.249 | 145.54 | 23.4 |
| 11.6 | 1.62 | 1.36 | 2.03 | 0.01 | 0.07 | -0.23 | 4.22 | 4.80 | 4.77 | -0.27 | 0.31 | -0.17 | 1.811 | 1.269 | 149.22 | 23.8 |
| 11.7 | 1.40 | 1.17 | 1.86 | 0.08 | 0.04 | -0.23 | 4.29 | 4.76 | 5.08 | -0.22 | 0.30 | -0.11 | 1.791 | 1.315 | 155.96 | 24.8 |
| 11.8 | 1.34 | 1.07 | 1.57 | 0.09 | 0.02 | -0.34 | 4.15 | 4.61 | 5.22 | -0.16 | 0.30 | -0.17 | 1.756 | 1.326 | 158.59 | 24.9 |
| 11.9 | 1.39 | 1.16 | 1.27 | 0.09 | 0.00 | -0.27 | 4.16 | 4.55 | 5.21 | -0.13 | 0.29 | -0.34 | 1.745 | 1.330 | 160.42 | 24.9 |
| 12.0 | 1.35 | 1.15 | 1.08 | 0.06 | -0.02 | -0.14 | 4.24 | 4.79 | 5.10 | -0.08 | 0.29 | -0.32 | 1.740 | 1.353 | 164.61 | 25.4 |
| 12.1 | 1.35 | 0.75 | 0.98 | 0.03 | -0.05 | -0.13 | 4.29 | 4.87 | 5.12 | -0.13 | 0.30 | -0.33 | 1.717 | 1.386 | 170.02 | 26.1 |
| 12.2 | 1.27 | 0.57 | 0.73 | 0.09 | -0.10 | -0.03 | 4.46 | 4.61 | 5.16 | -0.13 | 0.27 | -0.35 | 1.685 | 1.408 | 174.12 | 26.7 |
| 12.3 | 1.07 | 0.57 | 0.40 | 0.08 | -0.11 | 0.06 | 4.54 | 4.47 | 5.12 | -0.09 | 0.27 | -0.32 | 1.648 | 1.428 | 178.03 | 27.1 |
| 12.4 | 0.92 | 0.60 | 0.10 | 0.10 | -0.15 | 0.14 | 4.55 | 4.47 | 4.82 | -0.09 | 0.27 | -0.22 | 1.610 | 1.432 | 180.02 | 27.3 |
| 12.5 | 0.73 | 0.48 | 0.06 | 0.10 | -0.25 | 0.09 | 4.59 | 4.52 | 4.54 | -0.05 | 0.27 | -0.14 | 1.580 | 1.440 | 182.39 | 27.6 |
| 13.0 | 0.13 | -0.02 | 0.12 | 0.09 | -0.13 | 0.08 | 4.19 | 4.15 | 3.99 | -0.06 | 0.10 | 0.04 | 1.447 | 1.420 | 187.12 | 27.7 |
| 13.5 | -0.44 | -0.49 | -0.27 | 0.08 | -0.04 | -0.23 | 3.86 | 3.96 | 4.01 | -0.02 | 0.05 | -0.02 | 1.335 | 1.476 | 201.99 | 30.1 |
| 14.0 | -0.65 | -0.68 | -0.63 | 0.05 | -0.14 | -0.15 | 3.39 | 3.42 | 3.56 | -0.07 | 0.11 | -0.07 | 1.197 | 1.445 | 205.04 | 30.8 |
| 14.5 | -0.78 | -0.92 | -0.93 | 0.03 | -0.12 | -0.09 | 3.26 | 3.22 | 3.17 | 0.05 | 0.03 | -0.10 | 1.109 | 1.451 | 213.27 | 32.4 |
| 15.0 | -0.99 | -1.17 | -1.10 | 0.10 | -0.17 | -0.01 | 2.67 | 2.60 | 2.70 | 0.11 | -0.05 | -0.05 | 0.944 | 1.406 | 213.74 | 34.5 |
| 15.5 | -1.11 | -1.20 | -1.15 | 0.03 | -0.06 | 0.00 | 2.29 | 2.07 | 2.19 | -0.03 | -0.14 | 0.02 | 0.811 | 1.345 | 211.37 | 36.4 |
| 16.0 | -1.02 | -0.93 | -0.91 | 0.04 | -0.01 | -0.04 | 1.82 | 1.82 | 1.74 | 0.03 | -0.03 | -0.03 | 0.735 | 1.221 | 198.07 | 34.7 |
| 16.5 | -0.77 | -0.89 | -0.73 | 0.03 | -0.01 | -0.02 | 1.50 | 1.56 | 1.57 | -0.01 | -0.04 | -0.04 | 0.685 | 1.124 | 188.06 | 33.2 |
| 17.0 | -0.65 | -0.61 | -0.55 | 0.05 | -0.03 | -0.01 | 1.44 | 1.36 | 1.51 | -0.02 | -0.07 | -0.02 | 0.690 | 1.039 | 179.05 | 29.9 |
| 17.5 | -0.58 | -0.61 | -0.58 | 0.01 | 0.05 | -0.02 | 1.23 | 1.31 | 1.46 | 0.05 | 0.01 | -0.02 | 0.659 | 1.012 | 179.45 | 30.3 |
| 18.0 | -0.57 | -0.66 | -0.67 | 0.02 | -0.02 | -0.06 | 1.22 | 1.19 | 1.21 | 0.02 | 0.04 | -0.06 | 0.606 | 0.999 | 182.21 | 32.3 |
| 18.5 | -0.54 | -0.60 | -0.58 | 0.01 | -0.03 | -0.02 | 0.96 | 1.02 | 0.97 | 0.00 | 0.01 | -0.04 | 0.531 | 0.925 | 173.46 | 33.7 |
| 19.0 | -0.40 | -0.45 | -0.38 | 0.00 | -0.05 | -0.01 | 0.89 | 0.83 | 0.85 | 0.02 | -0.04 | -0.05 | 0.520 | 0.825 | 158.85 | 30.6 |
| 19.5 | -0.29 | -0.30 | -0.31 | 0.01 | -0.02 | 0.01 | 0.85 | 0.77 | 0.85 | -0.01 | -0.04 | -0.03 | 0.537 | 0.767 | 151.50 | 27.3 |
| 20.0 | -0.30 | -0.27 | -0.27 | 0.00 | 0.02 | -0.01 | 0.76 | 0.82 | 0.85 | 0.01 | -0.04 | -0.06 | 0.536 | 0.754 | 152.80 | 26.9 |
| 20.5 | -0.25 | -0.27 | -0.32 | 0.01 | 0.04 | 0.04 | 0.70 | 0.69 | 0.75 | -0.02 | -0.02 | -0.04 | 0.494 | 0.723 | 150.30 | 28.2 |
| 21.0 | -0.16 | -0.23 | -0.21 | 0.01 | 0.01 | 0.01 | 0.63 | 0.63 | 0.65 | 0.00 | 0.03 | -0.02 | 0.483 | 0.659 | 140.26 | 26.6 |
| 21.5 | -0.13 | -0.18 | -0.19 | 0.03 | -0.03 | 0.01 | 0.57 | 0.55 | 0.57 | 0.01 | 0.00 | -0.02 | 0.460 | 0.615 | 134.09 | 26.7 |
| 22.0 | -0.06 | -0.12 | -0.09 | 0.01 | -0.02 | 0.01 | 0.55 | 0.49 | 0.50 | 0.04 | 0.00 | 0.01 | 0.464 | 0.551 | 122.88 | 24.3 |
| 22.5 | -0.06 | -0.06 | -0.01 | 0.00 | -0.02 | 0.00 | 0.53 | 0.46 | 0.50 | 0.02 | -0.02 | 0.00 | 0.479 | 0.522 | 118.94 | 22.1 |
| 23.0 | -0.04 | -0.02 | -0.03 | 0.00 | -0.03 | -0.04 | 0.49 | 0.47 | 0.53 | 0.02 | -0.03 | -0.03 | 0.484 | 0.514 | 119.77 | 21.8 |
| 23.5 | -0.05 | -0.01 | -0.07 | -0.02 | 0.02 | 0.01 | 0.43 | 0.38 | 0.43 | 0.02 | -0.05 | -0.03 | 0.431 | 0.482 | 114.77 | 24.4 |
| 24.0 | 0.00 | 0.04 | 0.01 | -0.02 | 0.03 | 0.01 | 0.38 | 0.38 | 0.35 | -0.01 | -0.03 | -0.02 | 0.439 | 0.419 | 101.89 | 21.8 |

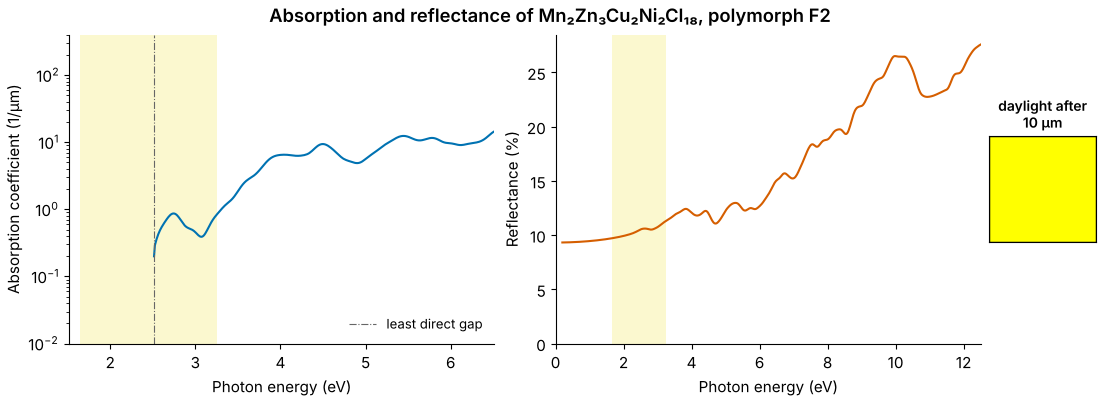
Ordering S469 (P1). The absorption coefficient of the mean permittivity (left), and the reflectance face on as a mean over polarisations, smoothed by 0.05 eV (middle), moved up by 0.98 eV to HSE06's gap. Yellow marks the visible range. The square is the colour of daylight after 10 µm of the crystal, with no loss to reflection.

Daylight that has passed 10 µm of the crystal has the CIELAB coordinates L* 98, a* -24, b* 115, which is yellow. With no shift it has L* 17, a* 20, b* 28, which is dark orange. Daylight and the eye are the CIE's standards, D65 and the observer of 1931.

These are the most prominent peaks of the mean ε₂ between bands below 13 eV, after smoothing by 0.1 eV. The shares are those of the transitions within 0.25 eV of each, by the shells on which they start and end.

| Energy (eV) | ε₂ | Largest shares |
| --- | --- | --- |
| 4.48 | 0.74 | Cl p → Cu d 32%, Mn d → Cu d 21% and Ni d → Cu d 12% |
| 5.44 | 0.87 | Cl p → Ni d 41% and Cl p → Cu d 10% |
| 9.94 | 5.63 | Cl p → Cl p 13%, Cl p → Zn p 10% and Cl p → Cl s 9% |

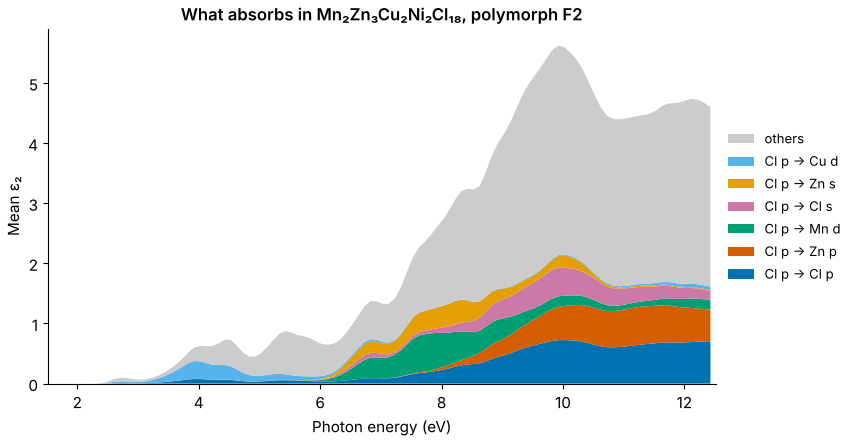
Ordering S469 (P1). The mean ε₂, moved up by 0.98 eV to HSE06's gap, smoothed by 0.1 eV and split by the shells on which its transitions start and end. The shares are those at the coarser mesh's points, by the states' weights in the atoms' spheres.

#### Energy loss and films

A fast electron loses energy in proportion to −Im(1/ε), which peaks at a plasmon, where ε₁ passes through zero. A peak at which ε₁ stays far from zero comes from transitions between bands, and the main plasmon can lie above the range shown. Local fields, which are left out, move such peaks, and transitions above 30 eV count here only by their static part. The curve is highest near the end of its range, and isn't reliable there, since local fields can damp such a rise strongly and the calculated bands are running out.

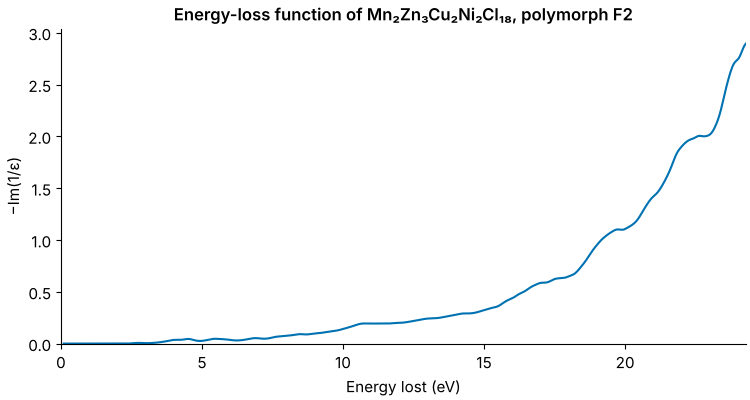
Ordering S469 (P1). The loss function of the mean permittivity, as fast electrons would see it at small angles, moved up by 0.98 eV to HSE06's gap, smoothed by 0.1 eV.

A free-standing film of thickness d passes the share |(1 − r²) e^(iδ) / (1 − r² e^(2iδ))|² of the light, with r = (√ε − 1)/(√ε + 1) and δ = 2π √ε d/λ. The table gives it in %, for the mean permittivity.

| Wavelength (nm) | 50 nm | 200 nm | 1000 nm |
| --- | --- | --- | --- |
| 193 | 43.0 | 6.7 | 0.0 |
| 248 | 65.2 | 23.8 | 0.3 |
| 355 | 59.3 | 50.2 | 12.4 |
| 405 | 63.6 | 90.2 | 56.1 |
| 486 | 66.2 | 64.3 | 61.7 |
| 589 | 73.4 | 74.9 | 67.2 |
| 656 | 76.6 | 89.1 | 89.7 |
| 1064 | 88.5 | 77.6 | 68.9 |
| 1550 | 94.0 | 68.6 | 69.6 |
| 2500 | 97.6 | 77.0 | 68.7 |

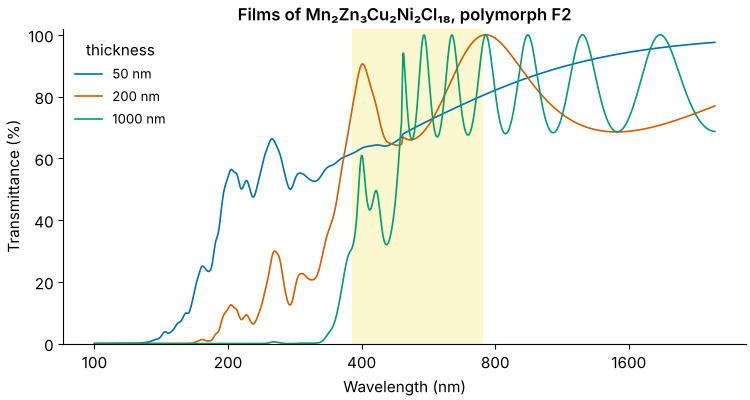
Ordering S469 (P1). The transmittance of free-standing films of fine grains, with their interference fringes, moved up by 0.98 eV to HSE06's gap. Yellow marks the visible range.

#### Refractive index

Under the gap the principal indices are the roots of the tensor's eigenvalues, and the birefringence is the greatest less the least. The lattice's part, which lowers the index in the infrared, is left out.

| Wavelength (nm) | Least | Middle | Greatest | Mean | Birefringence |
| --- | --- | --- | --- | --- | --- |
| 589 | 1.864 | 1.931 | 1.981 | 1.925 | 0.116 |
| 656 | 1.856 | 1.920 | 1.967 | 1.915 | 0.111 |
| 1064 | 1.839 | 1.896 | 1.939 | 1.891 | 0.100 |
| 1550 | 1.834 | 1.889 | 1.931 | 1.884 | 0.097 |
| 2500 | 1.831 | 1.885 | 1.926 | 1.881 | 0.096 |
| 5000 | 1.829 | 1.884 | 1.924 | 1.879 | 0.095 |

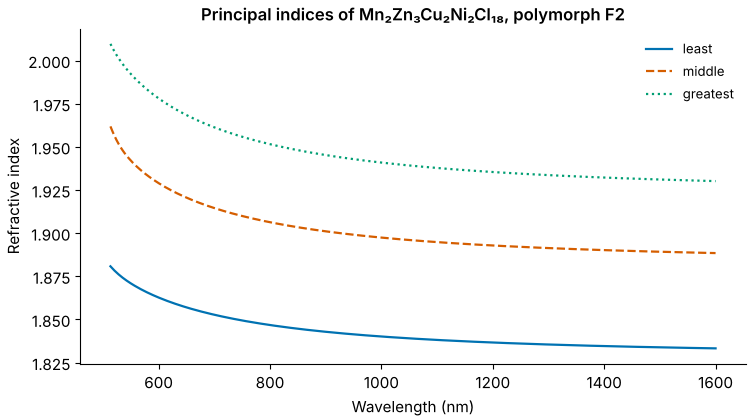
Ordering S469 (P1). The three principal refractive indices where the crystal doesn't absorb by direct transitions, moved up by 0.98 eV to HSE06's gap. The lattice's part is left out.

Up to 1.89 eV the mean permittivity fits Sellmeier's form n² = 2.6860 + 0.8446 λ²/(λ² − 0.05996), with λ in µm, and misses by 8.0e-05 as a root mean square. From it come the group index, n − λ dn/dλ, and the dispersion of the group velocity, λ³/(2πc²) d²n/dλ². The lattice's part, which turns the dispersion negative in the infrared, is left out.

| Wavelength (nm) | Index | Group index | Dispersion (fs²/mm) |
| --- | --- | --- | --- |
| 1064 | 1.892 | 1.918 | 159 |
| 1550 | 1.885 | 1.896 | 100 |
| 2500 | 1.881 | 1.886 | 59 |

#### As a solar absorber

A film of thickness d with a mirror behind it absorbs the share 1 − exp(−2αd) of each energy in the standard spectrum AM1.5G (ASTM G173, 1000 W/m²), which gives its short-circuit current J. Its dark current is taken as the emission of a perfect absorber with its gap of 2.5144 eV, without spin–orbit coupling, at 300 K: J₀ = 2πq (kT)³ (x² + 2x + 2) exp(−x)/(h³c²) = 1.52e-36 mA/cm², with q the electron's charge and x the gap over kT. So a weak edge lowers the current, and isn't allowed to raise the open-circuit voltage, V = kT ln(J/J₀ + 1)/q. The efficiency is the greatest power on the diode's curve, J × V × the fill factor, over the sunlight's. All the sunlight above the gap would give 6.0 mA/cm² and 12.3%, which is Shockley and Queisser's limit. Defects, reflection and transport are left out.

| Thickness (nm) | J (mA/cm²) | Share of the light above the gap (%) | V (V) | Fill factor | Efficiency (%) |
| --- | --- | --- | --- | --- | --- |
| 50 | 0.47 | 8 | 2.113 | 0.935 | 0.9 |
| 100 | 0.88 | 15 | 2.129 | 0.935 | 1.8 |
| 200 | 1.57 | 26 | 2.144 | 0.935 | 3.1 |
| 500 | 3.00 | 50 | 2.160 | 0.936 | 6.1 |
| 1000 | 4.33 | 72 | 2.170 | 0.936 | 8.8 |
| 2000 | 5.43 | 90 | 2.176 | 0.936 | 11.1 |
| 5000 | 5.98 | 99 | 2.178 | 0.936 | 12.2 |

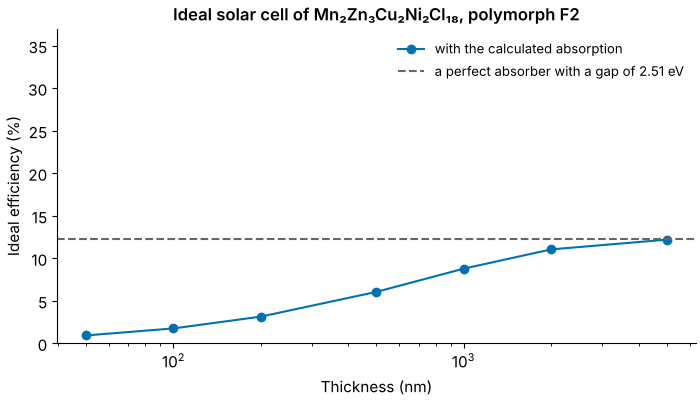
Ordering S469 (P1). An ideal solar cell's efficiency against the film's thickness, with two passes of the light and a perfect absorber's dark current.

#### Error bars

Each value was found again from the coarser mesh's spectrum, and with the gap raised by its own error bar. Its error bar is the root of the sum of the two changes' squares. That covers the sampling of the Brillouin zone alone, and not along a₃, where both meshes have the same count. The last column has each value with r²SCAN+rVV10+U's own gap. Neither covers excitons, local fields or the lattice's motion.

|  | Finer mesh | Coarser mesh | Gap raised by its error bar | ± | With no shift |
| --- | --- | --- | --- | --- | --- |
| Mean electronic permittivity after the shift | 3.530 | 3.547 | 3.510 | 0.026 | 3.827 |
| Least principal permittivity | 3.345 | 3.360 | 3.328 | 0.023 | 3.595 |
| Greatest principal permittivity | 3.700 | 3.715 | 3.677 | 0.027 | 4.040 |
| Mean index at 589 nm | 1.9254 | 1.9296 | 1.9177 | 0.0087 | – |
| Birefringence at 589 nm without local fields | 0.1165 | 0.1154 | 0.1138 | 0.0029 | – |
| Energy at which absorption first reaches 1 per µm (eV) | 3.305 | 3.330 | 3.375 | 0.075 | 2.454 |
| Absorption 0.5 eV above the least direct gap (1/µm) | 0.44 | 0.43 | 0.45 | 0.01 | 0.29 |
| Absorption 1 eV above the least direct gap (1/µm) | 1.98 | 2.52 | 2.03 | 0.54 | 1.41 |
| Ideal solar efficiency of a 500 nm film (%) | 6.05 | 5.69 | 5.37 | 0.78 | 14.75 |
| Ideal solar efficiency of a 2 µm film (%) | 11.05 | 10.76 | 9.78 | 1.31 | 26.31 |
| Solar limit of a perfect absorber with the same gap (%) | 12.28 | 12.28 | 10.82 | 1.46 | 31.65 |
| Reflectance at 589 nm (%) | 10.01 | 10.07 | 9.89 | 0.13 | 11.54 |

The error bar of HSE06's gaps is the 0.0778 eV between its two meshes, and covers the mesh alone.

### Ordering S1056 (P1)

#### Set-up

The cell has 54 atoms, and these vectors in Å, which fix the axes x, y and z and all fractional coordinates: a₁ = (10.4721, 0.0044, -0.0033); a₂ = (-3.4585, 10.2634, -0.0126); a₃ = (-3.5218, -5.0661, 10.5273). The ground state is that of r²SCAN+rVV10 in VASP, at 600 eV on a 2×2×2 mesh, with 532 valence electrons. A Hubbard U − J of 1.7 eV on the d shell of Mn, 2.3 eV on the d shell of Ni and 3.3 eV on the d shell of Cu is added, as calculated in VASP for this composition (for Mn chosen within the range tried to match half of HSE06's gap; for Ni and Cu chosen within the range tried to match HSE06's moment), and the structure is kept as it was relaxed, without a U and with the relaxation's own spins. The spins are parallel, as in the relaxation, which need not be the lowest order.

```
       N       E                     dE             d eps       ncg     rms          rms(c)
DAV:   1     0.131215396982E+05    0.13122E+05   -0.21978E+05 15540   0.308E+03
DAV:   2     0.371644186840E+04   -0.94051E+04   -0.85172E+04 15300   0.122E+03
DAV:   3     0.466367753946E+03   -0.32501E+04   -0.29941E+04 19245   0.713E+02
DAV:   4    -0.381950482548E+03   -0.84832E+03   -0.75053E+03 22080   0.470E+02
DAV:   5    -0.564313684573E+03   -0.18236E+03   -0.16826E+03 21945   0.282E+02
DAV:   6    -0.608811102418E+03   -0.44497E+02   -0.43531E+02 22080   0.157E+02    0.621E+01
DAV:   7    -0.474385377125E+03    0.13443E+03   -0.44746E+02 20820   0.236E+02    0.691E+01
DAV:   8    -0.460079090992E+03    0.14306E+02   -0.69849E+01 20670   0.167E+02    0.211E+01
DAV:   9    -0.466656340302E+03   -0.65772E+01   -0.26493E+01 21945   0.524E+01    0.150E+01
DAV:  10    -0.468501677568E+03   -0.18453E+01   -0.11799E+01 21840   0.591E+01    0.784E+00
DAV:  11    -0.469312772494E+03   -0.81109E+00   -0.82326E+00 21660   0.239E+01    0.506E+00
DAV:  12    -0.469683725331E+03   -0.37095E+00   -0.22703E+00 19725   0.258E+01    0.306E+00
DAV:  13    -0.469825292221E+03   -0.14157E+00   -0.62185E-01 21750   0.838E+00    0.174E+00
DAV:  14    -0.469830365447E+03   -0.50732E-02   -0.18712E-01 21960   0.433E+00    0.855E-01
DAV:  15    -0.469836177682E+03   -0.58122E-02   -0.61886E-02 22080   0.219E+00    0.519E-01
DAV:  16    -0.469836226657E+03   -0.48975E-04   -0.17841E-02 21135   0.229E+00    0.283E-01
DAV:  17    -0.469835918475E+03    0.30818E-03   -0.82245E-03 22080   0.109E+00    0.147E-01
DAV:  18    -0.469836024423E+03   -0.10595E-03   -0.29372E-03 21930   0.519E-01    0.962E-02
DAV:  19    -0.469835964273E+03    0.60150E-04   -0.93430E-04 19125   0.237E-01    0.639E-02
DAV:  20    -0.469835928393E+03    0.35881E-04   -0.40590E-04 16725   0.218E-01    0.265E-02
DAV:  21    -0.469835978798E+03   -0.50405E-04   -0.24661E-04 17610   0.123E-01    0.189E-02
DAV:  22    -0.469836020949E+03   -0.42151E-04   -0.61502E-05 11280   0.976E-02    0.132E-02
DAV:  23    -0.469836036419E+03   -0.15470E-04   -0.16673E-05  9840   0.886E-02
   1 F= -.46983604E+03 E0= -.46983604E+03  d E =-.307315E-23  mag=    31.9998
```

Its density was then held while many empty bands were found on other meshes. ε₂ is the sum of the squared dipoles of all the vertical transitions at each energy, broadened by Gaussians of 0.1 eV, since tetrahedra need too much memory in so large a cell. This treats electrons and holes as independent, so it has no excitons, no local fields and no transitions that need a phonon. These are the optical run's main settings.

```
ENCUT = 600
NBANDS = 596
ISMEAR = 0
SIGMA = 0.1
ISPIN = 2
LDAU = True
LDAUL = -1 2 2 2 -1
LDAUU = 0.0 1.7 2.3 3.3 0.0
METAGGA = R2SCAN
LUSE_VDW = True
BPARAM = 11.95
CPARAM = 0.0093
ICHARG = 11
LOPTICS = True
OMEGAMAX = 120
NEDOS = 12001
CSHIFT = 1e-06
```

#### Convergence

On the 1×1×1 mesh VASP's real part begins with the static tensor:

```
  frequency dependent      REAL DIELECTRIC FUNCTION (independent particle, no local field effects) density-density
     E(ev)        X           Y           Z
    0.000000    4.179987    3.675207    3.845730
```

On the 2×2×1 mesh VASP's real part begins with the static tensor:

```
  frequency dependent      REAL DIELECTRIC FUNCTION (independent particle, no local field effects) density-density
     E(ev)        X           Y           Z
    0.000000    4.004338    3.625989    3.803490
```

| Mesh | Distinct points | Bands | Complete to (eV) | Least direct gap (eV) | ε₁(0) along x | Along y | Along z | Mean |
| --- | --- | --- | --- | --- | --- | --- | --- | --- |
| 1×1×1 | 1 | 600 | 23.25 | 1.916 | 4.180 | 3.675 | 3.845 | 3.900 |
| 2×2×1 | 4 | 600 | 22.97 | 1.894 | 4.004 | 3.626 | 3.803 | 3.811 |

A run is complete up to its top band's lowest level, measured from the valence top. VASP rounds the number of bands up to suit its processors, so two meshes can have unlike numbers. The finer mesh is the one used from here on. As a check, the static limit was also summed directly from the dipoles at the mesh's points, as ε = 1 + (8π e²/V) Σ w r²/ΔE, where r² is the squared dipole as a mean over x, y and z, with e² = 14.400 eV Å, V = 1130.77 Å³ and w each point's weight with its spins. That gives 3.811, against 3.811 from VASP. Up to 20 eV, where both runs are complete, this sum is 3.829 on the coarser mesh and 3.736 on the finer. The table shows how this sum and the oscillator strengths build up with the transitions' energy.

| Up to (eV) | ε₁(0) so far | Electrons' worth of strength |
| --- | --- | --- |
| 2 | 1.000 | 0.00 |
| 3 | 1.058 | 0.34 |
| 4 | 1.153 | 1.29 |
| 5 | 1.274 | 3.29 |
| 6 | 1.390 | 6.23 |
| 7 | 1.573 | 12.72 |
| 8 | 1.876 | 26.70 |
| 9 | 2.233 | 47.98 |
| 10 | 2.550 | 71.41 |
| 12 | 3.087 | 124.40 |
| 14 | 3.435 | 171.99 |
| 16 | 3.595 | 201.11 |
| 18 | 3.684 | 222.01 |
| 20 | 3.736 | 237.26 |
| 22 | 3.768 | 248.85 |
| 24 | 3.789 | 257.94 |
| 26 | 3.800 | 263.21 |
| 28 | 3.804 | 265.63 |
| 30 | 3.805 | 266.11 |
| all | 3.811 | 282.37 |

A complete set of bands would give about the cell's 532 electrons, so 250 are missing, all in transitions above 22.97 eV. One electron's strength at the energy ΔE adds (4π e² ħ²/mV)/ΔE² = 1.22 eV²/ΔE² to the static permittivity. So the permittivity here is too low, by at most 250 × 1.22/22.97² = 0.58, and by less as far as those transitions lie higher.

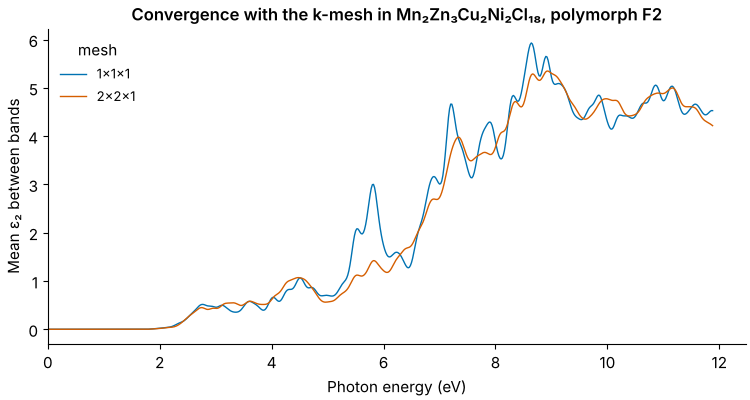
Ordering S1056 (P1). The mean ε₂ of transitions between bands on each k-mesh, as calculated, with no shift and no further smoothing.

#### The gap

The band edges were sought on the finer mesh and in a further run at the held density, at Γ and at the points where the band edges lay without a U. These are VASP's levels in eV round the gap, where the edges and the least direct gap lie.

```
 spin component 1
 k-point     2 :       0.0000    0.0000    0.0000
  band No.  band energies     occupation
    281       2.3813      1.00000
    282       2.4413      1.00000
    283       6.6326      0.00000
    284       6.8006      0.00000
 spin component 2
 k-point     3 :       0.3333    0.3333    0.5000
  band No.  band energies     occupation
    249       1.5364      1.00000
    250       1.6416      1.00000
    251       3.5646      0.00000
    252       3.5805      0.00000
 spin component 2
 k-point     1 :       0.5000    0.5000    0.0000
  band No.  band energies     occupation
    249       1.5646      1.00000
    250       1.6705      1.00000
    251       3.5648      0.00000
    252       3.5753      0.00000
```

So r²SCAN+rVV10+U has the valence top at Γ, spin 1 and the conduction bottom at (0.333, 0.333, 0.5), spin 2, and its gap is 3.5646 − 2.4413 = 1.123 eV. The least direct gap is 1.894 eV, at (0.5, 0.5, 0), spin 2.

A semilocal functional tends to make gaps too narrow, so the levels were calculated again in the hybrid HSE06, with no U. A gap needs fewer k-points than a spectrum does. It was run at 500 eV on a 2×2×1 mesh, with the points where the band edges lay without a U added at no weight where the mesh lacks them. r²SCAN+U was run first with the same settings and no rVV10, to give the starting orbitals and a gap to compare with.

```
 spin component 1
 k-point     1 :       0.0000    0.0000    0.0000
  band No.  band energies     occupation
    281       2.3840      1.00000
    282       2.4436      1.00000
    283       6.6862      0.00000
    284       6.8383      0.00000
 k-point     2 :       0.5000    0.0000    0.0000
  band No.  band energies     occupation
    281       2.2867      1.00000
    282       2.3102      1.00000
    283       7.0248      0.00000
    284       7.0335      0.00000
 k-point     3 :       0.0000    0.5000    0.0000
  band No.  band energies     occupation
    281       2.3915      1.00000
    282       2.4415      1.00000
    283       6.9934      0.00000
    284       7.0181      0.00000
 k-point     4 :       0.5000    0.5000    0.0000
  band No.  band energies     occupation
    281       2.2952      1.00000
    282       2.3138      1.00000
    283       6.7842      0.00000
    284       6.8214      0.00000
 k-point     5 :       0.3333    0.3333    0.5000
  band No.  band energies     occupation
    281       2.2973      1.00000
    282       2.3357      1.00000
    283       6.9196      0.00000
    284       6.9747      0.00000
 spin component 2
 k-point     1 :       0.0000    0.0000    0.0000
  band No.  band energies     occupation
    249       1.5145      1.00000
    250       1.6913      1.00000
    251       3.6019      0.00000
    252       3.6141      0.00000
 k-point     2 :       0.5000    0.0000    0.0000
  band No.  band energies     occupation
    249       1.5197      1.00000
    250       1.6419      1.00000
    251       3.5735      0.00000
    252       3.5774      0.00000
 k-point     3 :       0.0000    0.5000    0.0000
  band No.  band energies     occupation
    249       1.4972      1.00000
    250       1.6640      1.00000
    251       3.6052      0.00000
    252       3.6233      0.00000
 k-point     4 :       0.5000    0.5000    0.0000
  band No.  band energies     occupation
    249       1.5723      1.00000
    250       1.6775      1.00000
    251       3.5666      0.00000
    252       3.5771      0.00000
 k-point     5 :       0.3333    0.3333    0.5000
  band No.  band energies     occupation
    249       1.5443      1.00000
    250       1.6490      1.00000
    251       3.5665      0.00000
    252       3.5824      0.00000
```

Its gap is 3.5665 − 2.4436 = 1.123 eV, and its least direct gap among these few points 1.889 eV. The hybrid then took these settings and cycles.

```
ENCUT = 500
NBANDS = 304
ISPIN = 2
GGA = PE
LHFCALC = True
HFSCREEN = 0.20787
PRECFOCK = Fast
```

```
       N       E                     dE             d eps       ncg     rms          rms(c)
DAV:   1    -0.257769541705E+03   -0.25777E+03   -0.47799E+00 10192   0.402E+01    0.332E+00
DAV:   2    -0.257981477170E+03   -0.21194E+00   -0.22295E+00 12064   0.103E+01    0.359E+00
DAV:   3    -0.257982957052E+03   -0.14799E-02   -0.18789E-01 10400   0.762E+00    0.315E+00
DAV:   4    -0.257995450542E+03   -0.12493E-01   -0.10755E-01 10672   0.253E+00    0.246E+00
DAV:   5    -0.257995957582E+03   -0.50704E-03   -0.17083E-02  8896   0.222E+00    0.182E+00
DAV:   6    -0.257994904364E+03    0.10532E-02   -0.37493E-03  5296   0.162E+00    0.137E+00
DAV:   7    -0.257994816198E+03    0.88166E-04   -0.31790E-03  5104   0.698E-01
   1 F= -.25799482E+03 E0= -.25799482E+03  d E =-.178346E-19  mag=    32.0000
```

These are its levels at every point that was run.

```
 spin component 1
 k-point     1 :       0.0000    0.0000    0.0000
  band No.  band energies     occupation
    281       1.7535      1.00000
    282       1.8198      1.00000
    283       6.9395      0.00000
    284       7.2045      0.00000
 k-point     2 :       0.5000    0.0000    0.0000
  band No.  band energies     occupation
    281       1.6310      1.00000
    282       1.6579      1.00000
    283       7.4191      0.00000
    284       7.4204      0.00000
 k-point     3 :       0.0000    0.5000    0.0000
  band No.  band energies     occupation
    281       1.7622      1.00000
    282       1.8172      1.00000
    283       7.3674      0.00000
    284       7.3851      0.00000
 k-point     4 :       0.5000    0.5000    0.0000
  band No.  band energies     occupation
    281       1.6406      1.00000
    282       1.6640      1.00000
    283       7.1497      0.00000
    284       7.1878      0.00000
 k-point     5 :       0.3333    0.3333    0.5000
  band No.  band energies     occupation
    281       1.6464      1.00000
    282       1.6910      1.00000
    283       7.3016      0.00000
    284       7.3498      0.00000
 spin component 2
 k-point     1 :       0.0000    0.0000    0.0000
  band No.  band energies     occupation
    249       0.9076      1.00000
    250       1.1010      1.00000
    251       3.9499      0.00000
    252       3.9602      0.00000
 k-point     2 :       0.5000    0.0000    0.0000
  band No.  band energies     occupation
    249       0.9220      1.00000
    250       1.0491      1.00000
    251       3.9170      0.00000
    252       3.9200      0.00000
 k-point     3 :       0.0000    0.5000    0.0000
  band No.  band energies     occupation
    249       0.8923      1.00000
    250       1.0697      1.00000
    251       3.9533      0.00000
    252       3.9698      0.00000
 k-point     4 :       0.5000    0.5000    0.0000
  band No.  band energies     occupation
    249       0.9757      1.00000
    250       1.0896      1.00000
    251       3.9090      0.00000
    252       3.9221      0.00000
 k-point     5 :       0.3333    0.3333    0.5000
  band No.  band energies     occupation
    249       0.9510      1.00000
    250       1.0572      1.00000
    251       3.9096      0.00000
    252       3.9248      0.00000
```

The valence top lies at Γ in spin 1 and the conduction bottom at (0.5, 0.5, 0) in spin 2, so the gap is 3.9090 − 1.8198 = 2.089 eV. Among these points the least direct gap is 2.819 eV, at (0.5, 0.5, 0). At the same settings the hybrid thus changes the gap by +0.966 eV. Those settings, with no rVV10, a lower cutoff and fewer points, take the gap from r²SCAN+rVV10+U's 1.123 to 1.123 eV, which no error bar here covers. Against the gap of the spectrum's own bands, HSE06's lies 2.0892 − 1.1233 = 0.9659 eV higher. Moving all their empty levels up by that puts their least direct gap at 1.894 + 0.966 = 2.86 eV.

HSE06's gap in this composition was used in choosing U, so the two gaps aren't independent.

These are the gaps within each spin, from the levels of those two runs.

| Spin | r²SCAN+U (eV) | HSE06 (eV) | Change |
| --- | --- | --- | --- |
| 1 | 4.243 | 5.120 | +0.877 |
| 2 | 1.875 | 2.808 | +0.933 |

For an error bar both were run again on a 1×1×1 mesh. First r²SCAN+U, then HSE06:

```
 spin component 1
 k-point     1 :       0.0000    0.0000    0.0000
  band No.  band energies     occupation
    281       2.3850      1.00000
    282       2.4450      1.00000
    283       6.6884      0.00000
    284       6.8400      0.00000
 spin component 2
 k-point     2 :       0.3333    0.3333    0.5000
  band No.  band energies     occupation
    249       1.5604      1.00000
    250       1.6649      1.00000
    251       3.5734      0.00000
    252       3.5894      0.00000
```

```
 spin component 1
 k-point     1 :       0.0000    0.0000    0.0000
  band No.  band energies     occupation
    281       1.7438      1.00000
    282       1.8103      1.00000
    283       6.9526      0.00000
    284       7.2137      0.00000
 spin component 2
 k-point     2 :       0.3333    0.3333    0.5000
  band No.  band energies     occupation
    249       0.9657      1.00000
    250       1.0719      1.00000
    251       3.9118      0.00000
    252       3.9268      0.00000
```

Here the gaps are 3.5734 − 2.4450 = 1.128 eV and 3.9118 − 1.8103 = 2.101 eV, so the hybrid's change is +0.973 eV. HSE06's gaps on the two meshes differ by |2.0892 − 2.1015| = 0.0123 eV.

Spin–orbit coupling was left out, since without a U no p, d or f shell of arsenic or a heavier element makes up 5% of either band edge.

#### Which transitions are allowed

A transition's oscillator strength along an axis is f = ΔE |r|² / (ħ²/2m), with r the dipole between its two states, read from VASP's file WAVEDER. It is added up over degenerate levels, for one spin. ħ²/2m is 3.810 eV Å². Here and below, physical constants are CODATA's. V1 is the highest filled band and C1 the lowest empty one. Here a transition counts as allowed if f reaches 0.05 along some axis, as forbidden if it stays under 0.001, and as weak in between. These are the lowest at the points of the further run, among those from at most the 11 highest filled bands to at most the 7 lowest empty ones, with r²SCAN+rVV10+U's own energies.

At (0.5, 0.5, 0):

| ΔE (eV) | Spin | From | To | r² along x, y, z (Å²) | f along x | f along y | f along z | Kind |
| --- | --- | --- | --- | --- | --- | --- | --- | --- |
| 1.894 | 2 | V1 (Cl p 55% and Cu d 38%) | C1 (Cu d 81% and Cl p 17%) | 0.0089, 0.0006, 0.0002 | 0.0044 | 0.0003 | 0.0001 | weak |
| 1.905 | 2 | V1 (Cl p 55% and Cu d 38%) | C2 (Cu d 81% and Cl p 18%) | 0.0001, 0.0001, 0.0003 | 0.0001 | 0.0001 | 0.0001 | forbidden |
| 2.000 | 2 | V2 (Cl p 54% and Cu d 40%) | C1 (Cu d 81% and Cl p 17%) | 0.0010, 0.0007, 0.0000 | 0.0005 | 0.0004 | 0.0000 | forbidden |
| 2.011 | 2 | V1 (Cl p 55% and Cu d 38%) | C3 (Cu d 80% and Cl p 19%) | 0.0024, 0.0035, 0.0003 | 0.0013 | 0.0019 | 0.0002 | weak |
| 2.011 | 2 | V2 (Cl p 54% and Cu d 40%) | C2 (Cu d 81% and Cl p 18%) | 0.0068, 0.0020, 0.0009 | 0.0036 | 0.0010 | 0.0005 | weak |
| 2.030 | 2 | V1 (Cl p 55% and Cu d 38%) | C4 (Cu d 79% and Cl p 20%) | 0.0003, 0.0005, 0.0011 | 0.0002 | 0.0003 | 0.0006 | forbidden |
| 2.078 | 2 | V3 (Cl p 60% and Cu d 33%) | C1 (Cu d 81% and Cl p 17%) | 0.0000, 0.0000, 0.0002 | 0.0000 | 0.0000 | 0.0001 | forbidden |
| 2.089 | 2 | V3 (Cl p 60% and Cu d 33%) | C2 (Cu d 81% and Cl p 18%) | 0.0027, 0.0068, 0.0008 | 0.0015 | 0.0037 | 0.0004 | weak |
| 2.117 | 2 | V2 (Cl p 54% and Cu d 40%) | C3 (Cu d 80% and Cl p 19%) | 0.0001, 0.0001, 0.0005 | 0.0000 | 0.0000 | 0.0003 | forbidden |
| 2.134 | 2 | V4 (Cl p 58% and Cu d 37%) | C1 (Cu d 81% and Cl p 17%) | 0.0007, 0.0017, 0.0017 | 0.0004 | 0.0010 | 0.0009 | forbidden |
| 2.136 | 2 | V2 (Cl p 54% and Cu d 40%) | C4 (Cu d 79% and Cl p 20%) | 0.0046, 0.0098, 0.0049 | 0.0026 | 0.0055 | 0.0027 | weak |
| 2.145 | 2 | V4 (Cl p 58% and Cu d 37%) | C2 (Cu d 81% and Cl p 18%) | 0.0008, 0.0007, 0.0023 | 0.0004 | 0.0004 | 0.0013 | weak |

At Γ:

| ΔE (eV) | Spin | From | To | r² along x, y, z (Å²) | f along x | f along y | f along z | Kind |
| --- | --- | --- | --- | --- | --- | --- | --- | --- |
| 1.916 | 2 | V1 (Cl p 54% and Cu d 38%) | C1 (Cu d 80% and Cl p 19%) | 0.0004, 0.0002, 0.0000 | 0.0002 | 0.0001 | 0.0000 | forbidden |
| 1.929 | 2 | V1 (Cl p 54% and Cu d 38%) | C2 (Cu d 80% and Cl p 19%) | 0.0068, 0.0015, 0.0005 | 0.0034 | 0.0007 | 0.0003 | weak |
| 2.029 | 2 | V1 (Cl p 54% and Cu d 38%) | C3 (Cu d 79% and Cl p 20%) | 0.0032, 0.0049, 0.0000 | 0.0017 | 0.0026 | 0.0000 | weak |
| 2.055 | 2 | V1 (Cl p 54% and Cu d 38%) | C4 (Cu d 78% and Cl p 21%) | 0.0000, 0.0003, 0.0001 | 0.0000 | 0.0002 | 0.0001 | forbidden |
| 2.094 | 2 | V2 (Cl p 52% and Cu d 42%) | C1 (Cu d 80% and Cl p 19%) | 0.0132, 0.0022, 0.0006 | 0.0073 | 0.0012 | 0.0003 | weak |
| 2.107 | 2 | V2 (Cl p 52% and Cu d 42%) | C2 (Cu d 80% and Cl p 19%) | 0.0020, 0.0014, 0.0001 | 0.0011 | 0.0008 | 0.0001 | weak |
| 2.176 | 2 | V3 (Cl p 55% and Cu d 39%) | C1 (Cu d 80% and Cl p 19%) | 0.0005, 0.0121, 0.0006 | 0.0003 | 0.0069 | 0.0003 | weak |
| 2.189 | 2 | V3 (Cl p 55% and Cu d 39%) | C2 (Cu d 80% and Cl p 19%) | 0.0000, 0.0003, 0.0003 | 0.0000 | 0.0002 | 0.0002 | forbidden |
| 2.207 | 2 | V2 (Cl p 52% and Cu d 42%) | C3 (Cu d 79% and Cl p 20%) | 0.0000, 0.0000, 0.0003 | 0.0000 | 0.0000 | 0.0001 | forbidden |
| 2.218 | 2 | V4 (Cl p 52% and Cu d 42%) | C1 (Cu d 80% and Cl p 19%) | 0.0017, 0.0000, 0.0003 | 0.0010 | 0.0000 | 0.0002 | weak |
| 2.231 | 2 | V4 (Cl p 52% and Cu d 42%) | C2 (Cu d 80% and Cl p 19%) | 0.0052, 0.0015, 0.0003 | 0.0031 | 0.0009 | 0.0002 | weak |
| 2.233 | 2 | V2 (Cl p 52% and Cu d 42%) | C4 (Cu d 78% and Cl p 21%) | 0.0027, 0.0088, 0.0003 | 0.0016 | 0.0052 | 0.0002 | weak |

At (0.333, 0.333, 0.5):

| ΔE (eV) | Spin | From | To | r² along x, y, z (Å²) | f along x | f along y | f along z | Kind |
| --- | --- | --- | --- | --- | --- | --- | --- | --- |
| 1.923 | 2 | V1 (Cl p 55% and Cu d 37%) | C1 (Cu d 81% and Cl p 17%) | 0.0004, 0.0020, 0.0006 | 0.0002 | 0.0010 | 0.0003 | weak |
| 1.939 | 2 | V1 (Cl p 55% and Cu d 37%) | C2 (Cu d 80% and Cl p 18%) | 0.0050, 0.0007, 0.0019 | 0.0026 | 0.0003 | 0.0010 | weak |
| 2.028 | 2 | V2 (Cl p 54% and Cu d 41%) | C1 (Cu d 81% and Cl p 17%) | 0.0008, 0.0017, 0.0013 | 0.0004 | 0.0009 | 0.0007 | forbidden |
| 2.044 | 2 | V2 (Cl p 54% and Cu d 41%) | C2 (Cu d 80% and Cl p 18%) | 0.0077, 0.0006, 0.0057 | 0.0041 | 0.0003 | 0.0031 | weak |
| 2.053 | 2 | V1 (Cl p 55% and Cu d 37%) | C3 (Cu d 79% and Cl p 19%) | 0.0003, 0.0010, 0.0009 | 0.0002 | 0.0005 | 0.0005 | forbidden |
| 2.070 | 2 | V1 (Cl p 55% and Cu d 37%) | C4 (Cu d 79% and Cl p 20%) | 0.0001, 0.0002, 0.0020 | 0.0001 | 0.0001 | 0.0011 | weak |
| 2.095 | 2 | V3 (Cl p 56% and Cu d 39%) | C1 (Cu d 81% and Cl p 17%) | 0.0013, 0.0042, 0.0020 | 0.0007 | 0.0023 | 0.0011 | weak |
| 2.111 | 2 | V3 (Cl p 56% and Cu d 39%) | C2 (Cu d 80% and Cl p 18%) | 0.0004, 0.0049, 0.0002 | 0.0002 | 0.0027 | 0.0001 | weak |
| 2.158 | 2 | V2 (Cl p 54% and Cu d 41%) | C3 (Cu d 79% and Cl p 19%) | 0.0011, 0.0001, 0.0030 | 0.0006 | 0.0001 | 0.0017 | weak |
| 2.159 | 2 | V4 (Cl p 54% and Cu d 40%) | C1 (Cu d 81% and Cl p 17%) | 0.0004, 0.0014, 0.0122 | 0.0002 | 0.0008 | 0.0069 | weak |
| 2.175 | 2 | V2 (Cl p 54% and Cu d 41%) | C4 (Cu d 79% and Cl p 20%) | 0.0005, 0.0020, 0.0038 | 0.0003 | 0.0011 | 0.0022 | weak |
| 2.175 | 2 | V4 (Cl p 54% and Cu d 40%) | C2 (Cu d 80% and Cl p 18%) | 0.0001, 0.0005, 0.0029 | 0.0000 | 0.0003 | 0.0016 | weak |

The lowest transition, at (0.5, 0.5, 0), goes from Cl p 55% and Cu d 38% to Cu d 81% and Cl p 17%. It is weak, with f = 0.004 along x. None of the transitions listed is allowed.

#### The spectrum

These are rows of VASP's imaginary part, every 0.1 eV and then every 0.5, on the 2×2×1 mesh, from just under the gap, before any shift.

```
  frequency dependent IMAGINARY DIELECTRIC FUNCTION (independent particle, no local field effects) density-density
     E(ev)      X         Y         Z
    1.600000    0.000001    0.000000    0.000000
    1.700000    0.000177    0.000031    0.000011
    1.800000    0.003774    0.001105    0.000380
    1.900000    0.014611    0.007828    0.002666
    2.000000    0.023365    0.018921    0.010179
    2.100000    0.031497    0.031504    0.032600
    2.200000    0.038886    0.039302    0.044830
    2.300000    0.080725    0.043079    0.079491
    2.400000    0.206677    0.049373    0.181716
    2.500000    0.436755    0.066713    0.241879
    2.600000    0.621346    0.085909    0.304949
    2.700000    0.772585    0.098828    0.411477
    2.800000    0.634080    0.084803    0.581914
    2.900000    0.462435    0.070908    0.714812
    3.000000    0.540174    0.056323    0.703012
    3.100000    0.791736    0.043701    0.609764
    3.200000    0.971088    0.041243    0.625800
    3.300000    0.981596    0.040890    0.636725
    3.400000    0.948025    0.031941    0.549671
    3.500000    0.978306    0.038685    0.513406
    3.600000    1.088346    0.061873    0.590024
    3.700000    0.870784    0.094408    0.678677
    3.800000    0.699190    0.118895    0.726262
    3.900000    0.748741    0.109312    0.708913
    4.000000    0.704997    0.159698    0.975830
    4.100000    0.881391    0.246373    1.067628
    4.200000    1.197862    0.380389    0.975168
    4.300000    1.359138    0.515936    1.101947
    4.400000    1.375154    0.522158    1.258439
    4.500000    1.289292    0.634255    1.302546
    4.600000    0.997048    0.841431    1.218577
    4.700000    1.034139    0.617669    1.021996
    4.800000    0.999842    0.472929    0.691108
    4.900000    0.761992    0.433740    0.546145
    5.000000    0.688348    0.413660    0.595313
    5.100000    0.712983    0.415454    0.641545
    5.200000    0.782638    0.545214    0.724596
    5.300000    0.869521    0.679878    0.768537
    5.400000    0.981212    0.917061    0.866146
    5.500000    0.991767    1.308091    1.038527
    5.600000    0.965829    1.098885    1.235132
    5.700000    1.302722    1.020254    1.278433
    5.800000    2.047883    1.014131    1.173573
    5.900000    1.804310    1.068272    1.149718
    6.000000    1.424851    1.093659    1.102212
    6.100000    1.450369    1.048627    1.099703
    6.200000    1.587039    1.270859    1.328961
    6.300000    1.693625    1.470579    1.495720
    6.400000    1.972198    1.561116    1.485786
    6.500000    1.958647    1.646740    1.617939
    6.600000    2.132629    1.941618    1.860058
    6.700000    2.156175    2.421331    1.977803
    6.800000    2.394107    2.929989    2.303717
    6.900000    2.520354    2.955022    2.653695
    7.000000    2.722149    2.997781    2.445824
    7.100000    3.340432    3.441020    2.542571
    7.200000    4.165527    3.722888    3.090526
    7.300000    4.632148    3.895926    3.300430
    7.400000    4.439448    3.882778    3.295725
    7.500000    4.143612    3.662651    2.897228
    7.600000    4.072008    3.624686    2.798250
    7.700000    4.084064    3.686849    3.017009
    7.800000    3.864985    3.814704    3.292423
    7.900000    3.530411    4.221970    3.076405
    8.000000    4.195435    4.137550    3.026083
    8.100000    5.081532    3.968804    3.176563
    8.200000    5.277490    4.181539    3.197995
    8.300000    5.486645    4.774686    3.587721
    8.400000    5.307707    4.821405    3.850807
    8.500000    5.304728    4.693988    4.029659
    8.600000    5.521263    5.316730    4.548347
    8.700000    5.601101    5.363754    4.781668
    8.800000    5.303635    5.497683    4.661073
    8.900000    5.064715    5.938082    5.046516
    9.000000    4.905423    5.551098    5.435826
    9.100000    4.943031    5.559630    5.156465
    9.200000    4.677667    5.644959    4.819871
    9.300000    4.583202    5.128103    4.748422
    9.400000    4.417158    4.773721    4.720789
    9.500000    4.214795    4.542307    4.608490
    9.600000    4.318152    4.216356    4.517819
    9.700000    4.678373    4.264335    4.326493
    9.800000    4.816833    4.632143    4.222098
    9.900000    4.981682    4.943244    4.281537
   10.000000    5.051746    4.681739    4.632473
   10.100000    4.898522    4.351642    4.975571
   10.200000    4.704132    4.188961    5.222542
   10.300000    4.465643    3.825744    5.144463
   10.400000    4.438280    3.794652    5.024221
   10.500000    4.462909    3.901088    4.998920
   10.600000    4.545074    4.099525    5.088619
   10.700000    4.788100    4.158187    5.364711
   10.800000    4.763677    4.291888    5.502084
   10.900000    4.606245    4.403377    5.665737
   11.000000    4.563469    4.370930    5.727995
   11.100000    4.737713    4.426664    5.722110
   11.200000    4.754001    4.751498    5.376578
   11.300000    4.587660    4.562696    5.050305
   11.400000    4.616281    4.352616    4.859600
   11.500000    4.616440    4.390441    4.811727
   11.600000    4.537249    4.361197    4.756038
   11.700000    4.407938    4.191966    4.504353
   11.800000    4.269592    4.105547    4.465608
   12.000000    4.145918    4.045525    4.222613
   12.500000    3.745469    3.991031    4.037600
   13.000000    3.337806    3.160294    3.437875
   13.500000    2.947542    3.456480    3.103305
   14.000000    2.654166    2.855729    3.108504
   14.500000    2.087086    2.200695    2.258938
   15.000000    1.845444    1.892320    1.666928
   15.500000    1.560042    1.487451    1.516708
   16.000000    1.345522    1.409478    1.367359
   16.500000    1.401956    1.312526    1.226153
   17.000000    1.088132    1.251407    1.165557
   17.500000    1.042571    1.182611    1.063418
   18.000000    0.818317    0.969654    0.993710
   18.500000    0.732346    0.812416    0.812323
   19.000000    0.764327    0.800276    0.717763
   19.500000    0.710518    0.711250    0.761109
   20.000000    0.653557    0.713126    0.718548
   20.500000    0.526124    0.585387    0.570619
   21.000000    0.473225    0.510444    0.516113
   21.500000    0.424058    0.510338    0.455162
   22.000000    0.440988    0.542212    0.486993
   22.500000    0.383342    0.456386    0.422388
```

Every transition under 30 eV was moved up by the 0.966 eV that brings the gap to HSE06's, with its dipole kept, and ε₁ was found again. That takes the mean static permittivity from 3.81 to 3.52, with principal values from 3.34 to 3.68.

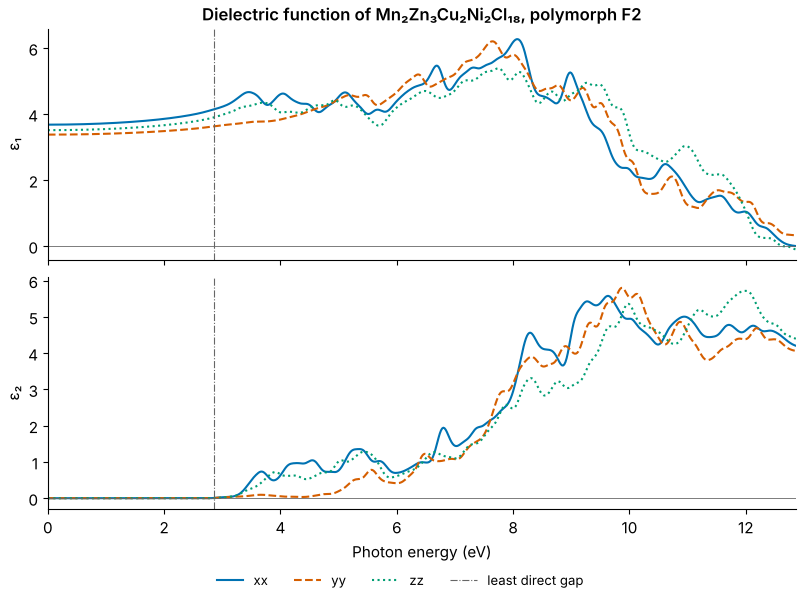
Ordering S1056 (P1). The real (top) and imaginary (bottom) diagonal parts of the dielectric tensor from independent transitions in r²SCAN+rVV10+U, moved up by 0.97 eV to HSE06's gap, smoothed by 0.05 eV.

The table gives the tensor that results, in the axes above, each value as a mean over 0.02 eV. The complex index is n + ik = √ε, the absorption coefficient is α = 4πk/λ, and the reflectance face on is |(√ε − 1)/(√ε + 1)|². In the table n, k and α are those of the mean of the tensor's diagonal, and R is the mean over its three principal polarisations.

| Energy (eV) | ε₁ xx | ε₁ yy | ε₁ zz | ε₁ xy | ε₁ xz | ε₁ yz | ε₂ xx | ε₂ yy | ε₂ zz | ε₂ xy | ε₂ xz | ε₂ yz | n | k | α (1/µm) | R (%) |
| --- | --- | --- | --- | --- | --- | --- | --- | --- | --- | --- | --- | --- | --- | --- | --- | --- |
| 0.0 | 3.68 | 3.38 | 3.51 | -0.01 | 0.00 | 0.09 | 0.00 | 0.00 | 0.00 | 0.00 | 0.00 | 0.00 | 1.877 | 0.000 | 0.00 | 9.3 |
| 0.5 | 3.69 | 3.39 | 3.52 | -0.01 | 0.00 | 0.09 | 0.00 | 0.00 | 0.00 | 0.00 | 0.00 | 0.00 | 1.880 | 0.000 | 0.00 | 9.3 |
| 1.0 | 3.72 | 3.40 | 3.55 | -0.01 | 0.00 | 0.09 | 0.00 | 0.00 | 0.00 | 0.00 | 0.00 | 0.00 | 1.886 | 0.000 | 0.00 | 9.4 |
| 1.5 | 3.77 | 3.44 | 3.59 | -0.01 | 0.00 | 0.09 | 0.00 | 0.00 | 0.00 | 0.00 | 0.00 | 0.00 | 1.898 | 0.000 | 0.00 | 9.6 |
| 1.9 | 3.84 | 3.47 | 3.65 | -0.01 | 0.00 | 0.10 | 0.00 | 0.00 | 0.00 | 0.00 | 0.00 | 0.00 | 1.911 | 0.000 | 0.00 | 9.8 |
| 2.0 | 3.86 | 3.49 | 3.66 | -0.01 | 0.00 | 0.10 | 0.00 | 0.00 | 0.00 | 0.00 | 0.00 | 0.00 | 1.915 | 0.000 | 0.00 | 9.9 |
| 2.1 | 3.88 | 3.50 | 3.68 | -0.01 | 0.00 | 0.10 | 0.00 | 0.00 | 0.00 | 0.00 | 0.00 | 0.00 | 1.920 | 0.000 | 0.00 | 9.9 |
| 2.2 | 3.90 | 3.51 | 3.70 | -0.01 | 0.00 | 0.10 | 0.00 | 0.00 | 0.00 | 0.00 | 0.00 | 0.00 | 1.925 | 0.000 | 0.00 | 10.0 |
| 2.3 | 3.93 | 3.52 | 3.72 | -0.01 | 0.00 | 0.10 | 0.00 | 0.00 | 0.00 | 0.00 | 0.00 | 0.00 | 1.930 | 0.000 | 0.00 | 10.1 |
| 2.4 | 3.96 | 3.54 | 3.75 | -0.01 | 0.00 | 0.10 | 0.00 | 0.00 | 0.00 | 0.00 | 0.00 | 0.00 | 1.936 | 0.000 | 0.00 | 10.2 |
| 2.5 | 3.99 | 3.56 | 3.77 | -0.01 | 0.00 | 0.11 | 0.00 | 0.00 | 0.00 | 0.00 | 0.00 | 0.00 | 1.942 | 0.000 | 0.00 | 10.2 |
| 2.6 | 4.02 | 3.57 | 3.80 | -0.01 | 0.00 | 0.11 | 0.00 | 0.00 | 0.00 | 0.00 | 0.00 | 0.00 | 1.949 | 0.000 | 0.00 | 10.4 |
| 2.7 | 4.07 | 3.59 | 3.84 | -0.01 | 0.00 | 0.11 | 0.00 | 0.00 | 0.00 | 0.00 | 0.00 | 0.00 | 1.958 | 0.000 | 0.00 | 10.5 |
| 2.8 | 4.12 | 3.62 | 3.88 | -0.01 | 0.00 | 0.12 | 0.00 | 0.00 | 0.00 | 0.00 | 0.00 | 0.00 | 1.967 | 0.000 | 0.00 | 10.6 |
| 2.9 | 4.17 | 3.64 | 3.92 | -0.01 | -0.01 | 0.12 | 0.02 | 0.01 | 0.00 | 0.01 | 0.00 | 0.00 | 1.978 | 0.003 | 0.08 | 10.8 |
| 3.0 | 4.22 | 3.66 | 3.98 | -0.01 | -0.01 | 0.12 | 0.03 | 0.02 | 0.02 | 0.02 | 0.00 | 0.00 | 1.989 | 0.005 | 0.17 | 10.9 |
| 3.1 | 4.29 | 3.68 | 4.03 | -0.02 | -0.02 | 0.12 | 0.03 | 0.03 | 0.04 | 0.02 | -0.01 | 0.00 | 2.000 | 0.009 | 0.28 | 11.1 |
| 3.2 | 4.40 | 3.70 | 4.10 | -0.03 | -0.01 | 0.13 | 0.05 | 0.04 | 0.05 | 0.02 | -0.01 | 0.00 | 2.016 | 0.011 | 0.37 | 11.3 |
| 3.3 | 4.53 | 3.72 | 4.20 | -0.04 | -0.02 | 0.14 | 0.11 | 0.05 | 0.11 | 0.03 | -0.02 | -0.01 | 2.037 | 0.022 | 0.74 | 11.6 |
| 3.4 | 4.66 | 3.74 | 4.23 | -0.05 | -0.02 | 0.16 | 0.28 | 0.05 | 0.21 | 0.02 | -0.04 | -0.01 | 2.053 | 0.044 | 1.51 | 11.9 |
| 3.5 | 4.67 | 3.77 | 4.26 | -0.08 | 0.01 | 0.18 | 0.51 | 0.07 | 0.26 | 0.02 | -0.06 | 0.01 | 2.058 | 0.068 | 2.42 | 12.0 |
| 3.6 | 4.58 | 3.77 | 4.31 | -0.12 | 0.05 | 0.19 | 0.68 | 0.09 | 0.34 | -0.02 | -0.05 | 0.03 | 2.057 | 0.090 | 3.28 | 12.0 |
| 3.7 | 4.34 | 3.77 | 4.36 | -0.09 | 0.04 | 0.19 | 0.77 | 0.10 | 0.47 | -0.09 | -0.02 | 0.07 | 2.042 | 0.109 | 4.10 | 11.9 |
| 3.8 | 4.25 | 3.78 | 4.32 | -0.03 | 0.04 | 0.17 | 0.55 | 0.08 | 0.62 | -0.09 | -0.04 | 0.10 | 2.031 | 0.102 | 3.94 | 11.7 |
| 3.9 | 4.45 | 3.80 | 4.17 | 0.00 | 0.10 | 0.13 | 0.47 | 0.07 | 0.76 | -0.07 | -0.05 | 0.11 | 2.038 | 0.106 | 4.19 | 11.8 |
| 4.0 | 4.63 | 3.84 | 4.03 | -0.01 | 0.15 | 0.09 | 0.61 | 0.05 | 0.65 | -0.04 | 0.05 | 0.08 | 2.043 | 0.107 | 4.32 | 11.9 |
| 4.1 | 4.61 | 3.88 | 4.07 | -0.03 | 0.05 | 0.10 | 0.89 | 0.04 | 0.61 | -0.06 | 0.12 | 0.05 | 2.050 | 0.126 | 5.22 | 12.0 |
| 4.2 | 4.43 | 3.92 | 4.07 | -0.01 | 0.01 | 0.12 | 0.96 | 0.04 | 0.63 | -0.07 | 0.07 | 0.05 | 2.040 | 0.133 | 5.67 | 11.9 |
| 4.3 | 4.35 | 3.97 | 4.03 | 0.00 | 0.02 | 0.10 | 0.98 | 0.04 | 0.62 | -0.06 | 0.06 | 0.05 | 2.033 | 0.134 | 5.84 | 11.9 |
| 4.4 | 4.31 | 4.03 | 4.07 | 0.00 | 0.02 | 0.13 | 0.94 | 0.03 | 0.52 | -0.06 | 0.05 | 0.02 | 2.036 | 0.122 | 5.44 | 11.9 |
| 4.5 | 4.31 | 4.10 | 4.20 | 0.01 | 0.05 | 0.15 | 1.03 | 0.05 | 0.53 | -0.06 | 0.09 | 0.04 | 2.054 | 0.131 | 5.98 | 12.2 |
| 4.6 | 4.09 | 4.16 | 4.26 | 0.01 | -0.02 | 0.15 | 1.05 | 0.07 | 0.62 | -0.05 | 0.14 | 0.05 | 2.047 | 0.141 | 6.58 | 12.1 |
| 4.7 | 4.05 | 4.21 | 4.28 | 0.02 | -0.05 | 0.16 | 0.78 | 0.11 | 0.71 | -0.06 | 0.08 | 0.05 | 2.048 | 0.130 | 6.20 | 12.1 |
| 4.8 | 4.25 | 4.25 | 4.26 | 0.03 | -0.04 | 0.18 | 0.72 | 0.12 | 0.70 | -0.05 | 0.11 | 0.05 | 2.066 | 0.124 | 6.05 | 12.3 |
| 4.9 | 4.32 | 4.35 | 4.44 | 0.04 | -0.10 | 0.22 | 0.72 | 0.12 | 0.77 | -0.03 | 0.11 | 0.09 | 2.094 | 0.128 | 6.36 | 12.7 |
| 5.0 | 4.53 | 4.45 | 4.37 | 0.01 | -0.16 | 0.19 | 0.73 | 0.19 | 1.07 | -0.03 | 0.09 | 0.16 | 2.116 | 0.157 | 7.96 | 13.1 |
| 5.1 | 4.69 | 4.54 | 4.18 | 0.01 | -0.21 | 0.14 | 0.99 | 0.27 | 1.01 | -0.05 | -0.04 | 0.14 | 2.122 | 0.179 | 9.23 | 13.3 |
| 5.2 | 4.57 | 4.59 | 4.27 | 0.04 | -0.09 | 0.16 | 1.31 | 0.44 | 1.01 | -0.07 | -0.12 | 0.15 | 2.127 | 0.217 | 11.42 | 13.5 |
| 5.3 | 4.33 | 4.52 | 4.25 | 0.07 | -0.02 | 0.11 | 1.35 | 0.54 | 1.16 | -0.04 | -0.07 | 0.18 | 2.103 | 0.241 | 12.96 | 13.3 |
| 5.4 | 4.17 | 4.54 | 4.11 | 0.04 | -0.02 | 0.08 | 1.37 | 0.52 | 1.29 | 0.00 | 0.00 | 0.14 | 2.083 | 0.255 | 13.95 | 13.1 |
| 5.5 | 3.95 | 4.61 | 3.90 | 0.02 | -0.11 | 0.10 | 1.17 | 0.73 | 1.27 | -0.03 | -0.03 | 0.14 | 2.055 | 0.258 | 14.36 | 12.6 |
| 5.6 | 4.10 | 4.30 | 3.73 | 0.04 | -0.06 | 0.08 | 0.97 | 0.80 | 1.17 | -0.03 | -0.12 | 0.15 | 2.026 | 0.242 | 13.76 | 12.1 |
| 5.7 | 4.15 | 4.26 | 3.61 | 0.04 | 0.04 | 0.05 | 1.05 | 0.54 | 0.91 | -0.04 | -0.08 | 0.13 | 2.013 | 0.208 | 12.01 | 11.8 |
| 5.8 | 4.04 | 4.40 | 3.77 | 0.06 | 0.01 | 0.04 | 0.93 | 0.45 | 0.61 | -0.04 | 0.00 | 0.12 | 2.024 | 0.164 | 9.66 | 11.8 |
| 5.9 | 4.18 | 4.52 | 4.04 | 0.07 | -0.06 | 0.02 | 0.71 | 0.43 | 0.56 | -0.02 | -0.02 | 0.09 | 2.066 | 0.137 | 8.19 | 12.3 |
| 6.0 | 4.40 | 4.66 | 4.20 | 0.07 | -0.03 | 0.03 | 0.70 | 0.41 | 0.61 | 0.00 | -0.11 | 0.05 | 2.107 | 0.135 | 8.23 | 12.9 |
| 6.1 | 4.57 | 4.86 | 4.34 | 0.06 | 0.08 | 0.05 | 0.73 | 0.44 | 0.67 | 0.01 | -0.09 | 0.03 | 2.147 | 0.142 | 8.81 | 13.5 |
| 6.2 | 4.71 | 5.02 | 4.43 | 0.05 | 0.07 | 0.08 | 0.81 | 0.60 | 0.74 | 0.03 | 0.02 | 0.00 | 2.178 | 0.165 | 10.34 | 14.0 |
| 6.3 | 4.83 | 5.14 | 4.54 | 0.00 | 0.00 | 0.13 | 0.91 | 0.72 | 0.79 | 0.00 | 0.02 | 0.01 | 2.206 | 0.183 | 11.67 | 14.4 |
| 6.4 | 4.87 | 5.25 | 4.66 | 0.04 | 0.01 | 0.11 | 1.00 | 1.08 | 0.91 | -0.04 | 0.00 | 0.00 | 2.231 | 0.224 | 14.51 | 14.9 |
| 6.5 | 4.95 | 4.88 | 4.72 | 0.07 | 0.01 | 0.23 | 0.98 | 1.28 | 1.11 | 0.00 | 0.03 | -0.06 | 2.217 | 0.253 | 16.66 | 14.8 |
| 6.6 | 5.27 | 4.82 | 4.62 | 0.06 | -0.04 | 0.31 | 1.01 | 1.05 | 1.28 | -0.02 | 0.02 | 0.10 | 2.229 | 0.249 | 16.67 | 15.0 |
| 6.7 | 5.58 | 4.93 | 4.48 | 0.10 | -0.05 | 0.20 | 1.56 | 1.02 | 1.25 | 0.00 | -0.02 | 0.17 | 2.254 | 0.283 | 19.23 | 15.4 |
| 6.8 | 5.02 | 5.04 | 4.51 | 0.08 | -0.02 | 0.19 | 2.07 | 1.03 | 1.16 | 0.05 | -0.05 | 0.13 | 2.227 | 0.319 | 21.97 | 15.3 |
| 6.9 | 4.65 | 5.12 | 4.59 | 0.04 | 0.01 | 0.18 | 1.66 | 1.09 | 1.15 | 0.05 | -0.02 | 0.16 | 2.208 | 0.294 | 20.53 | 14.9 |
| 7.0 | 4.91 | 5.19 | 4.70 | 0.05 | 0.00 | 0.14 | 1.40 | 1.07 | 1.08 | 0.02 | -0.02 | 0.13 | 2.237 | 0.265 | 18.81 | 15.2 |
| 7.1 | 5.16 | 5.45 | 4.95 | 0.06 | 0.00 | 0.16 | 1.50 | 1.09 | 1.16 | 0.04 | 0.01 | 0.10 | 2.294 | 0.272 | 19.59 | 16.0 |
| 7.2 | 5.27 | 5.61 | 5.04 | 0.04 | -0.04 | 0.19 | 1.60 | 1.36 | 1.40 | 0.06 | 0.00 | 0.04 | 2.325 | 0.313 | 22.82 | 16.6 |
| 7.3 | 5.45 | 5.64 | 5.00 | -0.01 | -0.03 | 0.36 | 1.81 | 1.50 | 1.50 | 0.03 | -0.05 | 0.04 | 2.341 | 0.342 | 25.33 | 17.0 |
| 7.4 | 5.35 | 5.74 | 5.11 | 0.06 | 0.01 | 0.43 | 1.98 | 1.58 | 1.50 | -0.07 | -0.09 | 0.23 | 2.351 | 0.359 | 26.92 | 17.2 |
| 7.5 | 5.47 | 5.98 | 5.28 | 0.18 | 0.10 | 0.36 | 2.00 | 1.72 | 1.70 | 0.04 | -0.05 | 0.38 | 2.392 | 0.378 | 28.71 | 17.8 |
| 7.6 | 5.51 | 6.20 | 5.29 | 0.13 | 0.08 | 0.24 | 2.16 | 2.10 | 1.92 | 0.15 | 0.05 | 0.48 | 2.418 | 0.425 | 32.77 | 18.5 |
| 7.7 | 5.65 | 6.21 | 5.37 | 0.03 | 0.05 | 0.04 | 2.24 | 2.64 | 2.05 | 0.23 | 0.09 | 0.49 | 2.443 | 0.473 | 36.91 | 19.1 |
| 7.8 | 5.73 | 5.83 | 5.40 | -0.13 | 0.00 | -0.12 | 2.45 | 2.99 | 2.46 | 0.14 | 0.14 | 0.30 | 2.438 | 0.540 | 42.70 | 19.5 |
| 7.9 | 5.89 | 5.67 | 5.02 | -0.06 | -0.12 | -0.01 | 2.55 | 2.90 | 2.62 | -0.03 | 0.18 | 0.03 | 2.416 | 0.557 | 44.58 | 19.3 |
| 8.0 | 6.22 | 5.85 | 5.06 | 0.10 | -0.25 | 0.28 | 2.91 | 3.14 | 2.40 | -0.02 | 0.07 | 0.07 | 2.457 | 0.573 | 46.48 | 19.9 |
| 8.1 | 6.31 | 5.67 | 5.36 | 0.15 | -0.24 | 0.33 | 3.59 | 3.56 | 2.73 | 0.20 | -0.11 | 0.20 | 2.493 | 0.660 | 54.21 | 21.0 |
| 8.2 | 5.94 | 5.39 | 5.10 | -0.07 | -0.11 | 0.42 | 4.37 | 3.75 | 3.18 | 0.29 | -0.10 | 0.31 | 2.462 | 0.765 | 63.61 | 21.6 |
| 8.3 | 5.11 | 5.07 | 4.73 | -0.25 | -0.24 | 0.41 | 4.64 | 3.94 | 3.36 | 0.21 | -0.07 | 0.53 | 2.381 | 0.835 | 70.25 | 21.4 |
| 8.4 | 4.59 | 4.71 | 4.30 | -0.32 | -0.24 | 0.20 | 4.32 | 3.82 | 3.17 | -0.09 | -0.38 | 0.66 | 2.284 | 0.826 | 70.28 | 20.3 |
| 8.5 | 4.55 | 4.70 | 4.38 | -0.03 | 0.09 | 0.10 | 4.11 | 3.59 | 2.81 | -0.20 | -0.43 | 0.57 | 2.267 | 0.773 | 66.55 | 19.6 |
| 8.6 | 4.49 | 4.79 | 4.64 | 0.07 | 0.22 | 0.13 | 4.10 | 3.69 | 2.85 | -0.06 | -0.25 | 0.62 | 2.290 | 0.775 | 67.52 | 19.9 |
| 8.7 | 4.34 | 4.80 | 4.71 | 0.16 | 0.22 | 0.04 | 4.06 | 3.69 | 3.14 | -0.02 | -0.14 | 0.72 | 2.290 | 0.792 | 69.85 | 20.1 |
| 8.8 | 4.33 | 4.93 | 4.41 | 0.23 | 0.22 | -0.17 | 3.71 | 3.99 | 3.26 | 0.33 | -0.03 | 0.78 | 2.280 | 0.802 | 71.51 | 20.1 |
| 8.9 | 5.00 | 4.56 | 4.41 | -0.30 | 0.10 | -0.35 | 3.61 | 4.26 | 3.01 | 0.51 | 0.03 | 0.55 | 2.298 | 0.790 | 71.22 | 20.2 |
| 9.0 | 5.39 | 4.37 | 4.63 | -0.59 | 0.06 | -0.19 | 4.58 | 4.04 | 3.07 | 0.05 | 0.00 | 0.40 | 2.343 | 0.832 | 75.89 | 21.1 |
| 9.1 | 4.75 | 4.60 | 4.67 | -0.37 | 0.00 | -0.05 | 5.15 | 3.94 | 3.19 | -0.30 | -0.04 | 0.49 | 2.333 | 0.877 | 80.89 | 21.4 |
| 9.2 | 4.41 | 4.89 | 4.91 | -0.13 | 0.02 | -0.10 | 5.37 | 4.37 | 3.27 | -0.31 | -0.14 | 0.71 | 2.362 | 0.918 | 85.57 | 22.4 |
| 9.3 | 3.87 | 4.50 | 4.96 | 0.02 | 0.17 | -0.37 | 5.45 | 4.93 | 3.73 | -0.29 | -0.17 | 0.82 | 2.335 | 1.006 | 94.87 | 23.4 |
| 9.4 | 3.63 | 4.09 | 4.83 | 0.08 | 0.20 | -0.60 | 5.30 | 4.69 | 3.87 | -0.10 | -0.02 | 0.61 | 2.283 | 1.012 | 96.45 | 23.0 |
| 9.5 | 3.55 | 4.45 | 4.94 | -0.11 | 0.13 | -0.57 | 5.35 | 4.86 | 4.18 | -0.15 | -0.04 | 0.53 | 2.320 | 1.034 | 99.59 | 23.6 |
| 9.6 | 3.23 | 4.04 | 4.67 | 0.11 | 0.18 | -0.77 | 5.61 | 5.44 | 4.70 | -0.38 | -0.06 | 0.51 | 2.299 | 1.142 | 111.15 | 24.9 |
| 9.7 | 2.69 | 3.69 | 4.21 | 0.36 | 0.26 | -0.89 | 5.52 | 5.34 | 4.74 | -0.07 | 0.00 | 0.19 | 2.215 | 1.174 | 115.44 | 24.9 |
| 9.8 | 2.43 | 3.60 | 4.23 | 0.17 | 0.18 | -0.77 | 5.22 | 5.68 | 4.72 | 0.10 | 0.14 | -0.07 | 2.197 | 1.186 | 117.75 | 24.7 |
| 9.9 | 2.35 | 2.86 | 4.08 | 0.10 | 0.07 | -0.52 | 4.95 | 5.86 | 5.23 | 0.08 | 0.04 | -0.23 | 2.153 | 1.242 | 124.59 | 25.2 |
| 10.0 | 2.38 | 2.60 | 3.35 | 0.06 | 0.20 | -0.29 | 4.97 | 5.44 | 5.43 | 0.08 | 0.00 | -0.11 | 2.091 | 1.263 | 127.97 | 25.1 |
| 10.1 | 2.08 | 2.47 | 2.89 | 0.07 | 0.25 | -0.24 | 4.84 | 5.68 | 5.01 | 0.09 | 0.11 | 0.04 | 2.027 | 1.276 | 130.67 | 24.9 |
| 10.2 | 2.09 | 1.76 | 2.90 | -0.03 | 0.21 | -0.38 | 4.65 | 5.52 | 4.78 | 0.16 | 0.23 | 0.18 | 1.964 | 1.268 | 131.07 | 24.6 |
| 10.3 | 2.03 | 1.57 | 2.84 | -0.15 | 0.06 | -0.59 | 4.53 | 4.97 | 4.73 | 0.07 | 0.30 | 0.03 | 1.918 | 1.236 | 129.08 | 23.9 |
| 10.4 | 2.03 | 1.58 | 2.71 | -0.09 | -0.07 | -0.44 | 4.35 | 4.69 | 4.67 | -0.07 | 0.20 | -0.25 | 1.890 | 1.209 | 127.48 | 23.2 |
| 10.5 | 2.27 | 1.59 | 2.64 | -0.01 | -0.02 | -0.21 | 4.18 | 4.42 | 4.59 | -0.03 | 0.06 | -0.16 | 1.880 | 1.169 | 124.40 | 22.3 |
| 10.6 | 2.54 | 1.85 | 2.53 | -0.04 | 0.10 | -0.22 | 4.44 | 4.18 | 4.46 | -0.05 | 0.10 | -0.07 | 1.902 | 1.146 | 123.13 | 21.9 |
| 10.7 | 2.40 | 2.14 | 2.61 | 0.05 | 0.06 | -0.22 | 4.75 | 4.37 | 4.27 | -0.09 | 0.21 | -0.01 | 1.929 | 1.157 | 125.43 | 22.2 |
| 10.8 | 2.22 | 2.06 | 2.79 | 0.09 | -0.01 | -0.27 | 4.90 | 4.79 | 4.24 | 0.06 | 0.21 | -0.02 | 1.944 | 1.193 | 130.64 | 23.0 |
| 10.9 | 1.98 | 1.51 | 3.01 | -0.09 | -0.03 | -0.23 | 5.01 | 4.90 | 4.38 | 0.07 | 0.22 | -0.02 | 1.924 | 1.238 | 136.79 | 24.0 |
| 11.0 | 1.68 | 1.20 | 3.05 | -0.10 | -0.12 | -0.26 | 5.00 | 4.53 | 4.74 | -0.09 | 0.25 | 0.02 | 1.888 | 1.260 | 140.52 | 24.4 |
| 11.1 | 1.43 | 1.21 | 2.87 | 0.05 | -0.20 | -0.28 | 4.86 | 4.31 | 5.06 | -0.15 | 0.20 | 0.05 | 1.860 | 1.274 | 143.36 | 24.5 |
| 11.2 | 1.30 | 1.11 | 2.49 | 0.15 | -0.27 | -0.41 | 4.60 | 4.06 | 5.24 | -0.03 | 0.11 | 0.07 | 1.809 | 1.281 | 145.38 | 24.4 |
| 11.3 | 1.40 | 1.35 | 2.20 | 0.10 | -0.27 | -0.53 | 4.44 | 3.79 | 5.10 | 0.07 | 0.00 | -0.07 | 1.787 | 1.243 | 142.32 | 23.4 |
| 11.4 | 1.47 | 1.57 | 2.16 | 0.02 | -0.23 | -0.48 | 4.44 | 3.82 | 5.01 | 0.09 | -0.08 | -0.25 | 1.800 | 1.228 | 141.94 | 23.1 |
| 11.5 | 1.51 | 1.71 | 2.16 | -0.01 | -0.17 | -0.38 | 4.46 | 3.97 | 5.01 | 0.06 | -0.12 | -0.33 | 1.819 | 1.231 | 143.48 | 23.1 |
| 11.6 | 1.55 | 1.66 | 2.19 | -0.04 | -0.15 | -0.31 | 4.65 | 4.14 | 5.19 | 0.05 | -0.20 | -0.33 | 1.843 | 1.264 | 148.58 | 23.8 |
| 11.7 | 1.29 | 1.64 | 1.99 | -0.04 | 0.03 | -0.33 | 4.81 | 4.17 | 5.43 | -0.02 | -0.24 | -0.41 | 1.832 | 1.311 | 155.47 | 24.7 |
| 11.8 | 1.05 | 1.58 | 1.76 | 0.02 | 0.12 | -0.17 | 4.71 | 4.36 | 5.54 | 0.00 | -0.10 | -0.59 | 1.809 | 1.346 | 160.99 | 25.4 |
| 11.9 | 1.01 | 1.39 | 1.44 | -0.01 | 0.07 | 0.12 | 4.55 | 4.42 | 5.70 | 0.03 | -0.03 | -0.54 | 1.779 | 1.374 | 165.67 | 25.8 |
| 12.0 | 1.07 | 1.32 | 1.08 | -0.02 | 0.06 | 0.20 | 4.61 | 4.35 | 5.73 | 0.02 | -0.02 | -0.35 | 1.759 | 1.392 | 169.29 | 26.2 |
| 12.1 | 0.91 | 1.37 | 0.59 | -0.02 | 0.05 | 0.26 | 4.78 | 4.53 | 5.65 | -0.01 | -0.04 | -0.27 | 1.737 | 1.436 | 176.07 | 27.2 |
| 12.2 | 0.63 | 0.95 | 0.29 | 0.04 | 0.10 | 0.30 | 4.71 | 4.76 | 5.26 | 0.02 | 0.00 | -0.05 | 1.669 | 1.471 | 181.93 | 28.2 |
| 12.3 | 0.59 | 0.66 | 0.24 | -0.03 | 0.08 | 0.11 | 4.58 | 4.44 | 4.97 | 0.12 | 0.00 | 0.09 | 1.611 | 1.448 | 180.50 | 27.7 |
| 12.4 | 0.50 | 0.71 | 0.25 | -0.16 | 0.15 | -0.01 | 4.63 | 4.36 | 4.83 | 0.05 | 0.05 | 0.00 | 1.601 | 1.440 | 180.94 | 27.5 |
| 12.5 | 0.31 | 0.60 | 0.18 | -0.15 | 0.09 | 0.02 | 4.59 | 4.40 | 4.81 | -0.09 | 0.17 | -0.06 | 1.578 | 1.458 | 184.74 | 28.1 |
| 12.6 | 0.15 | 0.40 | -0.02 | -0.08 | 0.01 | 0.03 | 4.49 | 4.31 | 4.65 | -0.16 | 0.18 | -0.01 | 1.528 | 1.468 | 187.45 | 28.5 |
| 12.7 | 0.05 | 0.35 | 0.01 | 0.01 | -0.07 | 0.00 | 4.35 | 4.15 | 4.48 | -0.19 | 0.20 | -0.06 | 1.494 | 1.448 | 186.40 | 28.1 |
| 12.8 | 0.02 | 0.34 | -0.06 | 0.11 | -0.18 | 0.05 | 4.24 | 4.08 | 4.44 | -0.16 | 0.11 | -0.08 | 1.475 | 1.442 | 187.07 | 28.1 |
| 13.0 | 0.00 | 0.27 | -0.17 | 0.17 | -0.03 | 0.16 | 4.17 | 4.05 | 4.20 | 0.01 | -0.02 | 0.12 | 1.444 | 1.433 | 188.78 | 28.1 |
| 13.5 | -0.47 | -0.32 | -0.36 | 0.01 | -0.03 | -0.18 | 3.74 | 3.95 | 4.07 | 0.05 | -0.03 | 0.06 | 1.333 | 1.471 | 201.22 | 29.9 |
| 14.0 | -0.75 | -0.46 | -0.66 | -0.03 | -0.01 | -0.11 | 3.32 | 3.13 | 3.43 | 0.00 | -0.09 | -0.13 | 1.168 | 1.410 | 200.11 | 30.2 |
| 14.5 | -0.85 | -0.54 | -0.66 | 0.03 | -0.14 | -0.20 | 2.94 | 3.47 | 3.11 | 0.01 | -0.03 | -0.01 | 1.131 | 1.402 | 205.98 | 30.6 |
| 15.0 | -1.20 | -1.24 | -1.31 | -0.03 | 0.00 | -0.07 | 2.60 | 2.73 | 3.02 | 0.03 | 0.09 | -0.25 | 0.949 | 1.467 | 223.00 | 36.3 |
| 15.5 | -0.95 | -0.93 | -1.36 | -0.06 | -0.10 | 0.06 | 2.10 | 2.21 | 2.22 | -0.03 | -0.09 | -0.08 | 0.822 | 1.325 | 208.16 | 35.2 |
| 16.0 | -0.97 | -1.05 | -1.20 | -0.08 | 0.05 | 0.05 | 1.85 | 1.85 | 1.64 | -0.09 | -0.09 | 0.01 | 0.709 | 1.255 | 203.46 | 37.1 |
| 16.5 | -0.95 | -0.62 | -0.73 | 0.04 | 0.05 | -0.09 | 1.53 | 1.51 | 1.55 | -0.03 | -0.11 | 0.00 | 0.687 | 1.113 | 186.10 | 32.7 |
| 17.0 | -0.60 | -0.61 | -0.67 | -0.01 | 0.10 | 0.01 | 1.34 | 1.38 | 1.36 | -0.03 | 0.00 | -0.10 | 0.659 | 1.032 | 177.86 | 31.0 |
| 17.5 | -0.75 | -0.64 | -0.59 | 0.02 | 0.09 | 0.04 | 1.37 | 1.27 | 1.22 | -0.04 | 0.02 | -0.06 | 0.627 | 1.026 | 181.92 | 32.1 |
| 18.0 | -0.62 | -0.46 | -0.46 | 0.07 | 0.00 | -0.01 | 1.08 | 1.24 | 1.16 | 0.01 | 0.13 | -0.02 | 0.613 | 0.944 | 172.14 | 30.0 |
| 18.5 | -0.51 | -0.53 | -0.57 | 0.10 | -0.06 | 0.02 | 1.04 | 1.15 | 1.03 | 0.00 | 0.02 | -0.01 | 0.577 | 0.931 | 174.66 | 31.2 |
| 19.0 | -0.51 | -0.47 | -0.42 | 0.04 | -0.01 | -0.01 | 0.80 | 0.96 | 1.00 | 0.07 | 0.03 | -0.03 | 0.531 | 0.866 | 166.75 | 31.7 |
| 19.5 | -0.36 | -0.26 | -0.40 | -0.02 | -0.01 | 0.02 | 0.73 | 0.83 | 0.80 | 0.06 | 0.01 | 0.03 | 0.509 | 0.773 | 152.77 | 29.3 |
| 20.0 | -0.30 | -0.28 | -0.26 | -0.02 | -0.03 | -0.04 | 0.75 | 0.79 | 0.71 | 0.04 | 0.01 | -0.01 | 0.511 | 0.735 | 149.00 | 27.6 |
| 20.5 | -0.22 | -0.17 | -0.18 | -0.02 | -0.04 | -0.01 | 0.71 | 0.72 | 0.76 | 0.04 | -0.01 | -0.02 | 0.532 | 0.688 | 143.03 | 24.6 |
| 21.0 | -0.23 | -0.20 | -0.23 | -0.02 | 0.00 | -0.02 | 0.65 | 0.71 | 0.72 | 0.01 | -0.01 | -0.01 | 0.504 | 0.687 | 146.26 | 26.3 |
| 21.5 | -0.21 | -0.21 | -0.22 | -0.02 | -0.01 | -0.04 | 0.51 | 0.57 | 0.56 | -0.01 | 0.00 | -0.03 | 0.433 | 0.631 | 137.57 | 29.5 |
| 22.0 | -0.12 | -0.10 | -0.12 | -0.02 | -0.01 | -0.01 | 0.47 | 0.50 | 0.51 | -0.02 | -0.02 | -0.05 | 0.442 | 0.559 | 124.56 | 26.2 |
| 22.5 | -0.01 | -0.03 | -0.05 | -0.01 | -0.01 | 0.01 | 0.43 | 0.50 | 0.46 | -0.01 | -0.02 | -0.03 | 0.466 | 0.498 | 113.48 | 22.3 |
| 23.0 | -0.05 | 0.00 | -0.07 | 0.00 | 0.01 | 0.04 | 0.43 | 0.55 | 0.47 | -0.01 | 0.01 | -0.02 | 0.472 | 0.513 | 119.58 | 22.4 |
| 23.5 | 0.05 | -0.03 | 0.01 | 0.01 | 0.02 | 0.04 | 0.38 | 0.45 | 0.43 | -0.02 | -0.01 | -0.02 | 0.465 | 0.454 | 108.06 | 20.9 |

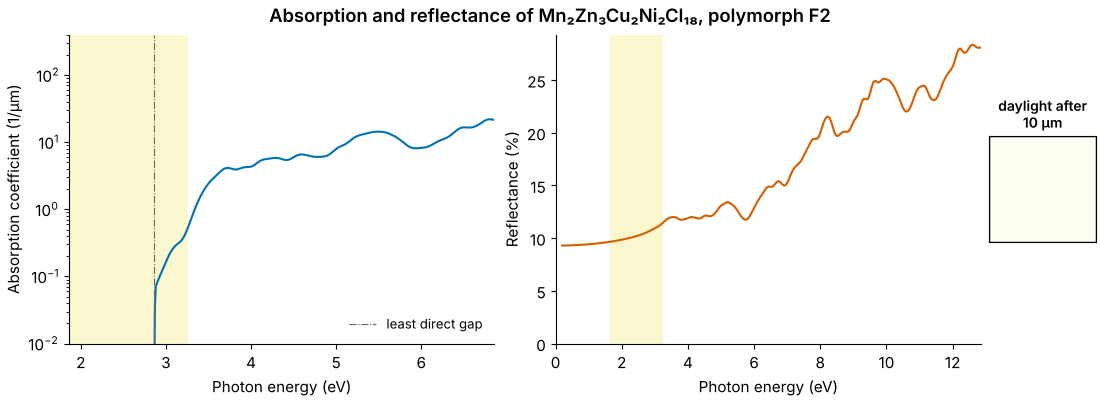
Ordering S1056 (P1). The absorption coefficient of the mean permittivity (left), and the reflectance face on as a mean over polarisations, smoothed by 0.05 eV (middle), moved up by 0.97 eV to HSE06's gap. Yellow marks the visible range. The square is the colour of daylight after 10 µm of the crystal, with no loss to reflection.

Daylight that has passed 10 µm of the crystal has the CIELAB coordinates L* 100, a* -4, b* 7, which is pale yellow-green. With no shift it has L* 42, a* 53, b* 73, which is orange. Daylight and the eye are the CIE's standards, D65 and the observer of 1931.

These are the most prominent peaks of the mean ε₂ between bands below 13 eV, after smoothing by 0.1 eV. The shares are those of the transitions within 0.25 eV of each, by the shells on which they start and end.

| Energy (eV) | ε₂ | Largest shares |
| --- | --- | --- |
| 5.44 | 1.04 | Cl p → Ni d 37%, Cl p → Cu d 14% and Cu d → Cu d 12% |
| 9.92 | 5.28 | Cl p → Cl p 12%, Cl p → Cl s 8% and Cl p → Zn p 8% |
| 12.06 | 4.93 | Cl p → Cl p 16% and Cl p → Zn p 12% |

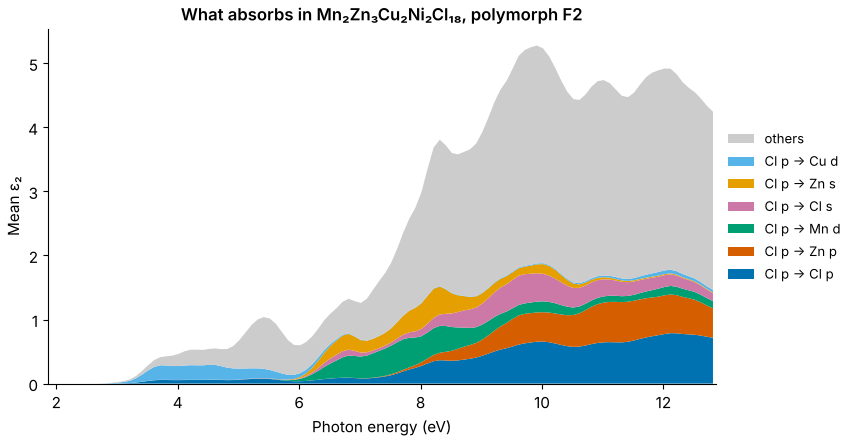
Ordering S1056 (P1). The mean ε₂, moved up by 0.97 eV to HSE06's gap, smoothed by 0.1 eV and split by the shells on which its transitions start and end. The shares are those at the coarser mesh's points, by the states' weights in the atoms' spheres.

#### Energy loss and films

A fast electron loses energy in proportion to −Im(1/ε), which peaks at a plasmon, where ε₁ passes through zero. A peak at which ε₁ stays far from zero comes from transitions between bands, and the main plasmon can lie above the range shown. Local fields, which are left out, move such peaks, and transitions above 30 eV count here only by their static part. The curve is highest near the end of its range, and isn't reliable there, since local fields can damp such a rise strongly and the calculated bands are running out.

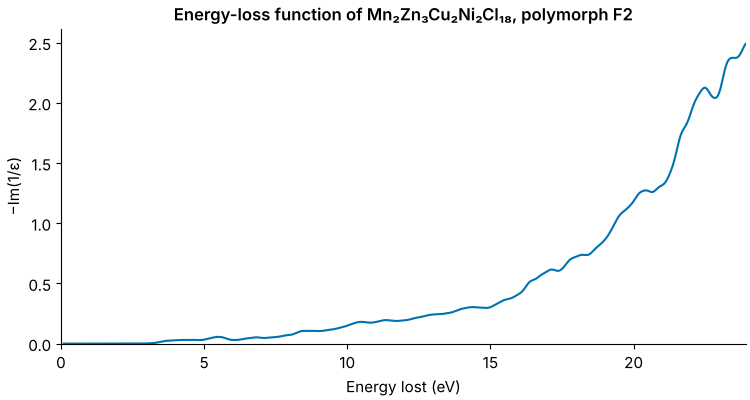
Ordering S1056 (P1). The loss function of the mean permittivity, as fast electrons would see it at small angles, moved up by 0.97 eV to HSE06's gap, smoothed by 0.1 eV.

A free-standing film of thickness d passes the share |(1 − r²) e^(iδ) / (1 − r² e^(2iδ))|² of the light, with r = (√ε − 1)/(√ε + 1) and δ = 2π √ε d/λ. The table gives it in %, for the mean permittivity.

| Wavelength (nm) | 50 nm | 200 nm | 1000 nm |
| --- | --- | --- | --- |
| 193 | 35.6 | 3.4 | 0.0 |
| 248 | 58.2 | 14.8 | 0.0 |
| 355 | 57.9 | 44.8 | 7.2 |
| 405 | 63.6 | 93.9 | 69.4 |
| 486 | 68.3 | 68.4 | 100.0 |
| 589 | 73.7 | 75.4 | 67.2 |
| 656 | 76.8 | 89.4 | 88.5 |
| 1064 | 88.5 | 77.6 | 68.9 |
| 1550 | 94.0 | 68.7 | 69.7 |
| 2500 | 97.6 | 77.0 | 68.8 |

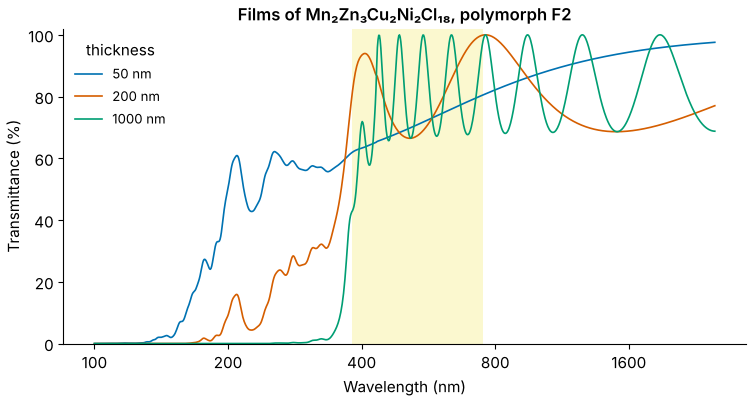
Ordering S1056 (P1). The transmittance of free-standing films of fine grains, with their interference fringes, moved up by 0.97 eV to HSE06's gap. Yellow marks the visible range.

#### Refractive index

Under the gap the principal indices are the roots of the tensor's eigenvalues, and the birefringence is the greatest less the least. The lattice's part, which lowers the index in the infrared, is left out.

| Wavelength (nm) | Least | Middle | Greatest | Mean | Birefringence |
| --- | --- | --- | --- | --- | --- |
| 486 | 1.876 | 1.957 | 2.001 | 1.945 | 0.125 |
| 589 | 1.859 | 1.930 | 1.970 | 1.920 | 0.111 |
| 656 | 1.852 | 1.921 | 1.958 | 1.910 | 0.106 |
| 1064 | 1.836 | 1.898 | 1.933 | 1.889 | 0.097 |
| 1550 | 1.831 | 1.892 | 1.925 | 1.883 | 0.094 |
| 2500 | 1.828 | 1.888 | 1.921 | 1.879 | 0.093 |
| 5000 | 1.827 | 1.886 | 1.919 | 1.878 | 0.092 |

The Abbe number is (n₅₈₉ − 1)/(n₄₈₆ − n₆₅₆) = 0.9195/0.03481 = 26. Infrared phonons and excitons, which are missing, would both lower it.

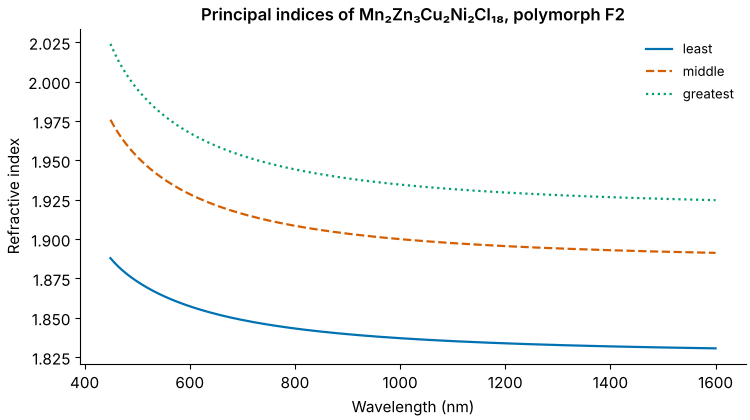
Ordering S1056 (P1). The three principal refractive indices where the crystal doesn't absorb by direct transitions, moved up by 0.97 eV to HSE06's gap. The lattice's part is left out.

Up to 2.15 eV the mean permittivity fits Sellmeier's form n² = 2.4955 + 1.0293 λ²/(λ² − 0.04712), with λ in µm, and misses by 7.1e-05 as a root mean square. From it come the group index, n − λ dn/dλ, and the dispersion of the group velocity, λ³/(2πc²) d²n/dλ². The lattice's part, which turns the dispersion negative in the infrared, is left out.

| Wavelength (nm) | Index | Group index | Dispersion (fs²/mm) |
| --- | --- | --- | --- |
| 589 | 1.920 | 2.018 | 364 |
| 656 | 1.911 | 1.985 | 298 |
| 1064 | 1.889 | 1.914 | 147 |
| 1550 | 1.883 | 1.894 | 94 |
| 2500 | 1.880 | 1.884 | 56 |

#### As a solar absorber

A film of thickness d with a mirror behind it absorbs the share 1 − exp(−2αd) of each energy in the standard spectrum AM1.5G (ASTM G173, 1000 W/m²), which gives its short-circuit current J. Its dark current is taken as the emission of a perfect absorber with its gap of 2.0892 eV, without spin–orbit coupling, at 300 K: J₀ = 2πq (kT)³ (x² + 2x + 2) exp(−x)/(h³c²) = 1.46e-29 mA/cm², with q the electron's charge and x the gap over kT. So a weak edge lowers the current, and isn't allowed to raise the open-circuit voltage, V = kT ln(J/J₀ + 1)/q. The efficiency is the greatest power on the diode's curve, J × V × the fill factor, over the sunlight's. All the sunlight above the gap would give 12.7 mA/cm² and 20.9%, which is Shockley and Queisser's limit. Defects, reflection and transport are left out.

| Thickness (nm) | J (mA/cm²) | Share of the light above the gap (%) | V (V) | Fill factor | Efficiency (%) |
| --- | --- | --- | --- | --- | --- |
| 50 | 0.22 | 2 | 1.678 | 0.921 | 0.3 |
| 100 | 0.40 | 3 | 1.693 | 0.922 | 0.6 |
| 200 | 0.65 | 5 | 1.705 | 0.922 | 1.0 |
| 500 | 1.06 | 8 | 1.718 | 0.923 | 1.7 |
| 1000 | 1.41 | 11 | 1.725 | 0.923 | 2.2 |
| 2000 | 1.79 | 14 | 1.732 | 0.923 | 2.9 |
| 5000 | 2.28 | 18 | 1.738 | 0.923 | 3.7 |

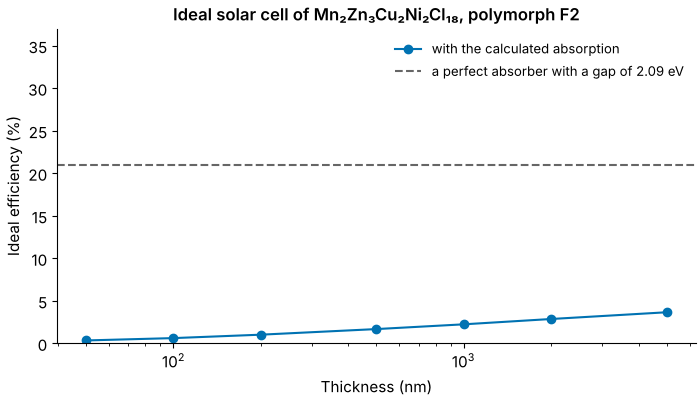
Ordering S1056 (P1). An ideal solar cell's efficiency against the film's thickness, with two passes of the light and a perfect absorber's dark current.

#### Error bars

Each value was found again from the coarser mesh's spectrum, and with the gap raised by its own error bar. Its error bar is the root of the sum of the two changes' squares. That covers the sampling of the Brillouin zone alone, and not along a₃, where both meshes have the same count. The last column has each value with r²SCAN+rVV10+U's own gap. Neither covers excitons, local fields or the lattice's motion.

|  | Finer mesh | Coarser mesh | Gap raised by its error bar | ± | With no shift |
| --- | --- | --- | --- | --- | --- |
| Mean electronic permittivity after the shift | 3.525 | 3.605 | 3.521 | 0.080 | 3.811 |
| Least principal permittivity | 3.336 | 3.373 | 3.334 | 0.037 | 3.578 |
| Greatest principal permittivity | 3.681 | 3.842 | 3.678 | 0.161 | 4.004 |
| Mean index at 589 nm | 1.9195 | 1.9419 | 1.9184 | 0.0224 | – |
| Birefringence at 589 nm without local fields | 0.1110 | 0.1416 | 0.1106 | 0.0306 | – |
| Abbe number | 26.4 | 26.1 | 26.6 | 0.4 | – |
| Energy at which absorption first reaches 1 per µm (eV) | 3.339 | 3.302 | 3.350 | 0.038 | 2.424 |
| Absorption 0.5 eV above the least direct gap (1/µm) | 1.17 | 1.25 | 1.17 | 0.08 | 0.82 |
| Absorption 1 eV above the least direct gap (1/µm) | 4.01 | 4.59 | 4.03 | 0.57 | 2.96 |
| Ideal solar efficiency of a 500 nm film (%) | 1.68 | 1.79 | 1.64 | 0.12 | 6.10 |
| Ideal solar efficiency of a 2 µm film (%) | 2.87 | 3.00 | 2.82 | 0.14 | 8.98 |
| Solar limit of a perfect absorber with the same gap (%) | 20.91 | 20.91 | 20.66 | 0.26 | 33.41 |
| Reflectance at 589 nm (%) | 9.92 | 10.25 | 9.90 | 0.33 | 11.65 |

The error bar of HSE06's gaps is the 0.0123 eV between its two meshes, and covers the mesh alone.

### Means over the orderings

The weights are scaled to add to one: 0.805 and 0.195. The spread is the weighted standard deviation, and the error bar is the weighted mean of the orderings' own.

|  | S469 (P1) | S1056 (P1) | Weighted mean | Spread |
| --- | --- | --- | --- | --- |
| Gap in r²SCAN+rVV10+U (eV) | 1.54 | 1.12 | 1.46 | 0.16 |
| Least direct gap in r²SCAN+rVV10+U (eV) | 1.54 | 1.89 | 1.61 | 0.14 |
| Gap in HSE06 (eV) | 2.51 | 2.09 | 2.43 ± 0.07 | 0.17 |
| Least direct gap after the shift (eV) | 2.51 | 2.86 | 2.58 ± 0.07 | 0.14 |
| Mean electronic permittivity after the shift | 3.53 | 3.52 | 3.53 ± 0.04 | 0.00 |
| Most that the missing bands could add to it, by the sum rule | 0.56 | 0.58 | 0.56 | 0.01 |
| Least principal permittivity | 3.35 | 3.34 | 3.34 ± 0.03 | 0.00 |
| Greatest principal permittivity | 3.70 | 3.68 | 3.70 ± 0.05 | 0.01 |
| Mean permittivity with no shift | 3.83 | 3.81 | 3.82 | 0.01 |
| Mean index at 589 nm | 1.925 | 1.920 | 1.924 ± 0.011 | 0.002 |
| Birefringence at 589 nm without local fields | 0.116 | 0.111 | 0.115 ± 0.008 | 0.002 |
| Energy at which absorption first reaches 1 per µm (eV) | 3.30 | 3.34 | 3.31 ± 0.07 | 0.01 |
| Absorption 0.5 eV above the least direct gap (1/µm) | 0.4 | 1.2 | 0.6 ± 0.1 | 0.3 |
| Absorption 1 eV above the least direct gap (1/µm) | 2.0 | 4.0 | 2.4 ± 0.5 | 0.8 |
| Ideal solar efficiency of a 500 nm film (%) | 6.1 | 1.7 | 5.2 ± 0.6 | 1.7 |
| Ideal solar efficiency of a 2 µm film (%) | 11.1 | 2.9 | 9.5 ± 1.1 | 3.2 |
| Solar limit of a perfect absorber with the same gap (%) | 12.3 | 20.9 | 14.0 ± 1.2 | 3.4 |
| Reflectance at 589 nm (%) | 10.0 | 9.9 | 10.0 ± 0.2 | 0.0 |

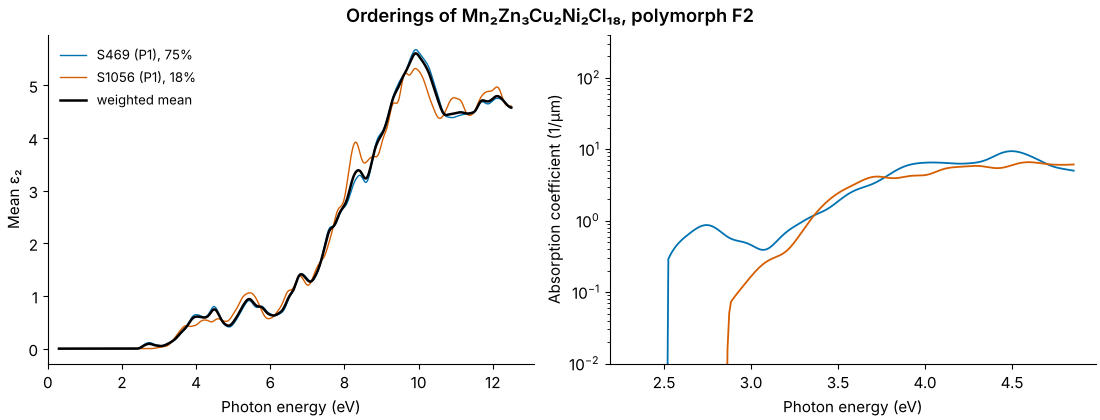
The mean ε₂ of each ordering, with the weight that it stands for at 300 K, and their weighted mean, smoothed by 0.05 eV (left), and each one's absorption near its edge (right). Any shift is each ordering's own.

### Limits

HSE06's own direct gap in ordering S1056 (P1) is as low as 2.82 eV at its few points, so the single shift's 2.86 eV is too high.

The shift rests on HSE06. Another hybrid can give another gap, which the error bars don't cover.

Local fields differ between the axes, so they can change the birefringence by far more than its error bar here. A self-consistent response to a field includes them, and this spectrum doesn't.

Gaussians at a few k-points give the absorption just above the edge as separate bumps, and what they spill under the least direct gap is cut from ε₂ but kept in ε₁. So the onset and any thin film's efficiency are rough.

Transitions within an open shell (d–d or f–f), which are weak but can set a crystal's colour, aren't described by independent electrons. Nor are the multiplets and the pull of a hole left in such a shell, so an edge that starts on one is rough.



Further known sources of error: the limited number of empty bands.

## Carrier masses and polarons

The bands are VASP's, in r²SCAN, with a Hubbard U where the polymorph has one.

### Carrier masses and polarons of Mn2Zn3Cu2Ni2Cl18 (F2)

The values are means over the orderings S469 (75%), S1056 (18%) and F2-1 (0%), by the shares that they stand for at 300 K. The other 6% of the polymorph is left out, and may differ. Each is treated as a perfect crystal, so the scattering by disorder among them is left out.

### Ordering S469

#### The bands

The cell, in Å, is the one relaxed in r²SCAN+rVV10, with 54 atoms. Tensors below are in its Cartesian frame, directions in square brackets are the nearest short multiples of its vectors, within 8°, and k-points are fractions of its reciprocal vectors.

```
    6.2284     0.0012    -0.0021
    2.3261    11.9319    -0.0179
    1.5903     3.5973    15.1928
```

The density was found in r²SCAN+U without spin–orbit coupling, in VASP, with plane waves to 500 eV on a 4×3×2 mesh. rVV10, which serves the forces, is left out. U − J is 1.7 eV on Mn d, as fixed by matching half of HSE06's gap in this compound; 2.3 eV on Ni d, as fixed by matching HSE06's moment in this compound; 3.3 eV on Cu d, as fixed by matching HSE06's moment in this compound. The moments were started opposed, as in the lowest of the calculated orders, and the cell ended with 16.0 μB. That state is kept at every temperature. That parts the two spins' edges by 467 meV for holes and over 1.2 eV for electrons. Once heat disorders the moments both spins would count alike, which can double a band's effective density of states and add up to (k/e) ln 2 to the size of its Seebeck coefficient.

VASP printed these iterations, with the energy, its change and the residuals:

```
       N       E                     dE             d eps       ncg     rms          rms(c)
DAV:   1     0.120675749723E+05    0.12068E+05   -0.20589E+05 24930   0.256E+03
DAV:   2     0.297694051372E+04   -0.90906E+04   -0.84789E+04 25740   0.110E+03
DAV:   3     0.202836846750E+03   -0.27741E+04   -0.25709E+04 32970   0.665E+02
DAV:   4    -0.460619689741E+03   -0.66346E+03   -0.60235E+03 36540   0.410E+02
DAV:   5    -0.591754557637E+03   -0.13113E+03   -0.12582E+03 36675   0.233E+02
DAV:   6    -0.625528429328E+03   -0.33774E+02   -0.33078E+02 36960   0.127E+02    0.611E+01
DAV:   7    -0.490024903352E+03    0.13550E+03   -0.44735E+02 34440   0.221E+02    0.618E+01
DAV:   8    -0.477342986675E+03    0.12682E+02   -0.74356E+01 34500   0.155E+02    0.210E+01
DAV:   9    -0.482977892314E+03   -0.56349E+01   -0.25051E+01 36900   0.483E+01    0.149E+01
DAV:  10    -0.484696416598E+03   -0.17185E+01   -0.12424E+01 36075   0.530E+01    0.776E+00
DAV:  11    -0.485589536654E+03   -0.89312E+00   -0.86212E+00 36750   0.238E+01    0.508E+00
DAV:  12    -0.485994711931E+03   -0.40518E+00   -0.18620E+00 33495   0.184E+01    0.322E+00
DAV:  13    -0.486101137336E+03   -0.10643E+00   -0.51883E-01 35925   0.762E+00    0.166E+00
DAV:  14    -0.486092514736E+03    0.86226E-02   -0.17655E-01 35580   0.424E+00    0.780E-01
DAV:  15    -0.486098297501E+03   -0.57828E-02   -0.69492E-02 36810   0.235E+00    0.456E-01
DAV:  16    -0.486098097405E+03    0.20010E-03   -0.19450E-02 35160   0.191E+00    0.299E-01
DAV:  17    -0.486096592172E+03    0.15052E-02   -0.67662E-03 32535   0.155E+00    0.117E-01
DAV:  18    -0.486096685232E+03   -0.93060E-04   -0.40310E-03 31710   0.839E-01    0.110E-01
DAV:  19    -0.486096540842E+03    0.14439E-03   -0.10157E-03 22350   0.307E-01    0.820E-02
DAV:  20    -0.486096160723E+03    0.38012E-03   -0.28570E-04 16515   0.303E-01    0.327E-02
DAV:  21    -0.486096090686E+03    0.70037E-04   -0.10921E-03 22560   0.454E-01    0.539E-02
DAV:  22    -0.486096221541E+03   -0.13085E-03   -0.11463E-03 23955   0.229E-01    0.466E-02
DAV:  23    -0.486096226542E+03   -0.50008E-05   -0.10733E-04 14955   0.152E-01
   1 F= -.48609623E+03 E0= -.48609623E+03  d E =-.185744E-27  mag=    15.9991
```

Transport needs the bands' slopes within a few kT of each edge, which a uniform mesh smooths over where a valley is narrow. So the levels were found on an 8×4×4 mesh. No band bends sharply enough near an edge to need a finer spacing there. The mesh has 68 distinct k-points. 42 valence and 4 conduction levels come within 1.2 eV of the edges, and BoltzTraP2 fitted each by a Fourier series that reaches 112 Å in real space.

These are the levels in eV that VASP returned at those k-points, beginning with the nearest to either edge. V1 is the highest valence level and C1 the lowest conduction level.

| k | V3 | V2 | V1 | C1 | C2 | C3 |
| --- | --- | --- | --- | --- | --- | --- |
| (0, 0, 0.5) | 2.1038 | 2.1753 | 2.2115 | 3.7449 | 3.7758 | 3.8982 |
| (0, 0, 0) | 2.1009 | 2.1770 | 2.2116 | 3.7450 | 3.7772 | 3.8994 |
| (0, 0, 0.25) | 2.1025 | 2.1762 | 2.2115 | 3.7450 | 3.7765 | 3.8988 |
| (0.125, −0.25, −0.25) | 2.1229 | 2.1885 | 2.2127 | 3.7501 | 3.7688 | 3.8965 |
| (0.125, −0.25, 0) | 2.1237 | 2.1878 | 2.2124 | 3.7502 | 3.7686 | 3.8970 |
| (0.125, −0.25, 0.5) | 2.1238 | 2.1876 | 2.2123 | 3.7503 | 3.7688 | 3.8965 |
| (0.125, 0.25, −0.25) | 2.1155 | 2.1839 | 2.2035 | 3.7461 | 3.7736 | 3.8982 |
| (0.125, −0.25, 0.25) | 2.1247 | 2.1870 | 2.2118 | 3.7504 | 3.7686 | 3.8970 |
| (0.125, 0, −0.25) | 2.1232 | 2.1837 | 2.2053 | 3.7463 | 3.7761 | 3.9003 |
| (0.125, 0.25, 0) | 2.1165 | 2.1853 | 2.2027 | 3.7463 | 3.7742 | 3.8989 |
| (0.125, 0.25, 0.5) | 2.1147 | 2.1820 | 2.2031 | 3.7463 | 3.7727 | 3.8978 |
| (0.25, −0.25, −0.25) | 2.1444 | 2.1632 | 2.2116 | 3.7516 | 3.7677 | 3.8994 |
| (0.125, 0, 0) | 2.1239 | 2.1838 | 2.2058 | 3.7464 | 3.7759 | 3.9008 |
| (0.125, 0, 0.5) | 2.1240 | 2.1831 | 2.2035 | 3.7464 | 3.7752 | 3.9000 |
| (0.125, 0, 0.25) | 2.1248 | 2.1833 | 2.2039 | 3.7466 | 3.7751 | 3.9005 |
| (0.125, 0.25, 0.25) | 2.1153 | 2.1833 | 2.2022 | 3.7466 | 3.7734 | 3.8985 |
| (0.25, −0.25, 0.5) | 2.1453 | 2.1602 | 2.2112 | 3.7516 | 3.7680 | 3.8997 |
| (0.25, 0.25, −0.25) | 2.1445 | 2.1713 | 2.1878 | 3.7473 | 3.7745 | 3.9024 |
| (0, 0.25, 0) | 2.1007 | 2.1940 | 2.2090 | 3.7475 | 3.7715 | 3.8962 |
| (0, 0.25, −0.25) | 2.1030 | 2.1947 | 2.2090 | 3.7475 | 3.7708 | 3.8957 |
| (0.25, 0.25, 0) | 2.1484 | 2.1725 | 2.1871 | 3.7475 | 3.7744 | 3.9028 |
| (0, 0.25, 0.25) | 2.1029 | 2.1936 | 2.2091 | 3.7477 | 3.7714 | 3.8958 |
| (0, 0.25, 0.5) | 2.1047 | 2.1943 | 2.2091 | 3.7477 | 3.7707 | 3.8953 |
| (0.25, 0.25, 0.5) | 2.1426 | 2.1710 | 2.1856 | 3.7477 | 3.7735 | 3.9023 |
| (0.25, 0.25, 0.25) | 2.1468 | 2.1721 | 2.1848 | 3.7479 | 3.7734 | 3.9027 |
| (0.25, −0.25, 0) | 2.1455 | 2.1646 | 2.2098 | 3.7520 | 3.7680 | 3.8999 |
| (0.25, −0.25, 0.25) | 2.1464 | 2.1618 | 2.2094 | 3.7520 | 3.7683 | 3.9002 |
| (0, 0.5, 0.5) | 2.1021 | 2.2067 | 2.2091 | 3.7521 | 3.7638 | 3.8924 |
| (0.25, 0.5, −0.25) | 2.1421 | 2.1675 | 2.1920 | 3.7492 | 3.7694 | 3.8989 |
| (0.25, 0, −0.25) | 2.1477 | 2.1742 | 2.1996 | 3.7493 | 3.7732 | 3.9028 |
| (0.25, 0.5, 0) | 2.1453 | 2.1684 | 2.1897 | 3.7494 | 3.7701 | 3.8995 |
| (0.25, 0.5, 0.5) | 2.1434 | 2.1651 | 2.1922 | 3.7494 | 3.7687 | 3.8989 |
| (0.25, 0.5, 0.25) | 2.1460 | 2.1660 | 2.1899 | 3.7495 | 3.7694 | 3.8995 |
| (0.25, 0, 0.5) | 2.1468 | 2.1724 | 2.1983 | 3.7496 | 3.7731 | 3.9031 |
| (0.25, 0, 0) | 2.1496 | 2.1745 | 2.1998 | 3.7497 | 3.7727 | 3.9032 |
| (0.375, 0.25, −0.25) | 2.1257 | 2.1746 | 2.1818 | 3.7499 | 3.7724 | 3.9046 |
| (0.375, 0.5, 0) | 2.1452 | 2.1697 | 2.1734 | 3.7499 | 3.7714 | 3.9028 |
| (0.25, 0, 0.25) | 2.1488 | 2.1728 | 2.1985 | 3.7500 | 3.7725 | 3.9035 |
| (0.375, 0.5, 0.25) | 2.1443 | 2.1678 | 2.1752 | 3.7500 | 3.7706 | 3.9030 |
| (0, 0.5, 0.25) | 2.1014 | 2.2060 | 2.2079 | 3.7520 | 3.7638 | 3.8927 |
| (0.375, 0.5, −0.25) | 2.1462 | 2.1698 | 2.1752 | 3.7502 | 3.7710 | 3.9027 |
| (0.375, 0.25, 0) | 2.1273 | 2.1740 | 2.1846 | 3.7503 | 3.7721 | 3.9047 |
| (0.375, 0.5, 0.5) | 2.1450 | 2.1685 | 2.1762 | 3.7503 | 3.7703 | 3.9029 |
| (0, 0.5, 0) | 2.1002 | 2.2046 | 2.2076 | 3.7519 | 3.7638 | 3.8929 |
| (0.125, 0.5, −0.25) | 2.1125 | 2.1929 | 2.2060 | 3.7504 | 3.7658 | 3.8945 |
| (0.375, 0.25, 0.5) | 2.1263 | 2.1740 | 2.1813 | 3.7505 | 3.7719 | 3.9050 |
| (0.5, 0.5, 0) | 2.1549 | 2.1606 | 2.1801 | 3.7505 | 3.7712 | 3.9040 |
| (0.125, 0.5, 0) | 2.1150 | 2.1930 | 2.2046 | 3.7506 | 3.7664 | 3.8951 |
| (0.125, 0.5, 0.5) | 2.1138 | 2.1909 | 2.2073 | 3.7507 | 3.7657 | 3.8944 |
| (0.375, 0.25, 0.25) | 2.1271 | 2.1732 | 2.1844 | 3.7508 | 3.7716 | 3.9051 |
| (0.5, 0.5, 0.25) | 2.1530 | 2.1606 | 2.1811 | 3.7508 | 3.7709 | 3.9042 |
| (0.125, 0.5, 0.25) | 2.1158 | 2.1911 | 2.2056 | 3.7509 | 3.7663 | 3.8950 |
| (0.5, 0.5, 0.5) | 2.1511 | 2.1620 | 2.1812 | 3.7512 | 3.7706 | 3.9045 |
| (0.5, 0.25, −0.25) | 2.1125 | 2.1771 | 2.1929 | 3.7518 | 3.7698 | 3.9043 |
| (0.375, −0.25, 0.5) | 2.1172 | 2.1651 | 2.2046 | 3.7521 | 3.7682 | 3.9026 |
| (0.375, −0.25, 0.25) | 2.1205 | 2.1656 | 2.2024 | 3.7522 | 3.7688 | 3.9027 |
| (0.5, 0.25, 0.5) | 2.1110 | 2.1760 | 2.1945 | 3.7522 | 3.7696 | 3.9046 |
| (0.375, −0.25, −0.25) | 2.1187 | 2.1658 | 2.2057 | 3.7526 | 3.7683 | 3.9022 |
| (0.375, 0, 0.5) | 2.1192 | 2.1698 | 2.2011 | 3.7523 | 3.7699 | 3.9047 |
| (0.375, 0, −0.25) | 2.1198 | 2.1706 | 2.2027 | 3.7524 | 3.7696 | 3.9042 |
| (0.5, 0.25, 0) | 2.1099 | 2.1779 | 2.1948 | 3.7525 | 3.7699 | 3.9041 |
| (0.5, 0, 0) | 2.0974 | 2.1777 | 2.2054 | 3.7547 | 3.7684 | 3.9043 |
| (0.375, −0.25, 0) | 2.1212 | 2.1660 | 2.2036 | 3.7527 | 3.7688 | 3.9024 |
| (0.5, 0.25, 0.25) | 2.1083 | 2.1765 | 2.1966 | 3.7528 | 3.7696 | 3.9044 |
| (0.375, 0, 0.25) | 2.1210 | 2.1709 | 2.2015 | 3.7531 | 3.7698 | 3.9049 |
| (0.375, 0, 0) | 2.1214 | 2.1716 | 2.2031 | 3.7532 | 3.7695 | 3.9043 |
| (0.5, 0, 0.5) | 2.0995 | 2.1752 | 2.2035 | 3.7534 | 3.7683 | 3.9049 |
| (0.5, 0, 0.25) | 2.0989 | 2.1764 | 2.2045 | 3.7541 | 3.7683 | 3.9046 |

BoltzTraP2 returned 2.2131 eV for the valence band's top and 3.7449 eV for the conduction band's bottom. Their difference is a gap of 1.532 eV, against 0.671 eV in the run that relaxed the cell, which had rVV10 and other settings, and no Hubbard term. The gap is left as it is, with no hybrid's correction.

A series can swing between its points, so 32 further k-points beside the edges were calculated and kept out of the fit:

| k | V1 calculated | V1 fitted | C1 calculated | C1 fitted |
| --- | --- | --- | --- | --- |
| (0.009, −0.007, 0.011) | 2.2115 | 2.2116 | 3.7450 | 3.7450 |
| (0.006, 0.039, −0.028) | 2.2114 | 2.2115 | 3.7451 | 3.7450 |
| (−0.024, 0.024, 0.071) | 2.2115 | 2.2114 | 3.7451 | 3.7451 |
| (−0.044, 0.102, −0.057) | 2.2109 | 2.2106 | 3.7460 | 3.7460 |
| (0.009, −0.007, 0.261) | 2.2114 | 2.2114 | 3.7450 | 3.7450 |
| (0.006, 0.039, 0.222) | 2.2114 | 2.2113 | 3.7451 | 3.7451 |
| (−0.024, 0.024, 0.321) | 2.2114 | 2.2112 | 3.7451 | 3.7451 |
| (−0.044, 0.102, 0.193) | 2.2112 | 2.2107 | 3.7460 | 3.7460 |
| (0.009, −0.007, −0.489) | 2.2115 | 2.2114 | 3.7449 | 3.7449 |
| (0.006, 0.039, 0.472) | 2.2114 | 2.2113 | 3.7450 | 3.7450 |
| (−0.024, 0.024, −0.429) | 2.2111 | 2.2109 | 3.7451 | 3.7451 |
| (−0.044, 0.102, 0.443) | 2.2107 | 2.2101 | 3.7460 | 3.7460 |
| (0.134, −0.007, −0.239) | 2.2048 | 2.2050 | 3.7465 | 3.7466 |
| (0.131, 0.039, −0.278) | 2.2034 | 2.2038 | 3.7460 | 3.7460 |
| (0.101, 0.024, −0.179) | 2.2074 | 2.2070 | 3.7456 | 3.7456 |
| (0.081, 0.102, −0.307) | 2.2075 | 2.2076 | 3.7451 | 3.7451 |
| (0.134, 0.243, 0.011) | 2.2019 | 2.2018 | 3.7463 | 3.7462 |
| (0.131, 0.289, −0.028) | 2.2022 | 2.2019 | 3.7467 | 3.7468 |
| (0.101, 0.274, 0.071) | 2.2040 | 2.2044 | 3.7468 | 3.7468 |
| (0.081, 0.352, −0.057) | 2.2045 | 2.2053 | 3.7482 | 3.7485 |
| (0.134, −0.257, 0.011) | 2.2124 | 2.2124 | 3.7505 | 3.7505 |
| (0.131, −0.211, −0.028) | 2.2122 | 2.2122 | 3.7497 | 3.7497 |
| (0.101, −0.226, 0.071) | 2.2116 | 2.2117 | 3.7493 | 3.7494 |
| (0.081, −0.148, −0.057) | 2.2110 | 2.2108 | 3.7474 | 3.7474 |
| (0.134, −0.257, −0.489) | 2.2127 | 2.2126 | 3.7505 | 3.7505 |
| (0.131, −0.211, 0.472) | 2.2115 | 2.2114 | 3.7498 | 3.7498 |
| (0.101, −0.226, −0.429) | 2.2113 | 2.2116 | 3.7493 | 3.7494 |
| (0.081, −0.148, 0.443) | 2.2096 | 2.2094 | 3.7475 | 3.7475 |
| (0.134, −0.257, −0.239) | 2.2129 | 2.2129 | 3.7504 | 3.7503 |
| (0.131, −0.211, −0.278) | 2.2123 | 2.2121 | 3.7496 | 3.7496 |
| (0.101, −0.226, −0.179) | 2.2120 | 2.2120 | 3.7492 | 3.7493 |
| (0.081, −0.148, −0.307) | 2.2106 | 2.2103 | 3.7474 | 3.7475 |

Over all the bands, weighted by how near each level is to its edge, the root mean square miss is 0.8 meV. The series doesn't overshoot the calculated edges.

#### Valleys and band edges

A valley is a minimum of a band's distance from the gap. Minima with a barrier of under 15 meV between them count as one valley, which is placed at a point of symmetry if it holds one, and its depth is that of its lowest point. These lie within 0.3 eV of their edge. Copies are those that symmetry makes, less any that are joined in that way, and more copies or bands hold more carriers at the same energy. Each band here holds one electron to a cell, since the two spins are counted apart.

| Carriers | k | Depth (eV) | Copies | Bands |
| --- | --- | --- | --- | --- |
| holes | (0, 0, 0) | 0.000 | 1 | 1 |
| holes | (0, 0.5, 0.5) | 0.006 | 1 | 1 |
| holes | (0.5, 0.5, 0) | 0.058 | 1 | 1 |
| holes | (0.317, 0.5, 0.083) | 0.081 | 2 | 1 |
| holes | (0.5, 0, 0) | 0.137 | 1 | 1 |
| holes | (0, 0, 0) | 0.153 | 1 | 1 |
| holes | (0, 0, 0.5) | 0.175 | 1 | 1 |
| holes | (0.5, 0, 0) | 0.177 | 1 | 1 |
| holes | (0.5, 0.5, 0) | 0.232 | 1 | 1 |
| electrons | (0, 0, 0.5) | 0.000 | 1 | 1 |
| electrons | (0, 0.5, 0.5) | 0.019 | 1 | 1 |
| electrons | (0, 0.5, 0.5) | 0.148 | 1 | 1 |
| electrons | (0.5, 0.5, 0.5) | 0.203 | 1 | 1 |

The highest valence band is 0.04 eV wide among the calculated points, and the lowest conduction band 0.01 eV.

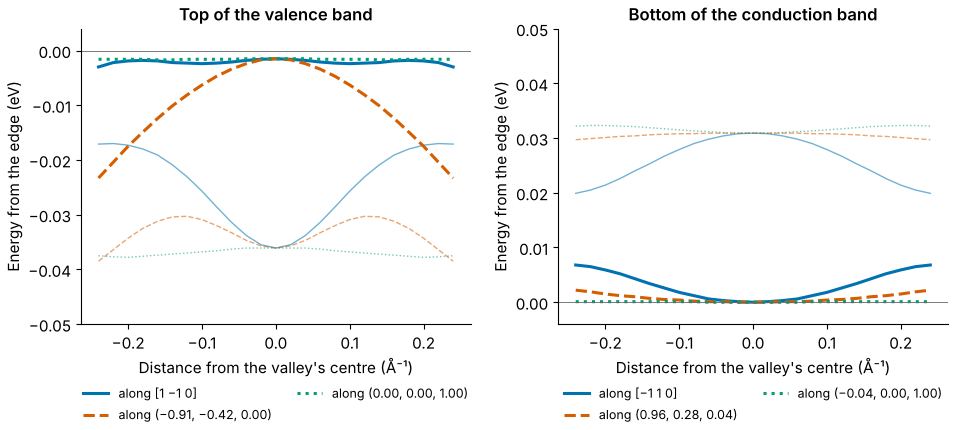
The interpolated bands of ordering S469 of Mn2Zn3Cu2Ni2Cl18 (F2) near each edge, in r²SCAN+U, along the three principal axes of that side's conductivity. Thick lines are the band at the edge, and thin ones any of the next three that come into view. The two panels have their own scales.

The band at the holes' edge, in eV from that edge, through k = (0, 0, 0):

| Distance (Å⁻¹) | Along [1 −1 0] | Along (−0.91, −0.42, 0.00) | Along (0.00, 0.00, 1.00) |
| --- | --- | --- | --- |
| −0.24 | −0.0030 | −0.0233 | −0.0016 |
| −0.22 | −0.0022 | −0.0204 | −0.0016 |
| −0.20 | −0.0019 | −0.0175 | −0.0016 |
| −0.18 | −0.0018 | −0.0149 | −0.0016 |
| −0.16 | −0.0019 | −0.0124 | −0.0017 |
| −0.14 | −0.0022 | −0.0101 | −0.0017 |
| −0.12 | −0.0023 | −0.0081 | −0.0016 |
| −0.10 | −0.0024 | −0.0063 | −0.0016 |
| −0.08 | −0.0023 | −0.0047 | −0.0016 |
| −0.06 | −0.0021 | −0.0034 | −0.0016 |
| −0.04 | −0.0018 | −0.0024 | −0.0015 |
| −0.02 | −0.0016 | −0.0017 | −0.0015 |
| 0.00 | −0.0015 | −0.0015 | −0.0015 |
| 0.02 | −0.0016 | −0.0017 | −0.0015 |
| 0.04 | −0.0018 | −0.0024 | −0.0015 |
| 0.06 | −0.0021 | −0.0034 | −0.0016 |
| 0.08 | −0.0023 | −0.0047 | −0.0016 |
| 0.10 | −0.0024 | −0.0063 | −0.0016 |
| 0.12 | −0.0023 | −0.0081 | −0.0016 |
| 0.14 | −0.0022 | −0.0101 | −0.0017 |
| 0.16 | −0.0019 | −0.0124 | −0.0017 |
| 0.18 | −0.0018 | −0.0149 | −0.0016 |
| 0.20 | −0.0019 | −0.0175 | −0.0016 |
| 0.22 | −0.0022 | −0.0204 | −0.0016 |
| 0.24 | −0.0030 | −0.0233 | −0.0016 |

Its rise is its mean move away from the gap at ±0.04 Å⁻¹, and a parabola has m/mₑ = 3.81 eV Å² × k² over that rise. These masses are the fitted series' at this one point, and the next section's average over all the warm carriers. A rise that is smaller than the fit's miss of 0.8 meV gives only a rough one.

| Along | Rise (meV) | Mass (mₑ) |
| --- | --- | --- |
| [1 −1 0] | 0.30 | 20 |
| (−0.91, −0.42, 0.00) | 0.90 | 6.8 |
| (0.00, 0.00, 1.00) | 0.00 | flat |

The band at the electrons' edge, in eV from that edge, through k = (0, 0, 0.5):

| Distance (Å⁻¹) | Along [−1 1 0] | Along (0.96, 0.28, 0.04) | Along (−0.04, 0.00, 1.00) |
| --- | --- | --- | --- |
| −0.24 | 0.0068 | 0.0022 | 0.0001 |
| −0.22 | 0.0065 | 0.0019 | 0.0001 |
| −0.20 | 0.0059 | 0.0015 | 0.0001 |
| −0.18 | 0.0052 | 0.0012 | 0.0001 |
| −0.16 | 0.0043 | 0.0010 | 0.0001 |
| −0.14 | 0.0034 | 0.0007 | 0.0001 |
| −0.12 | 0.0026 | 0.0005 | 0.0001 |
| −0.10 | 0.0018 | 0.0004 | 0.0001 |
| −0.08 | 0.0012 | 0.0002 | 0.0001 |
| −0.06 | 0.0006 | 0.0001 | 0.0000 |
| −0.04 | 0.0003 | 0.0001 | 0.0000 |
| −0.02 | 0.0001 | 0.0000 | 0.0000 |
| 0.00 | 0.0000 | 0.0000 | 0.0000 |
| 0.02 | 0.0001 | 0.0000 | 0.0000 |
| 0.04 | 0.0003 | 0.0001 | 0.0000 |
| 0.06 | 0.0006 | 0.0001 | 0.0000 |
| 0.08 | 0.0012 | 0.0002 | 0.0001 |
| 0.10 | 0.0018 | 0.0004 | 0.0001 |
| 0.12 | 0.0026 | 0.0005 | 0.0001 |
| 0.14 | 0.0034 | 0.0007 | 0.0001 |
| 0.16 | 0.0043 | 0.0010 | 0.0001 |
| 0.18 | 0.0052 | 0.0012 | 0.0001 |
| 0.20 | 0.0059 | 0.0015 | 0.0001 |
| 0.22 | 0.0065 | 0.0019 | 0.0001 |
| 0.24 | 0.0068 | 0.0022 | 0.0001 |

Its rises and masses are found in the same way. A rise that is smaller than the fit's miss gives only a rough mass.

| Along | Rise (meV) | Mass (mₑ) |
| --- | --- | --- |
| [−1 1 0] | 0.30 | 20 |
| (0.96, 0.28, 0.04) | 0.10 | flat |
| (−0.04, 0.00, 1.00) | 0.00 | flat |

#### Effective masses

The mass that counts for conduction averages over every valley and band that the carriers occupy. With one time τ between collisions, σ = ne²τ/m, so the calculated σ/τ and n give the tensor 1/m without any knowledge of τ.

For holes at 300 K, BoltzTraP2 returned these densities and conductivities, with σ/τ in 10¹⁶ S/(m s):

| Fermi level into the band (eV) | Holes per cm³ | xx | xy | xz | yy | yz | zz |
| --- | --- | --- | --- | --- | --- | --- | --- |
| −0.290 | 1.13×10¹⁶ | 0.0011 | −0.0001 | 0.0000 | 0.0013 | 0.0000 | 0.0000 |
| −0.270 | 2.45×10¹⁶ | 0.0024 | −0.0003 | 0.0000 | 0.0029 | 0.0000 | 0.0001 |
| −0.250 | 5.32×10¹⁶ | 0.0051 | −0.0006 | 0.0000 | 0.0062 | 0.0000 | 0.0001 |
| −0.230 | 1.15×10¹⁷ | 0.0111 | −0.0013 | 0.0000 | 0.0134 | 0.0000 | 0.0003 |
| −0.210 | 2.50×10¹⁷ | 0.0241 | −0.0029 | −0.0001 | 0.0290 | 0.0000 | 0.0006 |
| −0.190 | 5.41×10¹⁷ | 0.0522 | −0.0063 | −0.0002 | 0.0629 | 0.0000 | 0.0013 |
| −0.170 | 1.17×10¹⁸ | 0.1132 | −0.0137 | −0.0004 | 0.1364 | −0.0001 | 0.0028 |
| −0.150 | 2.54×10¹⁸ | 0.2450 | −0.0296 | −0.0009 | 0.2951 | −0.0002 | 0.0060 |
| −0.130 | 5.50×10¹⁸ | 0.5298 | −0.0639 | −0.0020 | 0.6376 | −0.0005 | 0.0129 |
| −0.110 | 1.19×10¹⁹ | 1.1424 | −0.1372 | −0.0044 | 1.3725 | −0.0010 | 0.0278 |
| −0.090 | 2.55×10¹⁹ | 2.4485 | −0.2921 | −0.0093 | 2.9308 | −0.0021 | 0.0593 |
| −0.070 | 5.42×10¹⁹ | 5.1815 | −0.6086 | −0.0196 | 6.1536 | −0.0043 | 0.1246 |

Between those rows, the 1.0×10¹⁷ holes per cm³ of a net doping of 10¹⁷ have this σ/τ, in the same unit:

```
    0.009646    -0.001166    -0.000037
   -0.001166     0.011627    -0.000009
   -0.000037    -0.000009     0.000235
```

Dividing by ne²/mₑ = 0.2818, also in that unit, gives 1/m in 1/mₑ:

```
    0.03423    -0.00414    -0.00013
   -0.00414     0.04126    -0.00003
   -0.00013    -0.00003     0.00083
```

Its principal masses are 23 along [−1 1 0], over 30 along (0.91, 0.42, 0.00) and over 30 along (0.00, 0.00, 1.00). The conductivity mass of grains side by side is their harmonic mean, 39.3 mₑ, which says only that the band is flat and its carriers are localised. The Fermi level lies 0.234 eV from the edge, inside the gap, where one parabolic band of free electrons would hold 2.98×10¹⁵ per cm³. The density-of-states mass is therefore (1.00×10¹⁷/2.98×10¹⁵)^(2/3) = 10.4 mₑ.

With four different tenths of the k-points left out of the fit, though never the two at the edges, the conductivity mass is 39.41, 39.95, 39.58 and 38.94. Its largest change, 0.64 mₑ, is taken as the error from the sampling.

For electrons at 300 K, BoltzTraP2 returned these densities and conductivities, with σ/τ in 10¹⁶ S/(m s):

| Fermi level into the band (eV) | Electrons per cm³ | xx | xy | xz | yy | yz | zz |
| --- | --- | --- | --- | --- | --- | --- | --- |
| −0.292 | 1.33×10¹⁶ | 0.0000 | 0.0000 | 0.0000 | 0.0001 | 0.0000 | 0.0000 |
| −0.272 | 2.89×10¹⁶ | 0.0001 | −0.0001 | 0.0000 | 0.0003 | 0.0000 | 0.0000 |
| −0.252 | 6.26×10¹⁶ | 0.0001 | −0.0001 | 0.0000 | 0.0006 | 0.0000 | 0.0000 |
| −0.232 | 1.36×10¹⁷ | 0.0003 | −0.0003 | 0.0000 | 0.0013 | 0.0000 | 0.0000 |
| −0.212 | 2.94×10¹⁷ | 0.0006 | −0.0007 | 0.0000 | 0.0028 | 0.0000 | 0.0001 |
| −0.192 | 6.38×10¹⁷ | 0.0014 | −0.0014 | 0.0000 | 0.0060 | 0.0000 | 0.0001 |
| −0.172 | 1.38×10¹⁸ | 0.0030 | −0.0031 | 0.0001 | 0.0129 | −0.0001 | 0.0003 |
| −0.152 | 2.99×10¹⁸ | 0.0065 | −0.0067 | 0.0002 | 0.0280 | −0.0002 | 0.0007 |
| −0.132 | 6.47×10¹⁸ | 0.0140 | −0.0146 | 0.0005 | 0.0604 | −0.0005 | 0.0014 |
| −0.112 | 1.40×10¹⁹ | 0.0301 | −0.0313 | 0.0010 | 0.1297 | −0.0010 | 0.0031 |
| −0.092 | 2.99×10¹⁹ | 0.0639 | −0.0664 | 0.0022 | 0.2763 | −0.0021 | 0.0066 |
| −0.072 | 6.35×10¹⁹ | 0.1323 | −0.1380 | 0.0045 | 0.5766 | −0.0045 | 0.0138 |

Between those rows, the 1.0×10¹⁷ electrons per cm³ of a net doping of 10¹⁷ have this σ/τ, in the same unit:

```
    0.000218    -0.000226     0.000007
   -0.000226     0.000936    -0.000007
    0.000007    -0.000007     0.000022
```

Dividing by ne²/mₑ = 0.2818, also in that unit, gives 1/m in 1/mₑ:

```
    0.00077    -0.00080     0.00003
   -0.00080     0.00332    -0.00003
    0.00003    -0.00003     0.00008
```

Its principal masses are over 30 along [−1 1 0], over 30 along (0.96, 0.28, 0.04) and over 30 along (−0.04, 0.00, 1.00). The conductivity mass of grains side by side is their harmonic mean, 719 mₑ, which says only that the band is flat and its carriers are localised. The Fermi level lies 0.240 eV from the edge, inside the gap, where one parabolic band of free electrons would hold 2.36×10¹⁵ per cm³. The density-of-states mass is therefore (1.00×10¹⁷/2.36×10¹⁵)^(2/3) = 12.2 mₑ.

With four different tenths of the k-points left out of the fit, though never the two at the edges, the conductivity mass is 721.8, 721.9, 722.8 and 749.9. Its largest change, 31 mₑ, is taken as the error from the sampling. BoltzTraP2's four fits and sums, for both carriers, took 18 s on 4 CPUs (AMD EPYC).

Hotter carriers reach further from the edge, where a band is no longer a parabola and other valleys begin:

| Carriers | T (K) | Lightest | Middle | Heaviest | Conductivity mass | Density-of-states mass |
| --- | --- | --- | --- | --- | --- | --- |
| holes | 300 | 23.2 | over 30 | over 30 | over 30 | 10.4 |
| holes | 600 | over 30 | over 30 | over 30 | over 30 | 7.49 |
| holes | 900 | over 30 | over 30 | over 30 | over 30 | 6.18 |
| electrons | 300 | over 30 | over 30 | over 30 | over 30 | 12.2 |
| electrons | 600 | over 30 | over 30 | over 30 | over 30 | 7.31 |
| electrons | 900 | over 30 | over 30 | over 30 | over 30 | 5.42 |

#### The undoped crystal

A band holds carriers as N = 2(m kT/2πħ²)^(3/2) levels at its edge would, with m the density-of-states mass above. Heat then excites nᵢ = √(N_c N_v) exp(−E_g/2kT) of each kind. The gap is 1.532 eV, as these bands have it, and is kept at its value for atoms at rest.

| T (K) | N_c (per cm³) | N_v (per cm³) | E_g/2kT | nᵢ (per cm³) | Fermi level above the valence top (eV) |
| --- | --- | --- | --- | --- | --- |
| 300 | 1.06×10²¹ | 8.42×10²⁰ | 29.63 | 1.29×10⁸ | 0.763 |
| 600 | 1.40×10²¹ | 1.45×10²¹ | 14.81 | 5.27×10¹⁴ | 0.767 |
| 900 | 1.65×10²¹ | 2.00×10²¹ | 9.88 | 9.34×10¹⁶ | 0.773 |

### Ordering S1056

#### The bands

The cell, in Å, is the one relaxed in r²SCAN+rVV10, with 54 atoms. Tensors below are in its Cartesian frame, directions in square brackets are the nearest short multiples of its vectors, within 8°, and k-points are fractions of its reciprocal vectors.

```
   10.4721     0.0044    -0.0033
   -3.4585    10.2634    -0.0126
   -3.5218    -5.0661    10.5273
```

The density was found in r²SCAN+U without spin–orbit coupling, in VASP, with plane waves to 500 eV on a 3×3×3 mesh. rVV10, which serves the forces, is left out. U − J is 1.7 eV on Mn d, as fixed by matching half of HSE06's gap in this compound; 2.3 eV on Ni d, as fixed by matching HSE06's moment in this compound; 3.3 eV on Cu d, as fixed by matching HSE06's moment in this compound. The moments were started parallel, which needn't be the lowest order, and the cell ended with 32.0 μB. That state is kept at every temperature. That parts the two spins' edges by 754 meV for holes and over 1.2 eV for electrons. Once heat disorders the moments both spins would count alike, which can double a band's effective density of states and add up to (k/e) ln 2 to the size of its Seebeck coefficient.

VASP printed these iterations, with the energy, its change and the residuals:

```
       N       E                     dE             d eps       ncg     rms          rms(c)
DAV:   1     0.117784376767E+05    0.11778E+05   -0.20278E+05 26205   0.245E+03
DAV:   2     0.281863584635E+04   -0.89598E+04   -0.82896E+04 27045   0.103E+03
DAV:   3     0.148019169542E+03   -0.26706E+04   -0.24416E+04 34125   0.611E+02
DAV:   4    -0.484883556656E+03   -0.63290E+03   -0.57069E+03 38565   0.381E+02
DAV:   5    -0.601087669927E+03   -0.11620E+03   -0.11039E+03 38130   0.212E+02
DAV:   6    -0.630637733789E+03   -0.29550E+02   -0.28955E+02 38640   0.113E+02    0.614E+01
DAV:   7    -0.492400978545E+03    0.13824E+03   -0.40814E+02 36135   0.212E+02    0.693E+01
DAV:   8    -0.476588648256E+03    0.15812E+02   -0.60304E+01 36060   0.154E+02    0.217E+01
DAV:   9    -0.482716794130E+03   -0.61281E+01   -0.22740E+01 38220   0.484E+01    0.154E+01
DAV:  10    -0.484640653419E+03   -0.19239E+01   -0.10582E+01 38175   0.530E+01    0.795E+00
DAV:  11    -0.485495314078E+03   -0.85466E+00   -0.76781E+00 37995   0.213E+01    0.533E+00
DAV:  12    -0.485865151500E+03   -0.36984E+00   -0.15765E+00 35175   0.177E+01    0.330E+00
DAV:  13    -0.485985333166E+03   -0.12018E+00   -0.43716E-01 37590   0.680E+00    0.165E+00
DAV:  14    -0.485983661225E+03    0.16719E-02   -0.15756E-01 37110   0.371E+00    0.736E-01
DAV:  15    -0.485988507626E+03   -0.48464E-02   -0.49516E-02 38610   0.176E+00    0.460E-01
DAV:  16    -0.485987850566E+03    0.65706E-03   -0.12155E-02 36120   0.160E+00    0.290E-01
DAV:  17    -0.485986985227E+03    0.86534E-03   -0.46757E-03 32595   0.104E+00    0.111E-01
DAV:  18    -0.485987199466E+03   -0.21424E-03   -0.28040E-03 32520   0.468E-01    0.909E-02
DAV:  19    -0.485987132178E+03    0.67288E-04   -0.39495E-04 19140   0.225E-01    0.701E-02
DAV:  20    -0.485986970434E+03    0.16174E-03   -0.12807E-04 17220   0.265E-01    0.230E-02
DAV:  21    -0.485987035228E+03   -0.64793E-04   -0.21970E-04 17445   0.162E-01    0.202E-02
DAV:  22    -0.485987082684E+03   -0.47456E-04   -0.11933E-04 16965   0.192E-01    0.117E-02
DAV:  23    -0.485987101671E+03   -0.18987E-04   -0.90878E-05 16575   0.118E-01    0.115E-02
DAV:  24    -0.485987124439E+03   -0.22768E-04   -0.11359E-04 16215   0.126E-01    0.106E-02
DAV:  25    -0.485987117869E+03    0.65703E-05   -0.65148E-05 15960   0.123E-01
   1 F= -.48598712E+03 E0= -.48598712E+03  d E =-.627808E-24  mag=    32.0002
```

Transport needs the bands' slopes within a few kT of each edge, which a uniform mesh smooths over where a valley is narrow. So the levels were found on a 6×6×4 mesh. No band bends sharply enough near an edge to need a finer spacing there. The mesh has 76 distinct k-points. 27 valence and 4 conduction levels come within 1.2 eV of the edges, and BoltzTraP2 fitted each by a Fourier series that reaches 102 Å in real space.

These are the levels in eV that VASP returned at those k-points, beginning with the nearest to either edge. V1 is the highest valence level and C1 the lowest conduction level.

| k | V3 | V2 | V1 | C1 | C2 | C3 |
| --- | --- | --- | --- | --- | --- | --- |
| (0, 0, 0) | 2.1108 | 2.3845 | 2.4440 | 3.6010 | 3.6132 | 3.7144 |
| (0.5, 0.167, 0.5) | 2.1448 | 2.2843 | 2.3087 | 3.5575 | 3.5689 | 3.6905 |
| (0.5, 0, 0.5) | 2.1358 | 2.2851 | 2.3101 | 3.5577 | 3.5687 | 3.6910 |
| (0, 0.167, 0) | 2.1135 | 2.3862 | 2.4435 | 3.6014 | 3.6160 | 3.7143 |
| (0.5, 0.333, 0.5) | 2.1472 | 2.2800 | 2.3052 | 3.5580 | 3.5685 | 3.6887 |
| (0.5, 0.5, 0.5) | 2.1415 | 2.2764 | 2.3030 | 3.5588 | 3.5678 | 3.6872 |
| (0, 0.333, 0) | 2.1282 | 2.3899 | 2.4425 | 3.6030 | 3.6205 | 3.7151 |
| (0, 0.333, −0.25) | 2.1147 | 2.3844 | 2.4425 | 3.5993 | 3.6151 | 3.7148 |
| (0, 0.5, 0) | 2.1405 | 2.3920 | 2.4419 | 3.6042 | 3.6223 | 3.7165 |
| (0, 0.5, 0.25) | 2.1290 | 2.3874 | 2.4418 | 3.6005 | 3.6174 | 3.7155 |
| (0, 0.167, −0.25) | 2.1101 | 2.3833 | 2.4414 | 3.6016 | 3.6133 | 3.7144 |
| (0, 0.5, 0.5) | 2.1141 | 2.3826 | 2.4404 | 3.5992 | 3.6146 | 3.7148 |
| (0, 0.333, 0.25) | 2.1331 | 2.3894 | 2.4398 | 3.6037 | 3.6182 | 3.7175 |
| (0, 0, 0.25) | 2.1109 | 2.3852 | 2.4393 | 3.6047 | 3.6144 | 3.7151 |
| (0.5, 0.333, 0.25) | 2.1530 | 2.2888 | 2.3105 | 3.5621 | 3.5725 | 3.6869 |
| (0, 0.333, 0.5) | 2.1183 | 2.3836 | 2.4392 | 3.6010 | 3.6142 | 3.7153 |
| (0.5, 0.167, 0.25) | 2.1395 | 2.2898 | 2.3131 | 3.5628 | 3.5710 | 3.6873 |
| (0, 0.167, 0.25) | 2.1181 | 2.3882 | 2.4385 | 3.6055 | 3.6171 | 3.7181 |
| (0.5, 0, 0.25) | 2.1413 | 2.2890 | 2.3125 | 3.5636 | 3.5712 | 3.6866 |
| (0.5, 0.5, 0.25) | 2.1530 | 2.2833 | 2.3063 | 3.5636 | 3.5729 | 3.6858 |
| (0.5, 0.167, −0.25) | 2.1479 | 2.2850 | 2.3092 | 3.5645 | 3.5721 | 3.6849 |
| (0, 0.167, 0.5) | 2.1192 | 2.3855 | 2.4368 | 3.6046 | 3.6132 | 3.7176 |
| (0.5, 0.333, −0.25) | 2.1464 | 2.2805 | 2.3056 | 3.5655 | 3.5722 | 3.6844 |
| (0.333, 0.333, 0.5) | 2.1370 | 2.2978 | 2.3362 | 3.5656 | 3.5815 | 3.6958 |
| (0.5, 0.5, 0) | 2.1628 | 2.2957 | 2.3143 | 3.5657 | 3.5762 | 3.6831 |
| (0, 0, 0.5) | 2.1123 | 2.3865 | 2.4355 | 3.6064 | 3.6128 | 3.7209 |
| (0.333, 0.167, 0.5) | 2.1342 | 2.3059 | 2.3325 | 3.5670 | 3.5805 | 3.6970 |
| (0.333, 0.5, 0.5) | 2.1372 | 2.2899 | 2.3375 | 3.5670 | 3.5809 | 3.6944 |
| (0.5, 0.333, 0) | 2.1528 | 2.2918 | 2.3131 | 3.5681 | 3.5755 | 3.6827 |
| (0.333, 0.167, −0.25) | 2.1323 | 2.3050 | 2.3395 | 3.5691 | 3.5819 | 3.6935 |
| (0.333, 0, 0.5) | 2.1340 | 2.3036 | 2.3341 | 3.5697 | 3.5791 | 3.6977 |
| (0.333, −0.333, 0.5) | 2.1453 | 2.2902 | 2.3386 | 3.5698 | 3.5789 | 3.6949 |
| (0.333, 0, −0.25) | 2.1254 | 2.3091 | 2.3387 | 3.5705 | 3.5792 | 3.6950 |
| (0.333, 0.333, −0.25) | 2.1371 | 2.2986 | 2.3385 | 3.5709 | 3.5834 | 3.6921 |
| (0.333, −0.167, 0.5) | 2.1453 | 2.2964 | 2.3382 | 3.5710 | 3.5782 | 3.6975 |
| (0.333, 0.5, 0.25) | 2.1494 | 2.2985 | 2.3386 | 3.5716 | 3.5849 | 3.6919 |
| (0.333, 0.333, 0.25) | 2.1501 | 2.3061 | 2.3358 | 3.5724 | 3.5844 | 3.6932 |
| (0.5, 0, 0) | 2.1455 | 2.2872 | 2.3108 | 3.5727 | 3.5762 | 3.6813 |
| (0.5, 0.167, 0) | 2.1437 | 2.2878 | 2.3113 | 3.5727 | 3.5746 | 3.6819 |
| (0.333, −0.167, −0.25) | 2.1324 | 2.3062 | 2.3403 | 3.5734 | 3.5782 | 3.6955 |
| (0.333, 0.5, −0.25) | 2.1482 | 2.2972 | 2.3390 | 3.5742 | 3.5817 | 3.6931 |
| (0.333, −0.333, 0.25) | 2.1438 | 2.2928 | 2.3379 | 3.5742 | 3.5841 | 3.6908 |
| (0.333, −0.333, −0.25) | 2.1499 | 2.3010 | 2.3413 | 3.5752 | 3.5793 | 3.6954 |
| (0.333, 0.167, 0.25) | 2.1449 | 2.3060 | 2.3339 | 3.5755 | 3.5836 | 3.6940 |
| (0.333, −0.333, 0) | 2.1490 | 2.3065 | 2.3443 | 3.5765 | 3.5828 | 3.6908 |
| (0.333, 0, 0.25) | 2.1481 | 2.3008 | 2.3357 | 3.5774 | 3.5832 | 3.6936 |
| (0.333, −0.167, 0.25) | 2.1474 | 2.2951 | 2.3372 | 3.5774 | 3.5829 | 3.6914 |
| (0.333, 0.5, 0) | 2.1585 | 2.3074 | 2.3423 | 3.5782 | 3.5840 | 3.6914 |
| (0.333, 0, 0) | 2.1386 | 2.3054 | 2.3375 | 3.5796 | 3.5849 | 3.6887 |
| (0.333, −0.167, 0) | 2.1368 | 2.3056 | 2.3413 | 3.5796 | 3.5808 | 3.6897 |
| (0.333, 0.167, 0) | 2.1411 | 2.3046 | 2.3347 | 3.5806 | 3.5872 | 3.6897 |
| (0.333, 0.333, 0) | 2.1495 | 2.3057 | 2.3362 | 3.5819 | 3.5847 | 3.6914 |
| (0.167, 0.333, −0.25) | 2.1239 | 2.3515 | 2.4080 | 3.5872 | 3.6054 | 3.7080 |
| (0.167, 0.167, −0.25) | 2.1163 | 2.3531 | 2.4069 | 3.5875 | 3.6025 | 3.7088 |
| (0.167, 0.5, 0.5) | 2.1240 | 2.3484 | 2.4044 | 3.5876 | 3.6039 | 3.7082 |
| (0.167, 0.333, 0.5) | 2.1235 | 2.3514 | 2.4031 | 3.5878 | 3.6035 | 3.7088 |
| (0.167, 0.5, −0.25) | 2.1384 | 2.3532 | 2.4068 | 3.5901 | 3.6066 | 3.7081 |
| (0.167, −0.333, 0.5) | 2.1302 | 2.3498 | 2.4027 | 3.5904 | 3.6029 | 3.7087 |
| (0.167, 0, −0.25) | 2.1109 | 2.3562 | 2.4038 | 3.5909 | 3.6008 | 3.7093 |
| (0.167, 0.167, 0.5) | 2.1205 | 2.3561 | 2.3985 | 3.5909 | 3.6023 | 3.7101 |
| (0.167, 0.5, 0.25) | 2.1371 | 2.3546 | 2.4041 | 3.5919 | 3.6051 | 3.7069 |
| (0.167, −0.333, 0.25) | 2.1274 | 2.3519 | 2.4035 | 3.5928 | 3.6039 | 3.7056 |
| (0.167, −0.333, −0.25) | 2.1411 | 2.3562 | 2.4056 | 3.5933 | 3.6048 | 3.7105 |
| (0.167, −0.167, 0.5) | 2.1303 | 2.3538 | 2.4001 | 3.5935 | 3.6015 | 3.7117 |
| (0.167, 0, 0) | 2.1232 | 2.3548 | 2.4059 | 3.5938 | 3.6033 | 3.7055 |
| (0.167, −0.167, −0.25) | 2.1229 | 2.3575 | 2.4037 | 3.5938 | 3.6020 | 3.7103 |
| (0.167, −0.333, 0) | 2.1384 | 2.3584 | 2.4075 | 3.5946 | 3.6045 | 3.7072 |
| (0.167, −0.167, 0) | 2.1242 | 2.3565 | 2.4068 | 3.5939 | 3.6016 | 3.7065 |
| (0.167, 0, 0.5) | 2.1217 | 2.3571 | 2.3973 | 3.5940 | 3.6011 | 3.7123 |
| (0.167, 0.167, 0) | 2.1269 | 2.3548 | 2.4046 | 3.5944 | 3.6084 | 3.7052 |
| (0.167, 0.333, 0.25) | 2.1394 | 2.3580 | 2.4006 | 3.5946 | 3.6058 | 3.7084 |
| (0.167, 0.5, 0) | 2.1487 | 2.3590 | 2.4059 | 3.5965 | 3.6080 | 3.7081 |
| (0.167, 0.333, 0) | 2.1377 | 2.3570 | 2.4038 | 3.5963 | 3.6103 | 3.7072 |
| (0.167, −0.167, 0.25) | 2.1272 | 2.3524 | 2.4010 | 3.5964 | 3.6031 | 3.7053 |
| (0.167, 0.167, 0.25) | 2.1334 | 2.3581 | 2.3977 | 3.5975 | 3.6060 | 3.7102 |
| (0.167, 0, 0.25) | 2.1315 | 2.3552 | 2.3987 | 3.5981 | 3.6048 | 3.7079 |

BoltzTraP2 returned 2.4440 eV for the valence band's top and 3.5573 eV for the conduction band's bottom. Their difference is a gap of 1.113 eV, against 0.279 eV in the run that relaxed the cell, which had rVV10 and other settings, and no Hubbard term. The gap is left as it is, with no hybrid's correction.

A series can swing between its points, so 40 further k-points beside the edges were calculated and kept out of the fit:

| k | V1 calculated | V1 fitted | C1 calculated | C1 fitted |
| --- | --- | --- | --- | --- |
| (−0.012, −0.012, 0.007) | 2.4438 | 2.4438 | 3.6010 | 3.6009 |
| (−0.009, 0.045, −0.039) | 2.4438 | 2.4438 | 3.6010 | 3.6010 |
| (0.032, −0.031, −0.024) | 2.4425 | 2.4424 | 3.6007 | 3.6007 |
| (0.059, 0.106, −0.102) | 2.4391 | 2.4391 | 3.5987 | 3.5987 |
| (−0.012, 0.155, 0.007) | 2.4433 | 2.4433 | 3.6013 | 3.6014 |
| (−0.009, 0.212, −0.039) | 2.4436 | 2.4435 | 3.6009 | 3.6010 |
| (0.032, 0.136, −0.024) | 2.4423 | 2.4424 | 3.6005 | 3.6005 |
| (0.059, 0.273, −0.102) | 2.4388 | 2.4389 | 3.5987 | 3.5987 |
| (−0.012, 0.321, 0.007) | 2.4424 | 2.4423 | 3.6029 | 3.6029 |
| (−0.009, 0.378, −0.039) | 2.4425 | 2.4425 | 3.6027 | 3.6027 |
| (0.032, 0.302, −0.024) | 2.4412 | 2.4413 | 3.6019 | 3.6019 |
| (0.059, 0.439, −0.102) | 2.4375 | 2.4376 | 3.6011 | 3.6010 |
| (−0.012, 0.321, −0.243) | 2.4422 | 2.4421 | 3.5996 | 3.5996 |
| (−0.009, 0.378, −0.289) | 2.4418 | 2.4417 | 3.5993 | 3.5993 |
| (0.032, 0.302, −0.274) | 2.4412 | 2.4412 | 3.5984 | 3.5984 |
| (0.059, 0.439, −0.352) | 2.4371 | 2.4370 | 3.5967 | 3.5967 |
| (−0.012, 0.488, 0.007) | 2.4417 | 2.4417 | 3.6042 | 3.6041 |
| (−0.009, −0.455, −0.039) | 2.4417 | 2.4416 | 3.6043 | 3.6042 |
| (0.032, 0.469, −0.024) | 2.4405 | 2.4405 | 3.6037 | 3.6037 |
| (0.059, −0.394, −0.102) | 2.4370 | 2.4369 | 3.6029 | 3.6027 |
| (0.488, −0.012, −0.493) | 2.3102 | 2.3102 | 3.5578 | 3.5578 |
| (0.491, 0.045, 0.461) | 2.3101 | 2.3100 | 3.5579 | 3.5579 |
| (−0.468, −0.031, 0.476) | 2.3106 | 2.3107 | 3.5580 | 3.5580 |
| (−0.441, 0.106, 0.398) | 2.3142 | 2.3137 | 3.5603 | 3.5604 |
| (0.488, 0.155, 0.257) | 2.3130 | 2.3129 | 3.5628 | 3.5627 |
| (0.491, 0.212, 0.211) | 2.3134 | 2.3133 | 3.5640 | 3.5640 |
| (−0.468, 0.136, 0.226) | 2.3149 | 2.3149 | 3.5641 | 3.5641 |
| (−0.441, 0.273, 0.148) | 2.3192 | 2.3183 | 3.5666 | 3.5667 |
| (0.488, 0.155, −0.493) | 2.3086 | 2.3088 | 3.5574 | 3.5574 |
| (0.491, 0.212, 0.461) | 2.3078 | 2.3081 | 3.5575 | 3.5576 |
| (−0.468, 0.136, 0.476) | 2.3111 | 2.3104 | 3.5584 | 3.5585 |
| (−0.441, 0.273, 0.398) | 2.3132 | 2.3123 | 3.5609 | 3.5613 |
| (0.488, 0.321, −0.493) | 2.3053 | 2.3056 | 3.5577 | 3.5577 |
| (0.491, 0.378, 0.461) | 2.3043 | 2.3046 | 3.5582 | 3.5583 |
| (−0.468, 0.302, 0.476) | 2.3084 | 2.3076 | 3.5589 | 3.5590 |
| (−0.441, 0.439, 0.398) | 2.3095 | 2.3090 | 3.5615 | 3.5616 |
| (0.488, 0.488, −0.493) | 2.3032 | 2.3032 | 3.5588 | 3.5588 |
| (0.491, −0.455, 0.461) | 2.3033 | 2.3034 | 3.5591 | 3.5590 |
| (−0.468, 0.469, 0.476) | 2.3049 | 2.3046 | 3.5593 | 3.5593 |
| (−0.441, −0.394, 0.398) | 2.3083 | 2.3088 | 3.5603 | 3.5602 |

Over all the bands, weighted by how near each level is to its edge, the root mean square miss is 0.2 meV. The series doesn't overshoot the calculated edges.

#### Valleys and band edges

A valley is a minimum of a band's distance from the gap. Minima with a barrier of under 15 meV between them count as one valley, which is placed at a point of symmetry if it holds one, and its depth is that of its lowest point. These lie within 0.3 eV of their edge. Copies are those that symmetry makes, less any that are joined in that way, and more copies or bands hold more carriers at the same energy. Each band here holds one electron to a cell, since the two spins are counted apart.

| Carriers | k | Depth (eV) | Copies | Bands |
| --- | --- | --- | --- | --- |
| holes | (0, 0, 0) | 0.000 | 1 | 1 |
| holes | (0, 0.5, 0) | 0.052 | 1 | 1 |
| holes | (0.5, 0.5, 0) | 0.281 | 1 | 1 |
| electrons | (0.5, 0, 0.5) | 0.000 | 1 | 1 |
| electrons | (0.5, 0.5, 0.5) | 0.010 | 1 | 1 |
| electrons | (0.5, 0, 0) | 0.124 | 1 | 2 |

The highest valence band is 0.14 eV wide among the calculated points, and the lowest conduction band 0.05 eV.

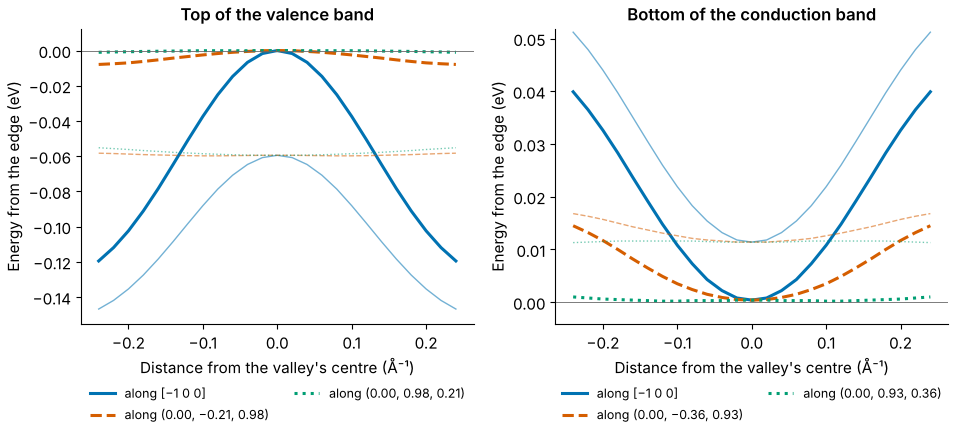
The interpolated bands of ordering S1056 of Mn2Zn3Cu2Ni2Cl18 (F2) near each edge, in r²SCAN+U, along the three principal axes of that side's conductivity. Thick lines are the band at the edge, and thin ones any of the next three that come into view. The two panels have their own scales.

The band at the holes' edge, in eV from that edge, through k = (0, 0, 0):

| Distance (Å⁻¹) | Along [−1 0 0] | Along (0.00, −0.21, 0.98) | Along (0.00, 0.98, 0.21) |
| --- | --- | --- | --- |
| −0.24 | −0.1195 | −0.0079 | −0.0010 |
| −0.22 | −0.1119 | −0.0075 | −0.0008 |
| −0.20 | −0.1024 | −0.0070 | −0.0007 |
| −0.18 | −0.0911 | −0.0062 | −0.0005 |
| −0.16 | −0.0784 | −0.0053 | −0.0004 |
| −0.14 | −0.0647 | −0.0043 | −0.0003 |
| −0.12 | −0.0508 | −0.0034 | −0.0002 |
| −0.10 | −0.0374 | −0.0025 | −0.0001 |
| −0.08 | −0.0251 | −0.0017 | −0.0001 |
| −0.06 | −0.0147 | −0.0010 | −0.0001 |
| −0.04 | −0.0067 | −0.0005 | −0.0001 |
| −0.02 | −0.0017 | −0.0001 | 0.0000 |
| 0.00 | 0.0000 | 0.0000 | 0.0000 |
| 0.02 | −0.0017 | −0.0001 | 0.0000 |
| 0.04 | −0.0067 | −0.0005 | −0.0001 |
| 0.06 | −0.0147 | −0.0010 | −0.0001 |
| 0.08 | −0.0251 | −0.0017 | −0.0001 |
| 0.10 | −0.0374 | −0.0025 | −0.0001 |
| 0.12 | −0.0508 | −0.0034 | −0.0002 |
| 0.14 | −0.0647 | −0.0043 | −0.0003 |
| 0.16 | −0.0784 | −0.0053 | −0.0004 |
| 0.18 | −0.0911 | −0.0062 | −0.0005 |
| 0.20 | −0.1024 | −0.0070 | −0.0007 |
| 0.22 | −0.1119 | −0.0075 | −0.0008 |
| 0.24 | −0.1195 | −0.0079 | −0.0010 |

Its rise is its mean move away from the gap at ±0.04 Å⁻¹, and a parabola has m/mₑ = 3.81 eV Å² × k² over that rise. These masses are the fitted series' at this one point, and the next section's average over all the warm carriers.

| Along | Rise (meV) | Mass (mₑ) |
| --- | --- | --- |
| [−1 0 0] | 6.70 | 0.91 |
| (0.00, −0.21, 0.98) | 0.50 | 12 |
| (0.00, 0.98, 0.21) | 0.10 | flat |

The band at the electrons' edge, in eV from that edge, through k = (0.5, 0, 0.5):

| Distance (Å⁻¹) | Along [−1 0 0] | Along (0.00, −0.36, 0.93) | Along (0.00, 0.93, 0.36) |
| --- | --- | --- | --- |
| −0.24 | 0.0399 | 0.0145 | 0.0010 |
| −0.22 | 0.0365 | 0.0132 | 0.0008 |
| −0.20 | 0.0326 | 0.0117 | 0.0006 |
| −0.18 | 0.0283 | 0.0100 | 0.0005 |
| −0.16 | 0.0237 | 0.0082 | 0.0004 |
| −0.14 | 0.0192 | 0.0065 | 0.0003 |
| −0.12 | 0.0148 | 0.0049 | 0.0002 |
| −0.10 | 0.0108 | 0.0035 | 0.0002 |
| −0.08 | 0.0073 | 0.0024 | 0.0003 |
| −0.06 | 0.0043 | 0.0015 | 0.0003 |
| −0.04 | 0.0022 | 0.0009 | 0.0003 |
| −0.02 | 0.0008 | 0.0005 | 0.0004 |
| 0.00 | 0.0004 | 0.0004 | 0.0004 |
| 0.02 | 0.0008 | 0.0005 | 0.0004 |
| 0.04 | 0.0022 | 0.0009 | 0.0003 |
| 0.06 | 0.0043 | 0.0015 | 0.0003 |
| 0.08 | 0.0073 | 0.0024 | 0.0003 |
| 0.10 | 0.0108 | 0.0035 | 0.0002 |
| 0.12 | 0.0148 | 0.0049 | 0.0002 |
| 0.14 | 0.0192 | 0.0065 | 0.0003 |
| 0.16 | 0.0237 | 0.0082 | 0.0004 |
| 0.18 | 0.0283 | 0.0100 | 0.0005 |
| 0.20 | 0.0326 | 0.0117 | 0.0006 |
| 0.22 | 0.0365 | 0.0132 | 0.0008 |
| 0.24 | 0.0399 | 0.0145 | 0.0010 |

Its rises and masses are found in the same way.

| Along | Rise (meV) | Mass (mₑ) |
| --- | --- | --- |
| [−1 0 0] | 1.80 | 3.4 |
| (0.00, −0.36, 0.93) | 0.50 | 12 |
| (0.00, 0.93, 0.36) | −0.10 | flat |

#### Effective masses

The mass that counts for conduction averages over every valley and band that the carriers occupy. With one time τ between collisions, σ = ne²τ/m, so the calculated σ/τ and n give the tensor 1/m without any knowledge of τ.

For holes at 300 K, BoltzTraP2 returned these densities and conductivities, with σ/τ in 10¹⁶ S/(m s):

| Fermi level into the band (eV) | Holes per cm³ | xx | xy | xz | yy | yz | zz |
| --- | --- | --- | --- | --- | --- | --- | --- |
| −0.250 | 1.39×10¹⁶ | 0.0310 | 0.0000 | 0.0000 | 0.0001 | 0.0000 | 0.0001 |
| −0.230 | 3.02×10¹⁶ | 0.0672 | −0.0001 | 0.0000 | 0.0001 | 0.0000 | 0.0003 |
| −0.210 | 6.55×10¹⁶ | 0.1456 | −0.0001 | 0.0000 | 0.0003 | −0.0001 | 0.0006 |
| −0.190 | 1.42×10¹⁷ | 0.3155 | −0.0003 | 0.0000 | 0.0006 | −0.0002 | 0.0014 |
| −0.170 | 3.08×10¹⁷ | 0.6836 | −0.0006 | −0.0001 | 0.0012 | −0.0004 | 0.0030 |
| −0.150 | 6.66×10¹⁷ | 1.4802 | −0.0014 | −0.0001 | 0.0026 | −0.0009 | 0.0065 |
| −0.130 | 1.44×10¹⁸ | 3.2011 | −0.0030 | −0.0003 | 0.0056 | −0.0020 | 0.0141 |
| −0.110 | 3.11×10¹⁸ | 6.9048 | −0.0065 | −0.0007 | 0.0120 | −0.0042 | 0.0304 |
| −0.090 | 6.69×10¹⁸ | 14.8100 | −0.0138 | −0.0018 | 0.0257 | −0.0089 | 0.0649 |
| −0.070 | 1.42×10¹⁹ | 31.3913 | −0.0290 | −0.0047 | 0.0542 | −0.0185 | 0.1361 |
| −0.050 | 2.97×10¹⁹ | 64.9556 | −0.0584 | −0.0135 | 0.1107 | −0.0366 | 0.2758 |
| −0.030 | 5.98×10¹⁹ | 128.4050 | −0.1102 | −0.0410 | 0.2139 | −0.0662 | 0.5245 |

Between those rows, the 1.0×10¹⁷ holes per cm³ of a net doping of 10¹⁷ have this σ/τ, in the same unit:

```
    0.222190    -0.000210    -0.000021
   -0.000210     0.000388    -0.000136
   -0.000021    -0.000136     0.000983
```

Dividing by ne²/mₑ = 0.2818, also in that unit, gives 1/m in 1/mₑ:

```
    0.78848    -0.00075    -0.00007
   -0.00075     0.00138    -0.00048
   -0.00007    -0.00048     0.00349
```

Its principal masses are 1.3 along [1 0 0], over 30 along (0.00, −0.21, 0.98) and over 30 along (0.00, 0.98, 0.21). The conductivity mass of grains side by side is their harmonic mean, 3.78 mₑ. The Fermi level lies 0.199 eV from the edge, inside the gap, where one parabolic band of free electrons would hold 1.14×10¹⁶ per cm³. The density-of-states mass is therefore (1.00×10¹⁷/1.14×10¹⁶)^(2/3) = 4.26 mₑ.

With four different tenths of the k-points left out of the fit, though never the two at the edges, the conductivity mass is 3.797, 3.788, 3.785 and 3.790. Its largest change, 0.016 mₑ, is taken as the error from the sampling.

For electrons at 300 K, BoltzTraP2 returned these densities and conductivities, with σ/τ in 10¹⁶ S/(m s):

| Fermi level into the band (eV) | Electrons per cm³ | xx | xy | xz | yy | yz | zz |
| --- | --- | --- | --- | --- | --- | --- | --- |
| −0.283 | 1.12×10¹⁶ | 0.0034 | 0.0000 | 0.0000 | 0.0001 | −0.0001 | 0.0002 |
| −0.263 | 2.42×10¹⁶ | 0.0075 | 0.0000 | 0.0000 | 0.0001 | −0.0001 | 0.0005 |
| −0.243 | 5.26×10¹⁶ | 0.0162 | 0.0000 | 0.0001 | 0.0003 | −0.0003 | 0.0010 |
| −0.223 | 1.14×10¹⁷ | 0.0351 | 0.0001 | 0.0001 | 0.0007 | −0.0006 | 0.0021 |
| −0.203 | 2.47×10¹⁷ | 0.0760 | 0.0002 | 0.0003 | 0.0015 | −0.0014 | 0.0046 |
| −0.183 | 5.35×10¹⁷ | 0.1647 | 0.0003 | 0.0006 | 0.0033 | −0.0030 | 0.0100 |
| −0.163 | 1.16×10¹⁸ | 0.3568 | 0.0007 | 0.0012 | 0.0071 | −0.0065 | 0.0216 |
| −0.143 | 2.51×10¹⁸ | 0.7722 | 0.0016 | 0.0027 | 0.0154 | −0.0140 | 0.0468 |
| −0.123 | 5.43×10¹⁸ | 1.6677 | 0.0034 | 0.0058 | 0.0333 | −0.0302 | 0.1009 |
| −0.103 | 1.17×10¹⁹ | 3.5869 | 0.0072 | 0.0124 | 0.0714 | −0.0647 | 0.2163 |
| −0.083 | 2.51×10¹⁹ | 7.6455 | 0.0153 | 0.0264 | 0.1514 | −0.1366 | 0.4581 |
| −0.063 | 5.33×10¹⁹ | 15.9923 | 0.0312 | 0.0553 | 0.3138 | −0.2801 | 0.9452 |

Between those rows, the 1.0×10¹⁷ electrons per cm³ of a net doping of 10¹⁷ have this σ/τ, in the same unit:

```
    0.030793     0.000063     0.000106
    0.000063     0.000615    -0.000560
    0.000106    -0.000560     0.001868
```

Dividing by ne²/mₑ = 0.2818, also in that unit, gives 1/m in 1/mₑ:

```
    0.10928     0.00022     0.00038
    0.00022     0.00218    -0.00199
    0.00038    -0.00199     0.00663
```

Its principal masses are 9.2 along [1 0 0], over 30 along (0.00, −0.36, 0.93) and over 30 along (0.00, 0.93, 0.36). The conductivity mass of grains side by side is their harmonic mean, 25.4 mₑ. The Fermi level lies 0.227 eV from the edge, inside the gap, where one parabolic band of free electrons would hold 3.90×10¹⁵ per cm³. The density-of-states mass is therefore (1.00×10¹⁷/3.90×10¹⁵)^(2/3) = 8.69 mₑ.

With four different tenths of the k-points left out of the fit, though never the two at the edges, the conductivity mass is 25.43, 25.40, 25.44 and 25.41. Its largest change, 0.036 mₑ, is taken as the error from the sampling. BoltzTraP2's four fits and sums, for both carriers, took 14 s on 4 CPUs (Intel Xeon @ 2.80GHz).

Hotter carriers reach further from the edge, where a band is no longer a parabola and other valleys begin:

| Carriers | T (K) | Lightest | Middle | Heaviest | Conductivity mass | Density-of-states mass |
| --- | --- | --- | --- | --- | --- | --- |
| holes | 300 | 1.27 | over 30 | over 30 | 3.78 | 4.26 |
| holes | 600 | 2.03 | over 30 | over 30 | 6.06 | 3.44 |
| holes | 900 | 3.10 | over 30 | over 30 | 9.21 | 3.03 |
| electrons | 300 | 9.15 | over 30 | over 30 | 25.4 | 8.69 |
| electrons | 600 | 17.6 | over 30 | over 30 | over 30 | 6.27 |
| electrons | 900 | 26.9 | over 30 | over 30 | over 30 | 5.02 |

#### Polarons

A carrier in a polar crystal polarises the ions round it, and drags that cloud along. The coupling comes from the gap between the electronic permittivity ε∞ and the static one ε₀, which were calculated with the infrared response:

```
    3.772    -0.015     0.005
   -0.015     3.282     0.301
    0.005     0.301     3.222
```

```
    7.980    -0.025    -0.016
   -0.025     8.014     2.632
   -0.016     2.632     5.318
```

For long waves along x, y and z the longitudinal modes are the zeros of ε(ω), and each contributes a part of 1/ε∞ − 1/ε₀, here divided by three for the mean over the directions. The strongest are:

| Wave along | Energy (meV) | Frequency (THz) | Part of 1/ε∞ − 1/ε₀ |
| --- | --- | --- | --- |
| x | 36.7 | 8.88 | 0.0120 |
| z | 38.4 | 9.27 | 0.0098 |
| x | 35.2 | 8.51 | 0.0094 |
| y | 34.6 | 8.36 | 0.0070 |
| y | 31.6 | 7.64 | 0.0062 |
| x | 37.8 | 9.14 | 0.0055 |
| y | 30.0 | 7.25 | 0.0052 |
| z | 36.7 | 8.87 | 0.0045 |
| x | 35.1 | 8.48 | 0.0042 |
| y | 31.5 | 7.61 | 0.0033 |
| z | 25.2 | 6.10 | 0.0033 |
| y | 30.7 | 7.41 | 0.0032 |
| y | 20.6 | 4.99 | 0.0022 |
| x | 35.5 | 8.59 | 0.0019 |
| y | 28.3 | 6.83 | 0.0017 |
| y | 32.5 | 7.85 | 0.0016 |
| z | 23.3 | 5.64 | 0.0016 |
| z | 35.3 | 8.52 | 0.0016 |
| y | 31.6 | 7.65 | 0.0015 |
| z | 35.7 | 8.63 | 0.0014 |
| z | 14.2 | 3.43 | 0.0014 |
| y | 31.5 | 7.62 | 0.0014 |
| y | 28.5 | 6.88 | 0.0012 |
| x | 30.8 | 7.45 | 0.0012 |
| y | 26.1 | 6.32 | 0.0011 |
| y | 25.4 | 6.15 | 0.0011 |
| y | 28.1 | 6.78 | 0.0011 |
| y | 30.4 | 7.34 | 0.0009 |
| x | 31.6 | 7.64 | 0.0009 |
| y | 29.5 | 7.14 | 0.0009 |

All of them add up to 0.1473. They are replaced by the one phonon that a slow carrier would absorb as often, which is 28.2 meV at 300 K.

For holes, with their conductivity mass at 300 K, Fröhlich's coupling is α = (1/ε∞ − 1/ε₀) √(m Ry/ħω) = 0.1473 × √(3.78 × 13.606/0.0282) = 6.30. Feynman's model ties the carrier by a spring to a second particle that stands for the cloud, and chooses its two frequencies v and w, in units of ω, to make the energy least. At 0 K they are 4.94 and 1.79, which binds the polaron by 200 meV. At 300 K the free energy is least for 10.61 and 4.17. The length √(ħ/mω) is 8.5 Å, so the radius is 8.5 × √(3v/(2(v² − w²))) = 3.5 Å. That is under 5 Å, no more than a few bonds, so the continuum fails: its binding isn't to be believed, and its mass and mobility aren't given. Such a carrier is likely to trap itself on one site and move by hopping.

For electrons, with their conductivity mass at 300 K, Fröhlich's coupling is α = (1/ε∞ − 1/ε₀) √(m Ry/ħω) = 0.1473 × √(25.4 × 13.606/0.0282) = 16.32. Feynman's model ties the carrier by a spring to a second particle that stands for the cloud, and chooses its two frequencies v and w, in units of ω, to make the energy least. At 0 K they are 35.93 and 1.06, which binds the polaron by 876 meV. At 300 K the free energy is least for 40.16 and 1.78. The length √(ħ/mω) is 3.3 Å, so the radius is 3.3 × √(3v/(2(v² − w²))) = 0.63 Å. That is under 5 Å, no more than a few bonds, so the continuum fails: its binding isn't to be believed, and its mass and mobility aren't given. Such a carrier is likely to trap itself on one site and move by hopping.

| Carriers | T (K) | Phonon (meV) | α | v | w | Radius (Å) |
| --- | --- | --- | --- | --- | --- | --- |
| holes | 300 | 28.2 | 6.30 | 10.61 | 4.17 | 3.5 |
| holes | 600 | 28.3 | 6.29 | 17.01 | 9.23 | 3.0 |
| holes | 900 | 28.3 | 6.29 | 23.52 | 14.59 | 2.7 |
| electrons | 300 | 28.2 | 16.32 | 40.16 | 1.78 | 0.63 |
| electrons | 600 | 28.3 | 16.29 | 43.72 | 4.31 | 0.61 |
| electrons | 900 | 28.3 | 16.30 | 48.26 | 7.99 | 0.58 |

The model takes one round, parabolic band, with its mass at 300 K in every row, and one phonon, and leaves out the short-range pull of the lattice, which can trap a carrier even where the radius is large.

#### The undoped crystal, and its dopants

A band holds carriers as N = 2(m kT/2πħ²)^(3/2) levels at its edge would, with m the density-of-states mass above. Heat then excites nᵢ = √(N_c N_v) exp(−E_g/2kT) of each kind. The gap is 1.113 eV, as these bands have it, and is kept at its value for atoms at rest.

| T (K) | N_c (per cm³) | N_v (per cm³) | E_g/2kT | nᵢ (per cm³) | Fermi level above the valence top (eV) |
| --- | --- | --- | --- | --- | --- |
| 300 | 6.43×10²⁰ | 2.21×10²⁰ | 21.53 | 1.68×10¹¹ | 0.543 |
| 600 | 1.11×10²¹ | 4.52×10²⁰ | 10.77 | 1.50×10¹⁶ | 0.533 |
| 900 | 1.47×10²¹ | 6.89×10²⁰ | 7.18 | 7.67×10¹⁷ | 0.527 |

A singly charged acceptor that kept the band's shape would hold one of its holes as a hydrogen atom does. With the mean static permittivity of 7.104, it is bound by 13.606 eV × 3.78/7.104² = 1020 meV, at a radius of 0.529 Å × 7.104/3.78 = 0.99 Å. That is under 5 Å, too small for this picture, so the real level depends on the dopant and is likely to be deep.

A singly charged donor that kept the band's shape would hold one of its electrons as a hydrogen atom does. With the mean static permittivity of 7.104, it is bound by 13.606 eV × 25.4/7.104² = 6850 meV, at a radius of 0.529 Å × 7.104/25.4 = 0.15 Å. That is under 5 Å, too small for this picture, so the real level depends on the dopant and is likely to be deep.

### Ordering F2-1

#### The bands

The cell, in Å, is the one relaxed in r²SCAN+rVV10, with 54 atoms. Tensors below are in its Cartesian frame, directions in square brackets are the nearest short multiples of its vectors, within 8°, and k-points are fractions of its reciprocal vectors.

```
    7.1094    -0.0126    -0.0005
   -1.5827     9.1814     0.0031
   -2.3636    -3.4428    17.3185
```

The density was found in r²SCAN+U without spin–orbit coupling, in VASP, with plane waves to 500 eV on a 4×3×2 mesh. rVV10, which serves the forces, is left out. U − J is 1.7 eV on Mn d, as fixed by matching half of HSE06's gap in this compound; 2.3 eV on Ni d, as fixed by matching HSE06's moment in this compound; 3.3 eV on Cu d, as fixed by matching HSE06's moment in this compound. The moments were started parallel, which needn't be the lowest order, and the cell ended with 32.0 μB. That state is kept at every temperature. That parts the two spins' edges by 501 meV for holes and over 1.2 eV for electrons. Once heat disorders the moments both spins would count alike, which can double a band's effective density of states and add up to (k/e) ln 2 to the size of its Seebeck coefficient.

VASP printed these iterations, with the energy, its change and the residuals:

```
       N       E                     dE             d eps       ncg     rms          rms(c)
DAV:   1     0.118095364450E+05    0.11810E+05   -0.20230E+05 26295   0.245E+03
DAV:   2     0.281766994731E+04   -0.89919E+04   -0.83129E+04 27285   0.103E+03
DAV:   3     0.144641793467E+03   -0.26730E+04   -0.24447E+04 34635   0.614E+02
DAV:   4    -0.484677031952E+03   -0.62932E+03   -0.56740E+03 38460   0.379E+02
DAV:   5    -0.600632195723E+03   -0.11596E+03   -0.10974E+03 38085   0.212E+02
DAV:   6    -0.630291340107E+03   -0.29659E+02   -0.29079E+02 38640   0.113E+02    0.618E+01
DAV:   7    -0.491364213774E+03    0.13893E+03   -0.41206E+02 35955   0.219E+02    0.696E+01
DAV:   8    -0.476425245891E+03    0.14939E+02   -0.82681E+01 35235   0.159E+02    0.220E+01
DAV:   9    -0.482611568220E+03   -0.61863E+01   -0.23151E+01 38325   0.485E+01    0.157E+01
DAV:  10    -0.484743521506E+03   -0.21320E+01   -0.97030E+00 38220   0.500E+01    0.835E+00
DAV:  11    -0.485500783314E+03   -0.75726E+00   -0.78143E+00 37950   0.249E+01    0.539E+00
DAV:  12    -0.486001748616E+03   -0.50097E+00   -0.18912E+00 36150   0.174E+01    0.310E+00
DAV:  13    -0.486108861823E+03   -0.10711E+00   -0.46037E-01 37230   0.681E+00    0.164E+00
DAV:  14    -0.486091017745E+03    0.17844E-01   -0.16671E-01 37395   0.370E+00    0.798E-01
DAV:  15    -0.486093982703E+03   -0.29650E-02   -0.64709E-02 38205   0.198E+00    0.482E-01
DAV:  16    -0.486092731363E+03    0.12513E-02   -0.16903E-02 36900   0.155E+00    0.321E-01
DAV:  17    -0.486090316424E+03    0.24149E-02   -0.45885E-03 32865   0.164E+00    0.104E-01
DAV:  18    -0.486090826042E+03   -0.50962E-03   -0.44510E-03 34170   0.539E-01    0.102E-01
DAV:  19    -0.486090574728E+03    0.25131E-03   -0.34679E-04 18795   0.245E-01    0.763E-02
DAV:  20    -0.486090001324E+03    0.57340E-03   -0.19469E-04 17475   0.474E-01    0.352E-02
DAV:  21    -0.486090106928E+03   -0.10560E-03   -0.10890E-03 24390   0.339E-01    0.395E-02
DAV:  22    -0.486090164058E+03   -0.57130E-04   -0.31571E-04 19050   0.207E-01    0.258E-02
DAV:  23    -0.486090204307E+03   -0.40249E-04   -0.10200E-04 16575   0.179E-01    0.172E-02
DAV:  24    -0.486090229756E+03   -0.25448E-04   -0.50169E-05 16500   0.158E-01    0.144E-02
DAV:  25    -0.486090246540E+03   -0.16784E-04   -0.14788E-04 16275   0.120E-01    0.116E-02
DAV:  26    -0.486090251967E+03   -0.54277E-05   -0.90143E-05 15525   0.119E-01
   1 F= -.48609025E+03 E0= -.48609025E+03  d E =-.151899E-25  mag=    31.9988
```

Transport needs the bands' slopes within a few kT of each edge, which a uniform mesh smooths over where a valley is narrow. So the levels were found on a 6×6×4 mesh. No band bends sharply enough near an edge to need a finer spacing there. The mesh has 76 distinct k-points. 44 valence and 4 conduction levels come within 1.2 eV of the edges, and BoltzTraP2 fitted each by a Fourier series that reaches 128 Å in real space.

These are the levels in eV that VASP returned at those k-points, beginning with the nearest to either edge. V1 is the highest valence level and C1 the lowest conduction level.

| k | V3 | V2 | V1 | C1 | C2 | C3 |
| --- | --- | --- | --- | --- | --- | --- |
| (0, 0, 0) | 2.1740 | 2.2359 | 2.2797 | 3.6426 | 3.7306 | 3.7819 |
| (0.5, 0.5, 0) | 2.1107 | 2.1434 | 2.2743 | 3.6276 | 3.7596 | 3.8072 |
| (0.5, 0.5, 0.25) | 2.1138 | 2.1448 | 2.2743 | 3.6276 | 3.7597 | 3.8073 |
| (0.5, 0.5, 0.5) | 2.1177 | 2.1479 | 2.2742 | 3.6277 | 3.7598 | 3.8073 |
| (0, 0, 0.25) | 2.1721 | 2.2328 | 2.2790 | 3.6425 | 3.7301 | 3.7817 |
| (0, 0, 0.5) | 2.1704 | 2.2297 | 2.2785 | 3.6424 | 3.7296 | 3.7814 |
| (0.333, 0.333, 0) | 2.1315 | 2.1560 | 2.1727 | 3.6299 | 3.7468 | 3.8047 |
| (0.333, 0.333, 0.25) | 2.1311 | 2.1551 | 2.1714 | 3.6300 | 3.7467 | 3.8045 |
| (0.333, 0.333, 0.5) | 2.1286 | 2.1544 | 2.1683 | 3.6300 | 3.7465 | 3.8045 |
| (0.333, 0.333, −0.25) | 2.1269 | 2.1553 | 2.1695 | 3.6300 | 3.7466 | 3.8046 |
| (0.5, 0.333, 0) | 2.1193 | 2.1698 | 2.2371 | 3.6301 | 3.7613 | 3.7971 |
| (0.5, 0.333, 0.25) | 2.1204 | 2.1708 | 2.2348 | 3.6301 | 3.7612 | 3.7970 |
| (0.5, 0.333, 0.5) | 2.1251 | 2.1731 | 2.2340 | 3.6302 | 3.7613 | 3.7971 |
| (0.5, 0.333, −0.25) | 2.1230 | 2.1717 | 2.2367 | 3.6302 | 3.7614 | 3.7972 |
| (0.333, 0.5, 0) | 2.1202 | 2.1699 | 2.2345 | 3.6306 | 3.7535 | 3.8000 |
| (0.333, 0.5, 0.25) | 2.1094 | 2.1668 | 2.2345 | 3.6306 | 3.7533 | 3.7998 |
| (0.333, 0.5, 0.5) | 2.1166 | 2.1661 | 2.2329 | 3.6306 | 3.7532 | 3.7998 |
| (0.333, 0.5, −0.25) | 2.1288 | 2.1692 | 2.2327 | 3.6306 | 3.7534 | 3.8000 |
| (0.167, −0.167, 0) | 2.1612 | 2.1727 | 2.2744 | 3.6403 | 3.7235 | 3.8144 |
| (0.167, −0.167, −0.25) | 2.1639 | 2.1744 | 2.2744 | 3.6402 | 3.7235 | 3.8142 |
| (0.167, −0.167, 0.25) | 2.1499 | 2.1636 | 2.2741 | 3.6402 | 3.7232 | 3.8140 |
| (0.167, −0.167, 0.5) | 2.1525 | 2.1653 | 2.2741 | 3.6401 | 3.7232 | 3.8138 |
| (0.333, −0.333, −0.25) | 2.1305 | 2.1885 | 2.2735 | 3.6346 | 3.7520 | 3.7972 |
| (0.333, −0.333, 0) | 2.1214 | 2.1855 | 2.2734 | 3.6345 | 3.7518 | 3.7972 |
| (0.333, −0.333, 0.5) | 2.1268 | 2.1861 | 2.2734 | 3.6346 | 3.7518 | 3.7970 |
| (0.333, 0.167, 0) | 2.1324 | 2.1665 | 2.2047 | 3.6339 | 3.7494 | 3.7907 |
| (0.333, −0.333, 0.25) | 2.1185 | 2.1833 | 2.2733 | 3.6345 | 3.7517 | 3.7970 |
| (0.333, 0.167, 0.25) | 2.1300 | 2.1670 | 2.2061 | 3.6340 | 3.7495 | 3.7908 |
| (0.333, 0.167, 0.5) | 2.1167 | 2.1655 | 2.2038 | 3.6340 | 3.7494 | 3.7908 |
| (0.333, 0.167, −0.25) | 2.1199 | 2.1650 | 2.2024 | 3.6340 | 3.7494 | 3.7907 |
| (0.5, 0.167, 0.25) | 2.1348 | 2.1612 | 2.1868 | 3.6342 | 3.7496 | 3.8055 |
| (0.5, 0.167, 0.5) | 2.1361 | 2.1594 | 2.1861 | 3.6342 | 3.7497 | 3.8056 |
| (0.5, 0.167, 0) | 2.1378 | 2.1660 | 2.1899 | 3.6343 | 3.7497 | 3.8056 |
| (0.5, 0.167, −0.25) | 2.1386 | 2.1653 | 2.1892 | 3.6343 | 3.7498 | 3.8057 |
| (0.5, 0, 0.25) | 2.1479 | 2.1647 | 2.1696 | 3.6357 | 3.7413 | 3.8199 |
| (0.5, 0, 0.5) | 2.1433 | 2.1607 | 2.1676 | 3.6357 | 3.7413 | 3.8199 |
| (0.167, 0.333, 0) | 2.1484 | 2.1666 | 2.1778 | 3.6358 | 3.7297 | 3.8068 |
| (0.167, 0.333, 0.25) | 2.1501 | 2.1690 | 2.1781 | 3.6358 | 3.7303 | 3.8068 |
| (0.5, 0, 0) | 2.1519 | 2.1672 | 2.1734 | 3.6358 | 3.7414 | 3.8199 |
| (0.167, 0.333, 0.5) | 2.1458 | 2.1707 | 2.1791 | 3.6359 | 3.7304 | 3.8070 |
| (0.167, 0.333, −0.25) | 2.1445 | 2.1682 | 2.1789 | 3.6359 | 3.7299 | 3.8069 |
| (0.333, 0, 0) | 2.1388 | 2.1529 | 2.2075 | 3.6367 | 3.7381 | 3.8083 |
| (0.333, 0, 0.25) | 2.1419 | 2.1536 | 2.2118 | 3.6368 | 3.7383 | 3.8084 |
| (0.333, 0, −0.25) | 2.1319 | 2.1520 | 2.2066 | 3.6368 | 3.7381 | 3.8084 |
| (0.333, −0.167, 0) | 2.1263 | 2.1663 | 2.2399 | 3.6368 | 3.7355 | 3.8192 |
| (0.333, −0.167, 0.25) | 2.1254 | 2.1675 | 2.2421 | 3.6368 | 3.7356 | 3.8192 |
| (0.333, −0.167, −0.25) | 2.1303 | 2.1696 | 2.2395 | 3.6368 | 3.7357 | 3.8193 |
| (0.333, 0, 0.5) | 2.1358 | 2.1523 | 2.2109 | 3.6369 | 3.7383 | 3.8085 |
| (0.333, −0.167, 0.5) | 2.1289 | 2.1707 | 2.2419 | 3.6369 | 3.7358 | 3.8193 |
| (0.167, 0.167, 0) | 2.1430 | 2.1626 | 2.2193 | 3.6377 | 3.7334 | 3.7915 |
| (0.167, 0.167, 0.25) | 2.1462 | 2.1596 | 2.2205 | 3.6377 | 3.7334 | 3.7914 |
| (0.167, 0.167, 0.5) | 2.1450 | 2.1575 | 2.2230 | 3.6378 | 3.7339 | 3.7918 |
| (0.167, 0.167, −0.25) | 2.1410 | 2.1608 | 2.2218 | 3.6379 | 3.7339 | 3.7918 |
| (0.167, 0.5, 0) | 2.1278 | 2.1733 | 2.1985 | 3.6386 | 3.7432 | 3.7849 |
| (0.167, 0.5, −0.25) | 2.1282 | 2.1749 | 2.1941 | 3.6386 | 3.7428 | 3.7847 |
| (0.167, 0.5, 0.25) | 2.1308 | 2.1715 | 2.2017 | 3.6387 | 3.7436 | 3.7850 |
| (0.167, 0.5, 0.5) | 2.1301 | 2.1736 | 2.1974 | 3.6387 | 3.7431 | 3.7848 |
| (0.167, 0, 0.25) | 2.1452 | 2.1682 | 2.2543 | 3.6401 | 3.7324 | 3.7894 |
| (0.167, 0, 0.5) | 2.1467 | 2.1676 | 2.2568 | 3.6401 | 3.7326 | 3.7897 |
| (0.167, 0, 0) | 2.1480 | 2.1722 | 2.2545 | 3.6402 | 3.7327 | 3.7897 |
| (0.167, 0, −0.25) | 2.1499 | 2.1712 | 2.2572 | 3.6402 | 3.7329 | 3.7900 |
| (0.167, −0.333, 0.5) | 2.1234 | 2.1871 | 2.2366 | 3.6406 | 3.7332 | 3.7990 |
| (0.167, −0.333, −0.25) | 2.1348 | 2.1906 | 2.2357 | 3.6406 | 3.7333 | 3.7991 |
| (0.167, −0.333, 0) | 2.1413 | 2.1949 | 2.2352 | 3.6407 | 3.7335 | 3.7997 |
| (0.167, −0.333, 0.25) | 2.1283 | 2.1915 | 2.2361 | 3.6407 | 3.7334 | 3.7997 |
| (0, 0.167, 0.25) | 2.1743 | 2.2157 | 2.2285 | 3.6413 | 3.7222 | 3.8007 |
| (0, 0.167, 0.5) | 2.1727 | 2.2162 | 2.2274 | 3.6414 | 3.7224 | 3.8008 |
| (0, 0.167, 0) | 2.1753 | 2.2206 | 2.2284 | 3.6415 | 3.7228 | 3.8012 |
| (0, 0.167, −0.25) | 2.1738 | 2.2214 | 2.2269 | 3.6415 | 3.7230 | 3.8013 |
| (0, 0.333, 0) | 2.1584 | 2.1835 | 2.2055 | 3.6421 | 3.7246 | 3.8033 |
| (0, 0.333, 0.25) | 2.1596 | 2.1841 | 2.2047 | 3.6421 | 3.7246 | 3.8028 |
| (0, 0.333, 0.5) | 2.1608 | 2.1864 | 2.2047 | 3.6422 | 3.7252 | 3.8033 |
| (0, 0.333, −0.25) | 2.1608 | 2.1868 | 2.2056 | 3.6422 | 3.7252 | 3.8037 |
| (0, 0.5, 0) | 2.1688 | 2.1885 | 2.2016 | 3.6438 | 3.7394 | 3.7768 |
| (0, 0.5, 0.25) | 2.1707 | 2.1898 | 2.2066 | 3.6438 | 3.7397 | 3.7771 |
| (0, 0.5, 0.5) | 2.1728 | 2.1911 | 2.2117 | 3.6439 | 3.7401 | 3.7773 |

BoltzTraP2 returned 2.2797 eV for the valence band's top and 3.6276 eV for the conduction band's bottom. Their difference is a gap of 1.348 eV, against 0.501 eV in the run that relaxed the cell, which had rVV10 and other settings, and no Hubbard term. The gap is left as it is, with no hybrid's correction.

A series can swing between its points, so 40 further k-points beside the edges were calculated and kept out of the fit:

| k | V1 calculated | V1 fitted | C1 calculated | C1 fitted |
| --- | --- | --- | --- | --- |
| (0.005, −0.012, −0.011) | 2.2796 | 2.2794 | 3.6426 | 3.6426 |
| (−0.026, −0.009, 0.028) | 2.2782 | 2.2778 | 3.6425 | 3.6425 |
| (−0.016, 0.032, −0.071) | 2.2787 | 2.2773 | 3.6425 | 3.6425 |
| (−0.068, 0.059, 0.057) | 2.2785 | 2.2757 | 3.6420 | 3.6421 |
| (0.005, −0.012, 0.239) | 2.2790 | 2.2786 | 3.6425 | 3.6425 |
| (−0.026, −0.009, 0.278) | 2.2777 | 2.2773 | 3.6425 | 3.6424 |
| (−0.016, 0.032, 0.179) | 2.2783 | 2.2774 | 3.6425 | 3.6424 |
| (−0.068, 0.059, 0.307) | 2.2780 | 2.2755 | 3.6419 | 3.6419 |
| (0.005, −0.012, 0.489) | 2.2783 | 2.2782 | 3.6424 | 3.6424 |
| (−0.026, −0.009, −0.472) | 2.2768 | 2.2766 | 3.6424 | 3.6423 |
| (−0.016, 0.032, 0.429) | 2.2775 | 2.2766 | 3.6424 | 3.6423 |
| (−0.068, 0.059, −0.443) | 2.2774 | 2.2743 | 3.6418 | 3.6419 |
| (0.171, −0.178, −0.011) | 2.2739 | 2.2736 | 3.6402 | 3.6402 |
| (0.14, −0.175, 0.028) | 2.2715 | 2.2689 | 3.6407 | 3.6408 |
| (0.15, −0.135, −0.071) | 2.2754 | 2.2753 | 3.6405 | 3.6406 |
| (0.099, −0.108, 0.057) | 2.2757 | 2.2716 | 3.6414 | 3.6415 |
| (0.171, −0.178, −0.261) | 2.2738 | 2.2736 | 3.6401 | 3.6401 |
| (0.14, −0.175, −0.222) | 2.2713 | 2.2691 | 3.6406 | 3.6407 |
| (0.15, −0.135, −0.321) | 2.2753 | 2.2751 | 3.6404 | 3.6405 |
| (0.099, −0.108, −0.193) | 2.2757 | 2.2723 | 3.6413 | 3.6414 |
| (0.338, 0.322, −0.011) | 2.1740 | 2.1731 | 3.6301 | 3.6300 |
| (0.307, 0.325, 0.028) | 2.1725 | 2.1697 | 3.6306 | 3.6306 |
| (0.317, 0.365, −0.071) | 2.1721 | 2.1733 | 3.6300 | 3.6300 |
| (0.265, 0.392, 0.057) | 2.1764 | 2.1736 | 3.6317 | 3.6318 |
| (0.338, 0.322, 0.239) | 2.1729 | 2.1719 | 3.6301 | 3.6301 |
| (0.307, 0.325, 0.278) | 2.1713 | 2.1685 | 3.6306 | 3.6307 |
| (0.317, 0.365, 0.179) | 2.1726 | 2.1737 | 3.6300 | 3.6300 |
| (0.265, 0.392, 0.307) | 2.1752 | 2.1729 | 3.6317 | 3.6319 |
| (−0.495, 0.488, −0.011) | 2.2743 | 2.2742 | 3.6276 | 3.6276 |
| (0.474, 0.491, 0.028) | 2.2725 | 2.2720 | 3.6276 | 3.6277 |
| (0.484, −0.468, −0.071) | 2.2739 | 2.2738 | 3.6278 | 3.6278 |
| (0.432, −0.441, 0.057) | 2.2740 | 2.2745 | 3.6289 | 3.6289 |
| (−0.495, 0.488, 0.239) | 2.2742 | 2.2741 | 3.6276 | 3.6276 |
| (0.474, 0.491, 0.278) | 2.2722 | 2.2718 | 3.6277 | 3.6277 |
| (0.484, −0.468, 0.179) | 2.2740 | 2.2741 | 3.6278 | 3.6278 |
| (0.432, −0.441, 0.307) | 2.2738 | 2.2744 | 3.6290 | 3.6290 |
| (−0.495, 0.488, 0.489) | 2.2742 | 2.2741 | 3.6277 | 3.6277 |
| (0.474, 0.491, −0.472) | 2.2723 | 2.2718 | 3.6277 | 3.6278 |
| (0.484, −0.468, 0.429) | 2.2739 | 2.2738 | 3.6279 | 3.6279 |
| (0.432, −0.441, −0.443) | 2.2739 | 2.2738 | 3.6290 | 3.6290 |

Over all the bands, weighted by how near each level is to its edge, the root mean square miss is 2.3 meV. The series doesn't overshoot the calculated edges.

#### Valleys and band edges

A valley is a minimum of a band's distance from the gap. Minima with a barrier of under 15 meV between them count as one valley, which is placed at a point of symmetry if it holds one, and its depth is that of its lowest point. These lie within 0.3 eV of their edge. Copies are those that symmetry makes, less any that are joined in that way, and more copies or bands hold more carriers at the same energy. Each band here holds one electron to a cell, since the two spins are counted apart.

| Carriers | k | Depth (eV) | Copies | Bands |
| --- | --- | --- | --- | --- |
| holes | (0, 0, 0) | 0.000 | 1 | 1 |
| holes | (0, 0, 0) | 0.044 | 1 | 1 |
| holes | (0, 0, 0) | 0.101 | 1 | 1 |
| holes | (0, 0.5, 0.5) | 0.115 | 1 | 1 |
| holes | (0, 0, 0) | 0.156 | 1 | 1 |
| holes | (0, 0, 0) | 0.174 | 1 | 1 |
| holes | (0.033, −0.229, 0.25) | 0.195 | 2 | 1 |
| holes | (0, 0, 0) | 0.298 | 1 | 1 |
| electrons | (0.5, 0.5, 0) | 0.000 | 1 | 1 |
| electrons | (0, 0, 0.5) | 0.092 | 1 | 1 |
| electrons | (0, 0.5, 0) | 0.149 | 1 | 1 |
| electrons | (0, 0, 0.5) | 0.154 | 1 | 1 |
| electrons | (0, 0.5, 0) | 0.269 | 1 | 1 |

The highest valence band is 0.11 eV wide among the calculated points, and the lowest conduction band 0.02 eV.

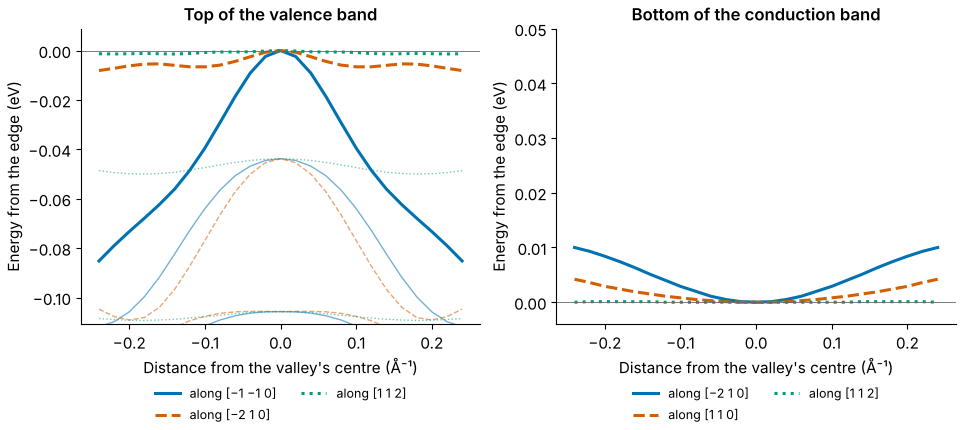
The interpolated bands of ordering F2-1 of Mn2Zn3Cu2Ni2Cl18 (F2) near each edge, in r²SCAN+U, along the three principal axes of that side's conductivity. Thick lines are the band at the edge, and thin ones any of the next three that come into view. The two panels have their own scales.

The band at the holes' edge, in eV from that edge, through k = (0, 0, 0):

| Distance (Å⁻¹) | Along [−1 −1 0] | Along [−2 1 0] | Along [1 1 2] |
| --- | --- | --- | --- |
| −0.24 | −0.0852 | −0.0081 | −0.0013 |
| −0.22 | −0.0790 | −0.0072 | −0.0014 |
| −0.20 | −0.0733 | −0.0062 | −0.0013 |
| −0.18 | −0.0679 | −0.0055 | −0.0012 |
| −0.16 | −0.0623 | −0.0054 | −0.0013 |
| −0.14 | −0.0561 | −0.0060 | −0.0014 |
| −0.12 | −0.0485 | −0.0066 | −0.0012 |
| −0.10 | −0.0395 | −0.0066 | −0.0008 |
| −0.08 | −0.0292 | −0.0059 | −0.0006 |
| −0.06 | −0.0186 | −0.0044 | −0.0006 |
| −0.04 | −0.0091 | −0.0025 | −0.0005 |
| −0.02 | −0.0024 | −0.0007 | −0.0002 |
| 0.00 | 0.0000 | 0.0000 | 0.0000 |
| 0.02 | −0.0024 | −0.0007 | −0.0002 |
| 0.04 | −0.0091 | −0.0025 | −0.0005 |
| 0.06 | −0.0186 | −0.0044 | −0.0006 |
| 0.08 | −0.0292 | −0.0059 | −0.0006 |
| 0.10 | −0.0395 | −0.0066 | −0.0008 |
| 0.12 | −0.0485 | −0.0066 | −0.0012 |
| 0.14 | −0.0561 | −0.0060 | −0.0014 |
| 0.16 | −0.0623 | −0.0054 | −0.0013 |
| 0.18 | −0.0679 | −0.0055 | −0.0012 |
| 0.20 | −0.0733 | −0.0062 | −0.0013 |
| 0.22 | −0.0790 | −0.0072 | −0.0014 |
| 0.24 | −0.0852 | −0.0081 | −0.0013 |

Its rise is its mean move away from the gap at ±0.04 Å⁻¹, and a parabola has m/mₑ = 3.81 eV Å² × k² over that rise. These masses are the fitted series' at this one point, and the next section's average over all the warm carriers. A rise that is smaller than the fit's miss of 2.3 meV gives only a rough one.

| Along | Rise (meV) | Mass (mₑ) |
| --- | --- | --- |
| [−1 −1 0] | 9.10 | 0.67 |
| [−2 1 0] | 2.50 | 2.4 |
| [1 1 2] | 0.50 | 12 |

The band at the electrons' edge, in eV from that edge, through k = (0.5, 0.5, 0):

| Distance (Å⁻¹) | Along [−2 1 0] | Along [1 1 0] | Along [1 1 2] |
| --- | --- | --- | --- |
| −0.24 | 0.0100 | 0.0042 | 0.0000 |
| −0.22 | 0.0093 | 0.0036 | 0.0001 |
| −0.20 | 0.0084 | 0.0029 | 0.0001 |
| −0.18 | 0.0074 | 0.0024 | 0.0001 |
| −0.16 | 0.0063 | 0.0019 | 0.0001 |
| −0.14 | 0.0051 | 0.0015 | 0.0001 |
| −0.12 | 0.0040 | 0.0011 | 0.0000 |
| −0.10 | 0.0029 | 0.0008 | 0.0000 |
| −0.08 | 0.0020 | 0.0005 | 0.0000 |
| −0.06 | 0.0011 | 0.0003 | 0.0000 |
| −0.04 | 0.0005 | 0.0001 | 0.0000 |
| −0.02 | 0.0001 | 0.0000 | 0.0000 |
| 0.00 | 0.0000 | 0.0000 | 0.0000 |
| 0.02 | 0.0001 | 0.0000 | 0.0000 |
| 0.04 | 0.0005 | 0.0001 | 0.0000 |
| 0.06 | 0.0011 | 0.0003 | 0.0000 |
| 0.08 | 0.0020 | 0.0005 | 0.0000 |
| 0.10 | 0.0029 | 0.0008 | 0.0000 |
| 0.12 | 0.0040 | 0.0011 | 0.0000 |
| 0.14 | 0.0051 | 0.0015 | 0.0001 |
| 0.16 | 0.0063 | 0.0019 | 0.0001 |
| 0.18 | 0.0074 | 0.0024 | 0.0001 |
| 0.20 | 0.0084 | 0.0029 | 0.0001 |
| 0.22 | 0.0093 | 0.0036 | 0.0001 |
| 0.24 | 0.0100 | 0.0042 | 0.0000 |

Its rises and masses are found in the same way. A rise that is smaller than the fit's miss gives only a rough mass.

| Along | Rise (meV) | Mass (mₑ) |
| --- | --- | --- |
| [−2 1 0] | 0.50 | 12 |
| [1 1 0] | 0.10 | flat |
| [1 1 2] | 0.00 | flat |

#### Effective masses

The mass that counts for conduction averages over every valley and band that the carriers occupy. With one time τ between collisions, σ = ne²τ/m, so the calculated σ/τ and n give the tensor 1/m without any knowledge of τ.

For holes at 300 K, BoltzTraP2 returned these densities and conductivities, with σ/τ in 10¹⁶ S/(m s):

| Fermi level into the band (eV) | Holes per cm³ | xx | xy | xz | yy | yz | zz |
| --- | --- | --- | --- | --- | --- | --- | --- |
| −0.250 | 1.44×10¹⁶ | 0.0081 | 0.0094 | 0.0000 | 0.0178 | 0.0000 | 0.0001 |
| −0.230 | 3.11×10¹⁶ | 0.0175 | 0.0203 | 0.0001 | 0.0387 | 0.0000 | 0.0002 |
| −0.210 | 6.74×10¹⁶ | 0.0379 | 0.0441 | 0.0001 | 0.0839 | 0.0000 | 0.0003 |
| −0.190 | 1.46×10¹⁷ | 0.0821 | 0.0956 | 0.0003 | 0.1817 | 0.0001 | 0.0008 |
| −0.170 | 3.17×10¹⁷ | 0.1778 | 0.2071 | 0.0006 | 0.3938 | 0.0002 | 0.0016 |
| −0.150 | 6.86×10¹⁷ | 0.3851 | 0.4483 | 0.0013 | 0.8525 | 0.0005 | 0.0035 |
| −0.130 | 1.48×10¹⁸ | 0.8331 | 0.9692 | 0.0029 | 1.8433 | 0.0010 | 0.0077 |
| −0.110 | 3.21×10¹⁸ | 1.7977 | 2.0891 | 0.0062 | 3.9739 | 0.0021 | 0.0166 |
| −0.090 | 6.90×10¹⁸ | 3.8591 | 4.4734 | 0.0134 | 8.5137 | 0.0045 | 0.0358 |
| −0.070 | 1.47×10¹⁹ | 8.1943 | 9.4481 | 0.0288 | 18.0010 | 0.0097 | 0.0769 |
| −0.050 | 3.09×10¹⁹ | 17.0165 | 19.3983 | 0.0608 | 37.0478 | 0.0204 | 0.1633 |
| −0.030 | 6.28×10¹⁹ | 33.8646 | 37.6996 | 0.1254 | 72.3897 | 0.0417 | 0.3404 |

Between those rows, the 1.0×10¹⁷ holes per cm³ of a net doping of 10¹⁷ have this σ/τ, in the same unit:

```
    0.056153     0.065396     0.000194
    0.065396     0.124346     0.000066
    0.000194     0.000066     0.000516
```

Dividing by ne²/mₑ = 0.2818, also in that unit, gives 1/m in 1/mₑ:

```
    0.19927     0.23207     0.00069
    0.23207     0.44127     0.00023
    0.00069     0.00023     0.00183
```

Its principal masses are 1.7 along [1 1 0], 17 along [2 −1 0] and over 30 along [1 1 2]. The conductivity mass of grains side by side is their harmonic mean, 4.67 mₑ. The Fermi level lies 0.200 eV from the edge, inside the gap, where one parabolic band of free electrons would hold 1.10×10¹⁶ per cm³. The density-of-states mass is therefore (1.00×10¹⁷/1.10×10¹⁶)^(2/3) = 4.35 mₑ.

With four different tenths of the k-points left out of the fit, though never the two at the edges, the conductivity mass is 4.738, 4.706, 4.681 and 4.658. Its largest change, 0.068 mₑ, is taken as the error from the sampling.

For electrons at 300 K, BoltzTraP2 returned these densities and conductivities, with σ/τ in 10¹⁶ S/(m s):

| Fermi level into the band (eV) | Electrons per cm³ | xx | xy | xz | yy | yz | zz |
| --- | --- | --- | --- | --- | --- | --- | --- |
| −0.278 | 1.39×10¹⁶ | 0.0002 | −0.0001 | 0.0000 | 0.0001 | 0.0000 | 0.0000 |
| −0.258 | 3.01×10¹⁶ | 0.0004 | −0.0002 | 0.0000 | 0.0003 | 0.0000 | 0.0000 |
| −0.238 | 6.52×10¹⁶ | 0.0010 | −0.0004 | 0.0000 | 0.0006 | 0.0000 | 0.0000 |
| −0.218 | 1.41×10¹⁷ | 0.0021 | −0.0008 | 0.0000 | 0.0014 | 0.0000 | 0.0000 |
| −0.198 | 3.06×10¹⁷ | 0.0046 | −0.0017 | 0.0000 | 0.0030 | 0.0000 | 0.0000 |
| −0.178 | 6.64×10¹⁷ | 0.0099 | −0.0037 | 0.0000 | 0.0064 | 0.0000 | 0.0000 |
| −0.158 | 1.44×10¹⁸ | 0.0213 | −0.0080 | 0.0000 | 0.0139 | 0.0000 | 0.0000 |
| −0.138 | 3.11×10¹⁸ | 0.0461 | −0.0173 | 0.0000 | 0.0301 | 0.0000 | 0.0000 |
| −0.118 | 6.72×10¹⁸ | 0.0992 | −0.0373 | 0.0000 | 0.0649 | 0.0000 | 0.0001 |
| −0.098 | 1.44×10¹⁹ | 0.2117 | −0.0796 | 0.0000 | 0.1387 | 0.0001 | 0.0002 |
| −0.078 | 3.07×10¹⁹ | 0.4440 | −0.1672 | 0.0000 | 0.2921 | 0.0002 | 0.0004 |
| −0.058 | 6.40×10¹⁹ | 0.8983 | −0.3395 | 0.0001 | 0.5964 | 0.0004 | 0.0009 |

Between those rows, the 1.0×10¹⁷ electrons per cm³ of a net doping of 10¹⁷ have this σ/τ, in the same unit:

```
    0.001486    -0.000558     0.000000
   -0.000558     0.000970     0.000001
    0.000000     0.000001     0.000001
```

Dividing by ne²/mₑ = 0.2818, also in that unit, gives 1/m in 1/mₑ:

```
    0.00527    -0.00198     0.00000
   -0.00198     0.00344     0.00000
    0.00000     0.00000     0.00001
```

Its principal masses are over 30 along [2 −1 0], over 30 along [1 1 0] and over 30 along [1 1 2]. The conductivity mass of grains side by side is their harmonic mean, 344 mₑ, which says only that the band is flat and its carriers are localised. The Fermi level lies 0.227 eV from the edge, inside the gap, where one parabolic band of free electrons would hold 3.88×10¹⁵ per cm³. The density-of-states mass is therefore (1.00×10¹⁷/3.88×10¹⁵)^(2/3) = 8.73 mₑ.

With four different tenths of the k-points left out of the fit, though never the two at the edges, the conductivity mass is 346.1, 346.8, 347.1 and 346.2. Its largest change, 3.1 mₑ, is taken as the error from the sampling. BoltzTraP2's four fits and sums, for both carriers, took 24 s on 4 CPUs (Intel Xeon @ 2.80GHz).

Hotter carriers reach further from the edge, where a band is no longer a parabola and other valleys begin:

| Carriers | T (K) | Lightest | Middle | Heaviest | Conductivity mass | Density-of-states mass |
| --- | --- | --- | --- | --- | --- | --- |
| holes | 300 | 1.72 | 17.1 | over 30 | 4.67 | 4.35 |
| holes | 600 | 4.14 | 17.0 | over 30 | 9.89 | 4.21 |
| holes | 900 | 7.17 | 20.1 | over 30 | 15.7 | 4.12 |
| electrons | 300 | over 30 | over 30 | over 30 | over 30 | 8.73 |
| electrons | 600 | over 30 | over 30 | over 30 | over 30 | 5.38 |
| electrons | 900 | over 30 | over 30 | over 30 | over 30 | 4.19 |

#### The undoped crystal

A band holds carriers as N = 2(m kT/2πħ²)^(3/2) levels at its edge would, with m the density-of-states mass above. Heat then excites nᵢ = √(N_c N_v) exp(−E_g/2kT) of each kind. The gap is 1.348 eV, as these bands have it, and is kept at its value for atoms at rest.

| T (K) | N_c (per cm³) | N_v (per cm³) | E_g/2kT | nᵢ (per cm³) | Fermi level above the valence top (eV) |
| --- | --- | --- | --- | --- | --- |
| 300 | 6.47×10²⁰ | 2.27×10²⁰ | 26.07 | 1.83×10⁹ | 0.660 |
| 600 | 8.85×10²⁰ | 6.14×10²⁰ | 13.03 | 1.61×10¹⁵ | 0.664 |
| 900 | 1.12×10²¹ | 1.09×10²¹ | 8.69 | 1.86×10¹⁷ | 0.673 |

### The polymorph's means

Each ordering counts by the share that it stands for at 300 K, among those that have the value.

| Ordering | Share | Holes' mass | Electrons' mass |
| --- | --- | --- | --- |
| S469 | 0.752 | 39.3 | 719 |
| S1056 | 0.182 | 3.78 | 25.4 |
| F2-1 | 0.005 | 4.67 | 344 |
| Mean | 0.939 | none | none |

#### Limits

A mass's error bar is its largest change when a tenth of the k-points is left out of the fit. That covers the sampling alone, and not the functional or the model. U − J is 1.7 eV on Mn d, as fixed by matching half of HSE06's gap in this compound; 2.3 eV on Ni d, as fixed by matching HSE06's moment in this compound; 3.3 eV on Cu d, as fixed by matching HSE06's moment in this compound. For S469: The moments were started opposed, as in the lowest of the calculated orders, and the cell ended with 16.0 μB. That state is kept at every temperature. That parts the two spins' edges by 467 meV for holes and over 1.2 eV for electrons. For S1056: The moments were started parallel, which needn't be the lowest order, and the cell ended with 32.0 μB. That state is kept at every temperature. That parts the two spins' edges by 754 meV for holes and over 1.2 eV for electrons. For F2-1: The moments were started parallel, which needn't be the lowest order, and the cell ended with 32.0 μB. That state is kept at every temperature. That parts the two spins' edges by 501 meV for holes and over 1.2 eV for electrons. So these orderings differ in spin order too, which may cause some of the differences between their values. Once heat disorders the moments both spins would count alike, which can double a band's effective density of states and add up to (k/e) ln 2 to the size of its Seebeck coefficient. Any open shell's filling is the one in which the run settled, and wasn't compared with others. No Boltzmann mobility is given. Moments that heat has disordered would scatter the carriers and change their bands, which this calculation leaves out. Whether the crystal can be doped is a question for its defects.

## The gap against temperature of Mn2Zn3Cu2Ni2Cl18 in polymorph F2

Structure: S469 (P1), 54 atoms, which stands for 75% of the polymorph's weight at 300 K; these results are for that ordering alone
Spins: collinear, with opposed sublattices (Mn↑, Mn↑, Mn↑, Mn↑, Ni↑, Ni↑, Ni↓, Ni↓, Cu↓, Cu↓, Cu↓, Cu↓), held fully ordered at every temperature; U − J: Mn 1.7 eV, Ni 2.3 eV, Cu 3.3 eV, from the calculation of the Hubbard U

Atoms move even at 0 K, and that moves the band edges. The shift is found here by freezing the motion. In a supercell every phonon is given its root mean square amplitude at a temperature, with a random sign, and DFT gives the levels of that one arrangement. Each pattern of signs is calculated forward and reversed, which cancels every term that is odd in the displacements, and several patterns show how much is left of the cross terms between modes. The same signs serve at every temperature. Freezing the atoms is sound between levels that lie far more than a phonon's energy apart, and is rough for closer ones.

The levels are from VASP with r²SCAN+rVV10+U at a cutoff of 500 eV. The density is summed at the one wave vector (¼, ¼, ¼) of the supercell, which can split degenerate levels a little, and the wave vectors of the band edges are added with no weight. The weighted point alone sets the Fermi level, so the occupations that VASP prints at the others mean nothing, and the edges are found by counting bands. Only differences from the same supercell at rest are used. A single edge's shift is measured from the cell's mean electrostatic potential, and only the gap's is free of that reference.

### The magnetic state

The crystal's own cell was first run in r²SCAN+rVV10+U with its moment free, at 600 eV and on a 4×2×2 mesh. VASP's last line, and its levels at the edges, were:

```
   1 F= -.46996394E+03 E0= -.46996394E+03  d E =-.158762E-28  mag=    15.9987
 spin component 1
 k-point     1 :       0.0000    0.0000    0.0000
  band No.  band energies     occupation
    273       2.1690      1.00000
    274       2.2029      1.00000
    275       3.7510      0.00000
    276       3.7835      0.00000
 spin component 1
 k-point     7 :       0.0000    0.0000    0.5000
  band No.  band energies     occupation
    273       2.1672      1.00000
    274       2.2028      1.00000
    275       3.7509      0.00000
    276       3.7820      0.00000
```

The moments within the atoms' spheres, in μB, are +4.48 on Mn, +4.48 on Mn, +4.48 on Mn, +4.48 on Mn, +1.69 on Ni, +1.70 on Ni, −1.68 on Ni, −1.68 on Ni, −0.67 on Cu, −0.67 on Cu, −0.67 on Cu and −0.67 on Cu, and the gap is 1.548 eV. Every supercell is held at this cell's net moment, 16 μB for each cell in it, and takes these edges' wave vectors. The supercells' energies can't be compared with this one, as their cutoff and wave vectors differ.

### The supercells and their phonons

A displaced supercell samples only the phonons whose waves fit it, so it should be wide in every direction. Among the multiples of the cell of its size, the roundest was taken. There is no smaller one to check it against.

| Supercell | Atoms | Rows, in the cell's vectors | Lengths (Å) | Volume (Å³) |
| --- | --- | --- | --- | --- |
| Main | 54 | 1 0 0; 0 1 0; 0 0 1 | 6.23, 12.16, 15.69 | 1129 |

The phonons come from PET-MAD, a potential learned from r²SCAN, which is the one meant here unless another is named, by displacements of 0.02 Å at DFT's lattice. Relaxed in it, the atoms moved by up to 0.74 Å, to another structure, so its curvatures were taken at DFT's own positions, where its forces reach 1.45 eV/Å. The main supercell has 159 modes besides the translations, of which 2 lie under 0.25 THz or are imaginary and are given no amplitude. Their frequencies in THz are:

```
1.74i 0.83i 0.31 0.96 1.17 1.28 1.35 1.37 1.47 1.54 1.57 1.73 1.82 1.86 1.93 2.02
2.08 2.16 2.17 2.18 2.19 2.21 2.24 2.38 2.58 2.65 2.76 2.79 2.81 2.87 2.88 2.94
3.00 3.08 3.09 3.13 3.14 3.19 3.22 3.25 3.27 3.35 3.42 3.48 3.53 3.54 3.56 3.61
3.68 3.68 3.69 3.71 3.74 3.84 3.85 3.85 3.89 3.90 3.96 3.98 4.00 4.03 4.08 4.10
4.12 4.21 4.22 4.24 4.26 4.30 4.36 4.39 4.45 4.48 4.49 4.56 4.59 4.60 4.63 4.64
4.69 4.71 4.77 4.79 4.85 4.87 4.91 4.92 4.93 5.01 5.03 5.09 5.10 5.15 5.19 5.23
5.26 5.27 5.32 5.35 5.36 5.37 5.50 5.54 5.58 5.66 5.69 5.79 5.81 5.88 6.04 6.11
6.13 6.16 6.18 6.26 6.32 6.38 6.40 6.45 6.46 6.49 6.56 6.58 6.61 6.66 6.68 6.75
6.88 6.89 6.94 7.11 7.20 7.23 7.27 7.30 7.36 7.39 7.41 7.43 7.50 7.57 7.63 7.65
7.66 7.69 7.70 7.74 7.76 7.84 7.91 8.04 8.07 8.13 8.31 8.42 8.54 8.88 8.89
```

A mode of angular frequency ω has the mean square amplitude σ² = (ħ/2ω) coth(ħω/2kT), in coordinates weighted by the square root of the mass. Summed over the modes, that gives each element's root mean square displacement along one axis, in pm:

| T (K) | Cl | Mn | Ni | Cu | Zn |
| --- | --- | --- | --- | --- | --- |
| 0 | 5.8 | 5.8 | 4.8 | 5.1 | 5.4 |
| 75 | 7.8 | 10.9 | 6.5 | 6.8 | 8.6 |
| 150 | 10.2 | 15.1 | 8.6 | 9.0 | 11.8 |
| 300 | 14.1 | 21.2 | 11.9 | 12.5 | 16.5 |
| 600 | 19.8 | 29.9 | 16.7 | 17.6 | 23.2 |

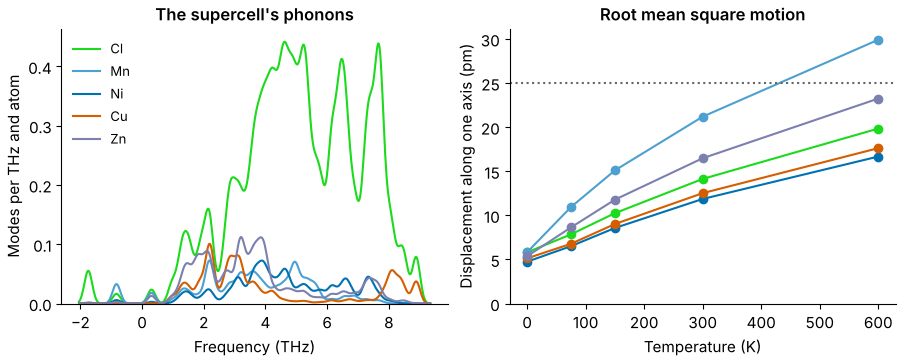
The phonons from which the supercell of 54 atoms is displaced, divided among the elements by their shares of each mode's kinetic energy (left), and each element's harmonic motion (right). Temperatures at which any element passes the dotted line aren't used.

Harmonic motion is taken as a guide only up to 25 pm, and the supercells are displaced as at 0, 150 and 300 K.

### The main supercell, of 54 atoms

At rest its 532 electrons fill 274 and 258 bands in the two spins. VASP's settings, its cycles and its levels round the gap were:

```
ENCUT = 500
EDIFF = 1.62e-05
NBANDS = 323
ISMEAR = 0
SIGMA = 0.02
ISPIN = 2
NUPDOWN = 16
LDAU = True
LDAUL = -1 2 2 2 -1
LDAUU = 0.0 1.7 2.3 3.3 0.0
METAGGA = R2SCAN
LUSE_VDW = True
BPARAM = 11.95
CPARAM = 0.0093
ISYM = -1
```

```
       N       E                     dE             d eps       ncg     rms          rms(c)
DAV:   1     0.120125883424E+05    0.12013E+05   -0.20435E+05  5280   0.255E+03
DAV:   2     0.292411086190E+04   -0.90885E+04   -0.84730E+04  5550   0.109E+03
DAV:   3     0.200833838643E+03   -0.27233E+04   -0.25318E+04  7125   0.672E+02
DAV:   4    -0.450659719833E+03   -0.65149E+03   -0.59030E+03  7860   0.404E+02
DAV:   5    -0.577351154721E+03   -0.12669E+03   -0.12211E+03  7860   0.229E+02
DAV:   6    -0.609684683434E+03   -0.32334E+02   -0.31679E+02  7920   0.126E+02    0.608E+01
DAV:   7    -0.474420390692E+03    0.13526E+03   -0.44857E+02  7410   0.210E+02    0.530E+01
DAV:   8    -0.461809333061E+03    0.12611E+02   -0.82024E+01  7275   0.143E+02    0.224E+01
DAV:   9    -0.466504086183E+03   -0.46948E+01   -0.25451E+01  7860   0.536E+01    0.155E+01
DAV:  10    -0.468496158970E+03   -0.19921E+01   -0.11123E+01  7830   0.484E+01    0.851E+00
DAV:  11    -0.469169879744E+03   -0.67372E+00   -0.84055E+00  7860   0.292E+01    0.529E+00
DAV:  12    -0.469679999921E+03   -0.51012E+00   -0.23347E+00  7185   0.195E+01    0.299E+00
DAV:  13    -0.469801037980E+03   -0.12104E+00   -0.65463E-01  7410   0.873E+00    0.166E+00
DAV:  14    -0.469789854618E+03    0.11183E-01   -0.19818E-01  7845   0.449E+00    0.995E-01
DAV:  15    -0.469788444766E+03    0.14099E-02   -0.77311E-02  7890   0.231E+00    0.521E-01
DAV:  16    -0.469787844293E+03    0.60047E-03   -0.21327E-02  7050   0.318E+00    0.318E-01
DAV:  17    -0.469787283045E+03    0.56125E-03   -0.12235E-02  7875   0.130E+00    0.170E-01
DAV:  18    -0.469787292653E+03   -0.96083E-05   -0.45139E-03  7125   0.126E+00    0.132E-01
DAV:  19    -0.469787095818E+03    0.19684E-03   -0.16126E-03  7770   0.349E-01    0.904E-02
DAV:  20    -0.469786828393E+03    0.26743E-03   -0.54213E-04  6540   0.502E-01    0.531E-02
DAV:  21    -0.469786772399E+03    0.55994E-04   -0.55737E-04  7095   0.371E-01    0.370E-02
DAV:  22    -0.469786804176E+03   -0.31777E-04   -0.31555E-04  7005   0.259E-01    0.274E-02
DAV:  23    -0.469786824299E+03   -0.20122E-04   -0.72630E-05  4200   0.104E-01    0.237E-02
DAV:  24    -0.469786861433E+03   -0.37134E-04   -0.19120E-05  3420   0.178E-01    0.119E-02
DAV:  25    -0.469786859596E+03    0.18362E-05   -0.41679E-05  3645   0.166E-01
   1 F= -.46978686E+03 E0= -.46978686E+03  d E =-.261543E-15  mag=    16.0001
```

```
 spin component 1
 k-point     2 :       0.0000    0.0000    0.0000
  band No.  band energies     occupation
    269       2.0333      1.00000
    270       2.0585      1.00000
    271       2.0772      1.00000
    272       2.0995      1.00000
    273       2.1763      1.00000
    274       2.2113      1.00000
    275       3.7421      0.00000
    276       3.7737      0.00000
    277       3.8941      0.00000
    278       3.9474      0.00000
    279       5.2339      0.00000
    280       5.3062      0.00000
 spin component 1
 k-point     3 :       0.0000    0.0000   -0.5000
  band No.  band energies     occupation
    269       2.0353      1.00000
    270       2.0479      1.00000
    271       2.0709      1.00000
    272       2.1024      1.00000
    273       2.1746      1.00000
    274       2.2113      1.00000
    275       3.7420      0.00000
    276       3.7722      0.00000
    277       3.8928      0.00000
    278       3.9475      0.00000
    279       5.2340      0.00000
    280       5.3061      0.00000
```
The first 9 valence levels, from the gap outwards: 2.2113 2.1763 2.0995 2.0772 2.0585 2.0333 1.9611 1.8791 1.8665

In the supercell's zone the valence edge lies at Γ in spin 1, and the conduction edge at (0, 0, −0.5) in spin 1. The gap at rest is 3.7420 − 2.2113 = 1.5307 eV, the energy is −469.7869 eV, and the root mean square force 0.050 eV/Å.

Vibrations mix levels that are closer than a phonon's energy, which here reaches 37 meV. So each edge is followed as the mean of a group of levels, cut off at the widest spacing that starts within 37 meV of the edge and ends beyond 35 meV. That is the mean of 2 levels within 0.035 eV for the valence edge, at 2.1938 eV, and the mean of 2 levels within 0.030 eV for the conduction edge, at 3.7571 eV. Their separation at rest is 1.5633 eV, and its change is taken as the gap's shift.

#### Main supercell at 0 K

Pattern 1, forward: 28 cycles, energy −468.6831 eV, root mean square force 0.335 eV/Å.

```
 spin component 1
 k-point     2 :       0.0000    0.0000    0.0000
  band No.  band energies     occupation
    269       1.9721      1.00000
    270       1.9997      1.00000
    271       2.0792      1.00000
    272       2.1276      1.00000
    273       2.1367      1.00000
    274       2.1709      1.00000
    275       3.7149      0.00000
    276       3.8434      0.00000
    277       4.0154      0.00000
    278       4.0659      0.00000
    279       5.2666      0.00000
    280       5.3858      0.00000
 spin component 1
 k-point     3 :       0.0000    0.0000   -0.5000
  band No.  band energies     occupation
    269       1.9537      1.00000
    270       2.0159      1.00000
    271       2.0686      1.00000
    272       2.1251      1.00000
    273       2.1362      1.00000
    274       2.1698      1.00000
    275       3.7140      0.00000
    276       3.8429      0.00000
    277       4.0140      0.00000
    278       4.0660      0.00000
    279       5.2667      0.00000
    280       5.3859      0.00000
```
The first 9 valence levels, from the gap outwards: 2.1709 2.1367 2.1276 2.0792 1.9997 1.9721 1.9028 1.8269 1.7966

Pattern 1, reversed: 23 cycles, energy −468.7033 eV, root mean square force 0.326 eV/Å.

```
 spin component 1
 k-point     2 :       0.0000    0.0000    0.0000
  band No.  band energies     occupation
    269       2.0396      1.00000
    270       2.0637      1.00000
    271       2.1604      1.00000
    272       2.2414      1.00000
    273       2.3020      1.00000
    274       2.3215      1.00000
    275       3.6392      0.00000
    276       3.7156      0.00000
    277       3.7814      0.00000
    278       3.8581      0.00000
    279       4.9947      0.00000
    280       5.1015      0.00000
 spin component 1
 k-point     3 :       0.0000    0.0000   -0.5000
  band No.  band energies     occupation
    269       2.0440      1.00000
    270       2.0637      1.00000
    271       2.1508      1.00000
    272       2.2396      1.00000
    273       2.3020      1.00000
    274       2.3254      1.00000
    275       3.6387      0.00000
    276       3.7149      0.00000
    277       3.7798      0.00000
    278       3.8582      0.00000
    279       4.9947      0.00000
    280       5.1017      0.00000
```
The first 9 valence levels, from the gap outwards: 2.3215 2.3020 2.2414 2.1604 2.0637 2.0396 1.9643 1.9219 1.7833

Pattern 2, forward: 23 cycles, energy −468.7283 eV, root mean square force 0.337 eV/Å.

```
 spin component 1
 k-point     2 :       0.0000    0.0000    0.0000
  band No.  band energies     occupation
    269       2.0164      1.00000
    270       2.0366      1.00000
    271       2.0938      1.00000
    272       2.1127      1.00000
    273       2.1455      1.00000
    274       2.2656      1.00000
    275       3.7248      0.00000
    276       3.7580      0.00000
    277       4.0421      0.00000
    278       4.1977      0.00000
    279       5.1990      0.00000
    280       5.3791      0.00000
 spin component 1
 k-point     3 :       0.0000    0.0000   -0.5000
  band No.  band energies     occupation
    269       2.0216      1.00000
    270       2.0303      1.00000
    271       2.0925      1.00000
    272       2.1018      1.00000
    273       2.1437      1.00000
    274       2.2685      1.00000
    275       3.7250      0.00000
    276       3.7562      0.00000
    277       4.0417      0.00000
    278       4.1973      0.00000
    279       5.1989      0.00000
    280       5.3787      0.00000
```
The first 9 valence levels, from the gap outwards: 2.2656 2.1455 2.1127 2.0938 2.0366 2.0164 1.8898 1.8299 1.7596

Pattern 2, reversed: 24 cycles, energy −468.7788 eV, root mean square force 0.311 eV/Å.

```
 spin component 1
 k-point     2 :       0.0000    0.0000    0.0000
  band No.  band energies     occupation
    269       2.0199      1.00000
    270       2.0424      1.00000
    271       2.1466      1.00000
    272       2.2386      1.00000
    273       2.2887      1.00000
    274       2.3582      1.00000
    275       3.6517      0.00000
    276       3.7288      0.00000
    277       3.7683      0.00000
    278       3.7895      0.00000
    279       5.1664      0.00000
    280       5.2100      0.00000
 spin component 1
 k-point     3 :       0.0000    0.0000   -0.5000
  band No.  band energies     occupation
    269       2.0149      1.00000
    270       2.0411      1.00000
    271       2.1437      1.00000
    272       2.2360      1.00000
    273       2.2883      1.00000
    274       2.3587      1.00000
    275       3.6500      0.00000
    276       3.7284      0.00000
    277       3.7668      0.00000
    278       3.7896      0.00000
    279       5.1665      0.00000
    280       5.2100      0.00000
```
The first 9 valence levels, from the gap outwards: 2.3582 2.2887 2.2386 2.1466 2.0424 2.0199 1.9029 1.8902 1.8124

Pattern 3, forward: 25 cycles, energy −468.6028 eV, root mean square force 0.348 eV/Å.

```
 spin component 1
 k-point     2 :       0.0000    0.0000    0.0000
  band No.  band energies     occupation
    269       2.0236      1.00000
    270       2.0614      1.00000
    271       2.1191      1.00000
    272       2.2256      1.00000
    273       2.2998      1.00000
    274       2.4613      1.00000
    275       3.8223      0.00000
    276       3.8841      0.00000
    277       3.9492      0.00000
    278       4.2131      0.00000
    279       5.1305      0.00000
    280       5.1922      0.00000
 spin component 1
 k-point     3 :       0.0000    0.0000   -0.5000
  band No.  band energies     occupation
    269       2.0196      1.00000
    270       2.0645      1.00000
    271       2.1151      1.00000
    272       2.2211      1.00000
    273       2.2997      1.00000
    274       2.4605      1.00000
    275       3.8211      0.00000
    276       3.8832      0.00000
    277       3.9488      0.00000
    278       4.2127      0.00000
    279       5.1305      0.00000
    280       5.1920      0.00000
```
The first 9 valence levels, from the gap outwards: 2.4613 2.2998 2.2256 2.1191 2.0614 2.0236 1.9972 1.9579 1.8284

Pattern 3, reversed: 28 cycles, energy −468.5996 eV, root mean square force 0.354 eV/Å.

```
 spin component 1
 k-point     2 :       0.0000    0.0000    0.0000
  band No.  band energies     occupation
    269       1.8993      1.00000
    270       2.0062      1.00000
    271       2.0807      1.00000
    272       2.1141      1.00000
    273       2.1366      1.00000
    274       2.2809      1.00000
    275       3.5351      0.00000
    276       3.5600      0.00000
    277       3.7002      0.00000
    278       3.8381      0.00000
    279       5.2875      0.00000
    280       5.3735      0.00000
 spin component 1
 k-point     3 :       0.0000    0.0000   -0.5000
  band No.  band energies     occupation
    269       1.9006      1.00000
    270       2.0031      1.00000
    271       2.0780      1.00000
    272       2.1095      1.00000
    273       2.1344      1.00000
    274       2.2814      1.00000
    275       3.5352      0.00000
    276       3.5587      0.00000
    277       3.6992      0.00000
    278       3.8376      0.00000
    279       5.2876      0.00000
    280       5.3733      0.00000
```
The first 9 valence levels, from the gap outwards: 2.2809 2.1366 2.1141 2.0807 2.0062 1.8993 1.8582 1.7797 1.7537

| Pattern | Separation, forward (eV) | Reversed (eV) | Their mean (eV) | Less that at rest (meV) | Valence edge's shift (meV) | Conduction edge's shift (meV) |
| --- | --- | --- | --- | --- | --- | --- |
| 1 | 1.6247 | 1.3651 | 1.4949 | −68.5 | +39.0 | −29.5 |
| 2 | 1.5351 | 1.3657 | 1.4504 | −112.9 | +70.7 | −42.2 |
| 3 | 1.4716 | 1.3382 | 1.4049 | −158.4 | +100.8 | −57.6 |

The mean shift of the gap is −113.3 meV, with a standard error of 26.0 meV over the 3 patterns.

#### Main supercell at 150 K

Pattern 1, forward: 24 cycles, energy −467.0478 eV, root mean square force 0.566 eV/Å.

```
 spin component 1
 k-point     2 :       0.0000    0.0000    0.0000
  band No.  band energies     occupation
    269       1.9470      1.00000
    270       2.0149      1.00000
    271       2.0286      1.00000
    272       2.0439      1.00000
    273       2.1420      1.00000
    274       2.1571      1.00000
    275       3.7232      0.00000
    276       3.8165      0.00000
    277       3.9911      0.00000
    278       4.0954      0.00000
    279       5.2293      0.00000
    280       5.3772      0.00000
 spin component 1
 k-point     3 :       0.0000    0.0000   -0.5000
  band No.  band energies     occupation
    269       1.9388      1.00000
    270       2.0058      1.00000
    271       2.0334      1.00000
    272       2.0388      1.00000
    273       2.1367      1.00000
    274       2.1568      1.00000
    275       3.7224      0.00000
    276       3.8160      0.00000
    277       3.9904      0.00000
    278       4.0951      0.00000
    279       5.2294      0.00000
    280       5.3776      0.00000
```
The first 9 valence levels, from the gap outwards: 2.1571 2.1420 2.0439 2.0286 2.0149 1.9470 1.8836 1.7789 1.7607

Pattern 1, reversed: 24 cycles, energy −467.2082 eV, root mean square force 0.515 eV/Å.

```
 spin component 1
 k-point     2 :       0.0000    0.0000    0.0000
  band No.  band energies     occupation
    269       2.0409      1.00000
    270       2.0642      1.00000
    271       2.1460      1.00000
    272       2.2048      1.00000
    273       2.3543      1.00000
    274       2.3915      1.00000
    275       3.5849      0.00000
    276       3.6701      0.00000
    277       3.7371      0.00000
    278       3.8496      0.00000
    279       4.9313      0.00000
    280       5.0510      0.00000
 spin component 1
 k-point     3 :       0.0000    0.0000   -0.5000
  band No.  band energies     occupation
    269       2.0478      1.00000
    270       2.0663      1.00000
    271       2.1347      1.00000
    272       2.2057      1.00000
    273       2.3532      1.00000
    274       2.3951      1.00000
    275       3.5845      0.00000
    276       3.6695      0.00000
    277       3.7353      0.00000
    278       3.8499      0.00000
    279       4.9313      0.00000
    280       5.0512      0.00000
```
The first 9 valence levels, from the gap outwards: 2.3915 2.3543 2.2048 2.1460 2.0642 2.0409 1.9261 1.8584 1.7738

Pattern 2, forward: 24 cycles, energy −467.3874 eV, root mean square force 0.511 eV/Å.

```
 spin component 1
 k-point     2 :       0.0000    0.0000    0.0000
  band No.  band energies     occupation
    269       1.9566      1.00000
    270       2.0559      1.00000
    271       2.0978      1.00000
    272       2.1675      1.00000
    273       2.1948      1.00000
    274       2.3227      1.00000
    275       3.6960      0.00000
    276       3.7326      0.00000
    277       4.0989      0.00000
    278       4.2289      0.00000
    279       5.1555      0.00000
    280       5.4020      0.00000
 spin component 1
 k-point     3 :       0.0000    0.0000   -0.5000
  band No.  band energies     occupation
    269       1.9584      1.00000
    270       2.0539      1.00000
    271       2.0946      1.00000
    272       2.1582      1.00000
    273       2.1947      1.00000
    274       2.3260      1.00000
    275       3.6962      0.00000
    276       3.7307      0.00000
    277       4.0985      0.00000
    278       4.2285      0.00000
    279       5.1554      0.00000
    280       5.4015      0.00000
```
The first 9 valence levels, from the gap outwards: 2.3227 2.1948 2.1675 2.0978 2.0559 1.9566 1.8810 1.7848 1.7533

Pattern 2, reversed: 24 cycles, energy −467.5077 eV, root mean square force 0.458 eV/Å.

```
 spin component 1
 k-point     2 :       0.0000    0.0000    0.0000
  band No.  band energies     occupation
    269       1.9682      1.00000
    270       2.0234      1.00000
    271       2.1495      1.00000
    272       2.2109      1.00000
    273       2.3108      1.00000
    274       2.4234      1.00000
    275       3.5831      0.00000
    276       3.7070      0.00000
    277       3.7404      0.00000
    278       3.7543      0.00000
    279       5.1048      0.00000
    280       5.1581      0.00000
 spin component 1
 k-point     3 :       0.0000    0.0000   -0.5000
  band No.  band energies     occupation
    269       1.9606      1.00000
    270       2.0230      1.00000
    271       2.1514      1.00000
    272       2.1996      1.00000
    273       2.3121      1.00000
    274       2.4233      1.00000
    275       3.5815      0.00000
    276       3.7057      0.00000
    277       3.7406      0.00000
    278       3.7536      0.00000
    279       5.1048      0.00000
    280       5.1582      0.00000
```
The first 9 valence levels, from the gap outwards: 2.4234 2.3108 2.2109 2.1495 2.0234 1.9682 1.9042 1.8192 1.7488

Pattern 3, forward: 23 cycles, energy −467.1791 eV, root mean square force 0.524 eV/Å.

```
 spin component 1
 k-point     2 :       0.0000    0.0000    0.0000
  band No.  band energies     occupation
    269       2.0297      1.00000
    270       2.0414      1.00000
    271       2.1566      1.00000
    272       2.2817      1.00000
    273       2.3192      1.00000
    274       2.5207      1.00000
    275       3.8153      0.00000
    276       3.8874      0.00000
    277       3.9863      0.00000
    278       4.2649      0.00000
    279       5.0759      0.00000
    280       5.1229      0.00000
 spin component 1
 k-point     3 :       0.0000    0.0000   -0.5000
  band No.  band energies     occupation
    269       2.0253      1.00000
    270       2.0463      1.00000
    271       2.1567      1.00000
    272       2.2769      1.00000
    273       2.3185      1.00000
    274       2.5209      1.00000
    275       3.8141      0.00000
    276       3.8864      0.00000
    277       3.9861      0.00000
    278       4.2647      0.00000
    279       5.0759      0.00000
    280       5.1229      0.00000
```
The first 9 valence levels, from the gap outwards: 2.5207 2.3192 2.2817 2.1566 2.0414 2.0297 1.9652 1.8998 1.7960

Pattern 3, reversed: 25 cycles, energy −467.1078 eV, root mean square force 0.542 eV/Å.

```
 spin component 1
 k-point     2 :       0.0000    0.0000    0.0000
  band No.  band energies     occupation
    269       1.8753      1.00000
    270       1.9487      1.00000
    271       2.0821      1.00000
    272       2.1055      1.00000
    273       2.1182      1.00000
    274       2.3138      1.00000
    275       3.4329      0.00000
    276       3.4867      0.00000
    277       3.6412      0.00000
    278       3.8000      0.00000
    279       5.2798      0.00000
    280       5.4058      0.00000
 spin component 1
 k-point     3 :       0.0000    0.0000   -0.5000
  band No.  band energies     occupation
    269       1.8808      1.00000
    270       1.9515      1.00000
    271       2.0785      1.00000
    272       2.0982      1.00000
    273       2.1151      1.00000
    274       2.3139      1.00000
    275       3.4326      0.00000
    276       3.4859      0.00000
    277       3.6405      0.00000
    278       3.7995      0.00000
    279       5.2798      0.00000
    280       5.4057      0.00000
```
The first 9 valence levels, from the gap outwards: 2.3138 2.1182 2.1055 2.0821 1.9487 1.8753 1.8444 1.8178 1.7618

| Pattern | Separation, forward (eV) | Reversed (eV) | Their mean (eV) | Less that at rest (meV) | Valence edge's shift (meV) | Conduction edge's shift (meV) |
| --- | --- | --- | --- | --- | --- | --- |
| 1 | 1.6197 | 1.2541 | 1.4369 | −126.4 | +67.4 | −59.0 |
| 2 | 1.4547 | 1.2765 | 1.3656 | −197.7 | +119.1 | −78.6 |
| 3 | 1.4303 | 1.2432 | 1.3368 | −226.5 | +124.2 | −102.4 |

The mean shift of the gap is −183.6 meV, with a standard error of 29.7 meV over the 3 patterns.

#### Main supercell at 300 K

Pattern 1, forward: 26 cycles, energy −464.4544 eV, root mean square force 0.910 eV/Å.

```
 spin component 1
 k-point     2 :       0.0000    0.0000    0.0000
  band No.  band energies     occupation
    269       1.9356      1.00000
    270       1.9761      1.00000
    271       2.0226      1.00000
    272       2.0674      1.00000
    273       2.1209      1.00000
    274       2.1569      1.00000
    275       3.7165      0.00000
    276       3.7871      0.00000
    277       3.9681      0.00000
    278       4.1430      0.00000
    279       5.1583      0.00000
    280       5.3460      0.00000
 spin component 1
 k-point     3 :       0.0000    0.0000   -0.5000
  band No.  band energies     occupation
    269       1.9256      1.00000
    270       1.9603      1.00000
    271       2.0207      1.00000
    272       2.0651      1.00000
    273       2.1159      1.00000
    274       2.1565      1.00000
    275       3.7159      0.00000
    276       3.7866      0.00000
    277       3.9677      0.00000
    278       4.1425      0.00000
    279       5.1586      0.00000
    280       5.3465      0.00000
```
The first 9 valence levels, from the gap outwards: 2.1569 2.1209 2.0674 2.0226 1.9761 1.9356 1.8482 1.8066 1.7599

Pattern 1, reversed: 26 cycles, energy −464.9134 eV, root mean square force 0.781 eV/Å.

```
 spin component 1
 k-point     2 :       0.0000    0.0000    0.0000
  band No.  band energies     occupation
    269       2.0385      1.00000
    270       2.0628      1.00000
    271       2.1567      1.00000
    272       2.2436      1.00000
    273       2.4084      1.00000
    274       2.4681      1.00000
    275       3.5032      0.00000
    276       3.5963      0.00000
    277       3.6604      0.00000
    278       3.8541      0.00000
    279       4.8183      0.00000
    280       4.9658      0.00000
 spin component 1
 k-point     3 :       0.0000    0.0000   -0.5000
  band No.  band energies     occupation
    269       2.0407      1.00000
    270       2.0670      1.00000
    271       2.1450      1.00000
    272       2.2460      1.00000
    273       2.4093      1.00000
    274       2.4697      1.00000
    275       3.5029      0.00000
    276       3.5959      0.00000
    277       3.6584      0.00000
    278       3.8545      0.00000
    279       4.8182      0.00000
    280       4.9660      0.00000
```
The first 9 valence levels, from the gap outwards: 2.4681 2.4084 2.2436 2.1567 2.0628 2.0385 1.9269 1.8206 1.7744

Pattern 2, forward: 29 cycles, energy −465.2487 eV, root mean square force 0.764 eV/Å.

```
 spin component 1
 k-point     2 :       0.0000    0.0000    0.0000
  band No.  band energies     occupation
    269       1.9114      1.00000
    270       2.1048      1.00000
    271       2.1200      1.00000
    272       2.2191      1.00000
    273       2.2375      1.00000
    274       2.3820      1.00000
    275       3.6627      0.00000
    276       3.6941      0.00000
    277       4.1719      0.00000
    278       4.2855      0.00000
    279       5.1167      0.00000
    280       5.4189      0.00000
 spin component 1
 k-point     3 :       0.0000    0.0000   -0.5000
  band No.  band energies     occupation
    269       1.9126      1.00000
    270       2.1057      1.00000
    271       2.1133      1.00000
    272       2.2123      1.00000
    273       2.2367      1.00000
    274       2.3854      1.00000
    275       3.6632      0.00000
    276       3.6920      0.00000
    277       4.1716      0.00000
    278       4.2851      0.00000
    279       5.1167      0.00000
    280       5.4184      0.00000
```
The first 9 valence levels, from the gap outwards: 2.3820 2.2375 2.2191 2.1200 2.1048 1.9114 1.8698 1.8486 1.7660

Pattern 2, reversed: 24 cycles, energy −465.4549 eV, root mean square force 0.678 eV/Å.

```
 spin component 1
 k-point     2 :       0.0000    0.0000    0.0000
  band No.  band energies     occupation
    269       1.9448      1.00000
    270       2.0323      1.00000
    271       2.1452      1.00000
    272       2.2220      1.00000
    273       2.3352      1.00000
    274       2.5140      1.00000
    275       3.4699      0.00000
    276       3.6559      0.00000
    277       3.6919      0.00000
    278       3.7370      0.00000
    279       5.0218      0.00000
    280       5.0886      0.00000
 spin component 1
 k-point     3 :       0.0000    0.0000   -0.5000
  band No.  band energies     occupation
    269       1.9337      1.00000
    270       2.0300      1.00000
    271       2.1468      1.00000
    272       2.2100      1.00000
    273       2.3370      1.00000
    274       2.5141      1.00000
    275       3.4681      0.00000
    276       3.6546      0.00000
    277       3.6920      0.00000
    278       3.7364      0.00000
    279       5.0218      0.00000
    280       5.0887      0.00000
```
The first 9 valence levels, from the gap outwards: 2.5140 2.3352 2.2220 2.1452 2.0323 1.9448 1.9065 1.8373 1.7985

Pattern 3, forward: 25 cycles, energy −464.8996 eV, root mean square force 0.792 eV/Å.

```
 spin component 1
 k-point     2 :       0.0000    0.0000    0.0000
  band No.  band energies     occupation
    269       2.0300      1.00000
    270       2.0895      1.00000
    271       2.1808      1.00000
    272       2.3543      1.00000
    273       2.3920      1.00000
    274       2.6618      1.00000
    275       3.7842      0.00000
    276       3.8762      0.00000
    277       4.0431      0.00000
    278       4.3320      0.00000
    279       4.9981      0.00000
    280       5.0421      0.00000
 spin component 1
 k-point     3 :       0.0000    0.0000   -0.5000
  band No.  band energies     occupation
    269       2.0311      1.00000
    270       2.0874      1.00000
    271       2.1825      1.00000
    272       2.3506      1.00000
    273       2.3914      1.00000
    274       2.6622      1.00000
    275       3.7832      0.00000
    276       3.8751      0.00000
    277       4.0430      0.00000
    278       4.3318      0.00000
    279       4.9981      0.00000
    280       5.0422      0.00000
```
The first 9 valence levels, from the gap outwards: 2.6618 2.3920 2.3543 2.1808 2.0895 2.0300 1.9447 1.8777 1.8637

Pattern 3, reversed: 30 cycles, energy −464.6552 eV, root mean square force 0.827 eV/Å.

```
 spin component 1
 k-point     2 :       0.0000    0.0000    0.0000
  band No.  band energies     occupation
    269       1.9362      1.00000
    270       2.0512      1.00000
    271       2.0611      1.00000
    272       2.1209      1.00000
    273       2.1451      1.00000
    274       2.3639      1.00000
    275       3.2980      0.00000
    276       3.3761      0.00000
    277       3.5506      0.00000
    278       3.7368      0.00000
    279       5.2741      0.00000
    280       5.4018      0.00000
 spin component 1
 k-point     3 :       0.0000    0.0000   -0.5000
  band No.  band energies     occupation
    269       1.9362      1.00000
    270       2.0495      1.00000
    271       2.0590      1.00000
    272       2.1166      1.00000
    273       2.1415      1.00000
    274       2.3639      1.00000
    275       3.2974      0.00000
    276       3.3754      0.00000
    277       3.5500      0.00000
    278       3.7364      0.00000
    279       5.2741      0.00000
    280       5.4017      0.00000
```
The first 9 valence levels, from the gap outwards: 2.3639 2.1451 2.1209 2.0611 2.0512 1.9362 1.8186 1.7879 1.7428

| Pattern | Separation, forward (eV) | Reversed (eV) | Their mean (eV) | Less that at rest (meV) | Valence edge's shift (meV) | Conduction edge's shift (meV) |
| --- | --- | --- | --- | --- | --- | --- |
| 1 | 1.6124 | 1.1111 | 1.3618 | −201.6 | +94.8 | −106.8 |
| 2 | 1.3678 | 1.1368 | 1.2523 | −311.0 | +173.4 | −137.6 |
| 3 | 1.3023 | 1.0819 | 1.1921 | −371.2 | +196.9 | −174.3 |

The mean shift of the gap is −294.6 meV, with a standard error of 49.7 meV over the 3 patterns.

### Wider groups of levels

Displacements also make the edge's levels repel those a little further out. That narrows the gap in the real crystal too, but a supercell holds only a few of those levels, and one that happens to lie close can push far too hard. In a flat band the outermost level is also just that of the site which the displacements favour most. The mean of a wider group, cut off at the widest spacing between 0.15 and 0.35 eV from the edge, has none of these effects among its own levels, real or not, though it keeps those with deeper ones, and may take in other bands that move differently. Its difference from the edge's own shift is counted as an error. In the main supercell the wide groups have 9 and 4 of the valence and conduction levels, whose means lie 1.7983 eV apart at rest.

| Supercell | T (K) | Pattern | Separation, forward (eV) | Reversed (eV) | Their mean less that at rest (meV) |
| --- | --- | --- | --- | --- | --- |
| Main | 0 | 1 | 1.9078 | 1.6592 | −14.8 |
| Main | 0 | 2 | 1.9134 | 1.6559 | −13.7 |
| Main | 0 | 3 | 1.8582 | 1.6677 | −35.3 |
| Main | 150 | 1 | 1.9330 | 1.6254 | −19.1 |
| Main | 150 | 2 | 1.9147 | 1.6333 | −24.3 |
| Main | 150 | 3 | 1.8756 | 1.6043 | −58.4 |
| Main | 300 | 1 | 1.9372 | 1.5529 | −53.3 |
| Main | 300 | 2 | 1.9020 | 1.5560 | −69.3 |
| Main | 300 | 3 | 1.8533 | 1.4867 | −128.3 |

### The amplitudes against DFT's forces

The displaced supercells also test the amplitudes. DFT's forces F do the work W = −F·u against the displacements u, which for harmonic motion is twice the energy E above rest. So 2E − W/2 is the quadratic part of DFT's energy, which should equal the potential's harmonic energy, and W/2 − E is the quartic part.

| T (K) | Pattern | Potential's harmonic energy (eV) | E, mean of the pair (eV) | W, mean of the pair (eV) | Quadratic part (eV) | Quartic part (eV) |
| --- | --- | --- | --- | --- | --- | --- |
| 0 | 1 | 0.781 | 1.094 | 2.227 | 1.074 | 0.020 |
| 0 | 2 | 0.781 | 1.033 | 2.106 | 1.013 | 0.020 |
| 0 | 3 | 0.781 | 1.186 | 2.401 | 1.171 | 0.015 |
| 150 | 1 | 1.235 | 2.659 | 5.564 | 2.536 | 0.123 |
| 150 | 2 | 1.235 | 2.339 | 4.883 | 2.237 | 0.102 |
| 150 | 3 | 1.235 | 2.643 | 5.493 | 2.540 | 0.103 |
| 300 | 1 | 2.145 | 5.103 | 11.085 | 4.663 | 0.440 |
| 300 | 2 | 2.145 | 4.435 | 9.588 | 4.076 | 0.359 |
| 300 | 3 | 2.145 | 5.009 | 10.766 | 4.636 | 0.373 |

The mean work over twice the potential's mean harmonic energy is r = 1.436 at 0 K, r = 2.152 at 150 K and r = 2.443 at 300 K. A ratio above 1, from either part, means that DFT's own amplitudes would be smaller. Their squares, and with them the shift, go as 1/√r at 0 K and nearer to 1/r when warm.

### Polar waves longer than the supercell

The Born charges haven't been calculated, so the part of the polar phonons whose waves are longer than the supercell isn't given. It would narrow the gap further.

### Thermal expansion

The supercells keep the static lattice. In the calculation of compression and biaxial strain, VASP's relaxations under pressure changed this polymorph's gap by dE/d ln V = 0.84 eV. The calculation of thermal expansion and heat capacity works to first order in the phonons' Grüneisen tensors, in the structure search's learned potential, which isn't PET-MAD. It gave the volume's expansion coefficient, in 10⁻⁶/K, as 48.4 at 100 K, 62.5 at 200 K and 66.2 at 300 K. That is joined by straight lines from zero at 0 K and integrated. This leaves out the expansion by zero-point motion, and takes the cell to swell in the shape in which it shrinks under pressure.

| T (K) | ΔV/V | Shift of the gap (meV) |
| --- | --- | --- |
| 150 | 0.00502 | 0.84 eV × 0.00502 = +4.2 |
| 300 | 0.01440 | 0.84 eV × 0.01440 = +12.1 |

### Error bars and the sum

The sampling error is the standard error over the patterns. The error from the choice of levels is the difference from the wide groups' mean shifts, of −21.3 meV at 0 K, −33.9 meV at 150 K and −83.6 meV at 300 K. The error from the amplitudes is the shift times |1/√r − 1| at 0 K, and times |1/r − 1| above.

| T (K) | Sampling (meV) | Choice of levels (meV) | Supercell's size, by the wider groups (meV) | Amplitudes (meV) | In quadrature (meV) | DFT's restoring work over the harmonic one |
| --- | --- | --- | --- | --- | --- | --- |
| 0 | 26.0 | 92.0 | not tested | 18.8 | 97.4 | 1.44 |
| 150 | 29.7 | 149.6 | not tested | 98.2 | 181.4 | 2.15 |
| 300 | 49.7 | 211.0 | not tested | 174.0 | 277.9 | 2.44 |

The parts add up as follows, and their bars in quadrature.

| T (K) | In the supercell (meV) | By expansion (meV) | In all (meV) |
| --- | --- | --- | --- |
| 0 | −113 ± 97 | 0 | −113 ± 97 |
| 150, with strained bonds | −184 ± 181 | +4 | −180 ± 181 |
| 300, with strained bonds | −295 ± 278 | +12 | −283 ± 278 |

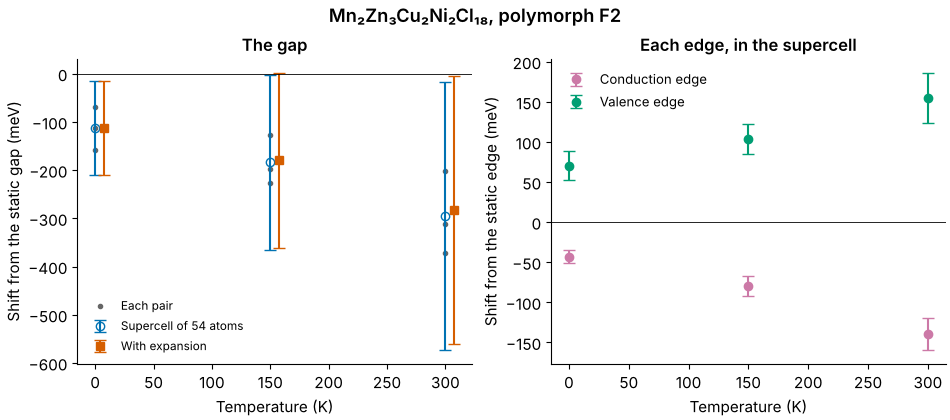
The gap's shift from its value with the atoms at rest, with its error bars (left), and each edge's shift in the main supercell, with its standard error (right). Points of one temperature are set a little apart. The harmonic points at 150 and 300 K have strained bonds.

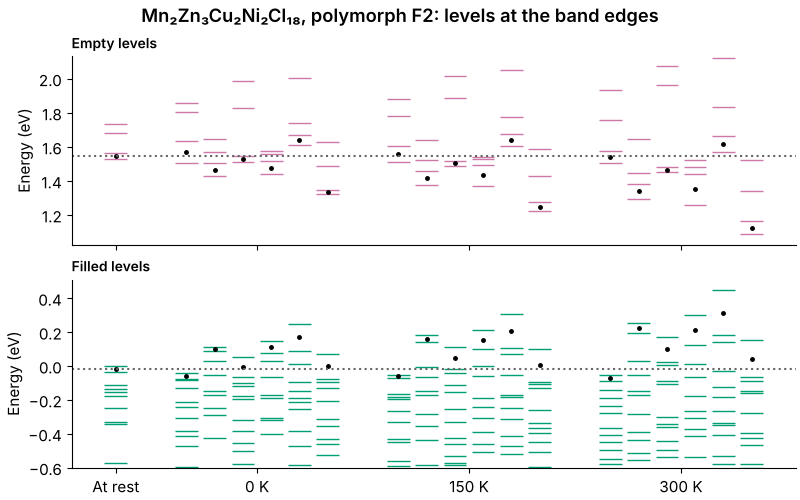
The levels at each band edge's wave vector in the main supercell, at rest and in each displaced arrangement that is used, measured from the highest filled level at rest. Black dots are the means that stand for the edges, and the dotted lines are those at rest.

### Limits

No bar covers the functional's error in the coupling, or the error of the expansion's part. Self-trapping, spin disorder and spin–orbit coupling are left out. Each edge is followed at one wave vector and in one spin, and another may pass it.

2 of the supercell's 159 modes are imaginary or under 0.25 THz in the potential. They are given no amplitude, so their part of the harmonic shift is missing and no bar covers it.

The potential has no minimum at this structure, as relaxing moved its atoms by up to 0.74 Å. Its curvatures were taken at DFT's positions, where its forces reach 1.45 eV/Å, and no dynamics was run in it. It has no spins.

At 0, 150 and 300 K DFT's restoring work is over 1.25 times the harmonic one. The amplitudes' error is then one-sided, towards a smaller shift. Rows where it is over 1.5 times are marked as strained. At 300 K the most shortened contact, Mn–Mn, closes from 3.61 to 2.85 Å.

The polar waves longer than the supercell are left out, and would narrow the gap further.

The expansion by zero-point motion is left out.

Harmonic motion would pass 25 pm at 600 K, so no harmonic displacements were made above 300 K.

### Wall time and hardware

Phonons by finite displacements in PET-MAD, supercells of 54 atoms: 65 s of wall time on 16 virtual x86-64 CPUs (Intel(R) Xeon(R) Processor), loading included

## Molecular dynamics of Mn2Zn3Cu2Ni2Cl18, polymorph F2

Classical molecular dynamics in a learned interatomic potential, by velocity Verlet with stochastic rescaling of the velocities and of the cell, which sample the constant-temperature, constant-pressure ensemble. It asks whether the structure survives heat, where it melts, and how its atoms move. The nuclei are classical, which overstates the heat capacity and the expansion of light or stiffly bound atoms near room temperature, and understates their motion. The potential has no explicit electrons or spins. The runs last tens of picoseconds in small boxes, so surviving them shows that nothing happens quickly, and says nothing of slow decomposition.

Polymorph F2 has several orderings. Only S469 was run, and it stands for orderings that have 75% of the weight at 300 K. No run is long enough for the orderings to come to equilibrium, so each keeps the one that it began with unless atoms are seen to move.

### The box

Relaxed again in the learned potential, the cell has 54 atoms, with a = 6.248, b = 12.179 and c = 15.715 Å, α = 75.8°, β = 84.1° and γ = 79.0°. Its volume is 21.036 Å³ per atom, 0.6% more than in r²SCAN+rVV10. This is the smallest cell with its shortest edges, and all directions below refer to it.

| Atom | Element | x | y | z |
| --- | --- | --- | --- | --- |
| 1 | Cl | 0.9298 | 0.8658 | 0.8171 |
| 2 | Cl | 0.7354 | 0.7980 | 0.5155 |
| 3 | Cl | 0.3885 | 0.9743 | 0.8716 |
| 4 | Cl | 0.4924 | 0.7568 | 0.7621 |
| 5 | Cl | 0.2934 | 0.7119 | 0.9704 |
| 6 | Cl | 0.1715 | 0.9104 | 0.5734 |
| 7 | Cl | 0.3019 | 0.2036 | 0.9787 |
| 8 | Cl | 0.0783 | 0.1432 | 0.6883 |
| 9 | Cl | 0.6975 | 0.3014 | 0.5313 |
| 10 | Cl | 0.8388 | 0.0902 | 0.9286 |
| 11 | Cl | 0.6105 | 0.0340 | 0.6334 |
| 12 | Cl | 0.5043 | 0.2524 | 0.7431 |
| 13 | Cl | 0.6054 | 0.5340 | 0.6464 |
| 14 | Cl | 0.3999 | 0.4885 | 0.8608 |
| 15 | Cl | 0.0425 | 0.6459 | 0.7039 |
| 16 | Cl | 0.1666 | 0.4104 | 0.5861 |
| 17 | Cl | 0.9455 | 0.3746 | 0.8050 |
| 18 | Cl | 0.8398 | 0.6024 | 0.9152 |
| 19 | Cl | 0.9408 | 0.8414 | 0.3040 |
| 20 | Cl | 0.7255 | 0.8206 | 0.0248 |
| 21 | Cl | 0.3779 | 0.9553 | 0.3592 |
| 22 | Cl | 0.4907 | 0.7299 | 0.2502 |
| 23 | Cl | 0.2851 | 0.6869 | 0.4581 |
| 24 | Cl | 0.1571 | 0.9368 | 0.0818 |
| 25 | Cl | 0.2726 | 0.1919 | 0.4767 |
| 26 | Cl | 0.0226 | 0.1461 | 0.1902 |
| 27 | Cl | 0.7550 | 0.3052 | 0.0327 |
| 28 | Cl | 0.8312 | 0.0692 | 0.4146 |
| 29 | Cl | 0.5831 | 0.0412 | 0.1400 |
| 30 | Cl | 0.4660 | 0.2527 | 0.2444 |
| 31 | Cl | 0.6393 | 0.5164 | 0.1380 |
| 32 | Cl | 0.3932 | 0.4713 | 0.3451 |
| 33 | Cl | 0.0544 | 0.6190 | 0.1980 |
| 34 | Cl | 0.1996 | 0.4122 | 0.0863 |
| 35 | Cl | 0.9195 | 0.3563 | 0.2974 |
| 36 | Cl | 0.8463 | 0.5778 | 0.4018 |
| 37 | Mn | 0.4996 | 0.9934 | 0.4953 |
| 38 | Mn | 0.9437 | 0.1084 | 0.5523 |
| 39 | Mn | 0.8329 | 0.3364 | 0.6668 |
| 40 | Mn | 0.2775 | 0.4506 | 0.7246 |
| 41 | Ni | 0.6116 | 0.7883 | 0.8937 |
| 42 | Ni | 0.3883 | 0.2221 | 0.6099 |
| 43 | Ni | 0.7239 | 0.5451 | 0.2718 |
| 44 | Ni | 0.1677 | 0.6560 | 0.3269 |
| 45 | Cu | 0.9434 | 0.1197 | 0.0581 |
| 46 | Cu | 0.3885 | 0.2260 | 0.1115 |
| 47 | Cu | 0.8335 | 0.3320 | 0.1653 |
| 48 | Cu | 0.2789 | 0.4383 | 0.2182 |
| 49 | Zn | 0.0556 | 0.8985 | 0.9490 |
| 50 | Zn | 0.7210 | 0.5669 | 0.7825 |
| 51 | Zn | 0.1665 | 0.6773 | 0.8383 |
| 52 | Zn | 0.6125 | 0.7663 | 0.3813 |
| 53 | Zn | 0.0569 | 0.8772 | 0.4372 |
| 54 | Zn | 0.4989 | 0.0113 | 0.0042 |

It was repeated 2×2×1 times, which gives 216 atoms and a box 12.2 Å wide at its narrowest. The time step was 3 fs, set by the lightest atom.

### Heating until it flows

Three independent runs began at 100 K and were heated at 20 K/ps at zero pressure, with the cell free to change size and shape. The first run's table has every element. Each row is a mean over 2 ps. An element's order is the projection of its 20 strongest Bragg amplitudes on those of the crystal at rest, Re Σ F(hkl) F₀(hkl)* / Σ |F₀(hkl)|². Vibration lowers it gently, and melting takes it to 0. Its move is the mean squared shift, in Å², of its atoms' mean positions since two rows before. The order counts as lost from where its mean over the atoms stays under 0.25, which sliding layers or turning groups can bring about too. The box flows from where every element's move stays over 1.5 Å².

| T (K) | Enthalpy (meV/atom) | V (Å³/atom) | Cl order | Mn order | Ni order | Cu order | Zn order | Mean order | Cl move | Mn move | Ni move | Cu move | Zn move |
| --- | --- | --- | --- | --- | --- | --- | --- | --- | --- | --- | --- | --- | --- |
| 120 | 0.0 | 21.162 | 0.97 | 0.99 | 0.99 | 0.99 | 0.98 | 0.98 | 0.00 | 0.00 | 0.00 | 0.00 | 0.00 |
| 160 | 8.8 | 21.259 | 0.96 | 0.99 | 0.99 | 0.99 | 0.97 | 0.97 | 0.00 | 0.00 | 0.00 | 0.00 | 0.00 |
| 199 | 20.7 | 21.163 | 0.96 | 0.98 | 0.98 | 0.98 | 0.97 | 0.96 | 0.00 | 0.00 | 0.00 | 0.00 | 0.00 |
| 239 | 33.1 | 21.457 | 0.94 | 0.98 | 0.98 | 0.98 | 0.95 | 0.95 | 0.00 | 0.00 | 0.00 | 0.00 | 0.00 |
| 279 | 41.8 | 21.424 | 0.93 | 0.97 | 0.98 | 0.98 | 0.94 | 0.94 | 0.00 | 0.00 | 0.00 | 0.00 | 0.00 |
| 319 | 53.4 | 21.368 | 0.92 | 0.97 | 0.97 | 0.97 | 0.93 | 0.93 | 0.00 | 0.00 | 0.00 | 0.00 | 0.00 |
| 358 | 62.3 | 21.554 | 0.90 | 0.96 | 0.97 | 0.97 | 0.92 | 0.92 | 0.00 | 0.00 | 0.00 | 0.00 | 0.00 |
| 398 | 74.1 | 21.697 | 0.89 | 0.96 | 0.96 | 0.97 | 0.90 | 0.91 | 0.00 | 0.00 | 0.00 | 0.00 | 0.00 |
| 438 | 85.0 | 21.744 | 0.87 | 0.95 | 0.95 | 0.96 | 0.90 | 0.89 | 0.00 | 0.00 | 0.00 | 0.00 | 0.00 |
| 478 | 97.4 | 21.913 | 0.86 | 0.95 | 0.96 | 0.96 | 0.90 | 0.89 | 0.00 | 0.00 | 0.00 | 0.00 | 0.00 |
| 518 | 105.4 | 22.005 | 0.85 | 0.95 | 0.95 | 0.96 | 0.89 | 0.88 | 0.00 | 0.00 | 0.00 | 0.01 | 0.01 |
| 557 | 116.4 | 22.187 | 0.84 | 0.94 | 0.95 | 0.95 | 0.87 | 0.86 | 0.00 | 0.00 | 0.00 | 0.00 | 0.01 |
| 597 | 127.4 | 21.974 | 0.83 | 0.94 | 0.94 | 0.95 | 0.86 | 0.86 | 0.01 | 0.00 | 0.00 | 0.00 | 0.01 |
| 637 | 138.2 | 22.125 | 0.81 | 0.93 | 0.93 | 0.94 | 0.83 | 0.84 | 0.00 | 0.00 | 0.00 | 0.00 | 0.01 |
| 677 | 150.2 | 22.285 | 0.78 | 0.91 | 0.91 | 0.93 | 0.79 | 0.81 | 0.01 | 0.00 | 0.01 | 0.01 | 0.02 |
| 716 | 162.8 | 22.347 | 0.77 | 0.91 | 0.90 | 0.92 | 0.79 | 0.80 | 0.01 | 0.01 | 0.01 | 0.01 | 0.03 |
| 756 | 176.7 | 22.608 | 0.74 | 0.91 | 0.91 | 0.91 | 0.77 | 0.78 | 0.01 | 0.01 | 0.01 | 0.01 | 0.03 |
| 796 | 184.7 | 22.305 | 0.75 | 0.90 | 0.89 | 0.92 | 0.78 | 0.79 | 0.01 | 0.01 | 0.01 | 0.01 | 0.04 |
| 836 | 208.0 | 22.904 | 0.72 | 0.90 | 0.90 | 0.90 | 0.76 | 0.77 | 0.01 | 0.01 | 0.01 | 0.01 | 0.03 |
| 876 | 207.0 | 22.897 | 0.72 | 0.89 | 0.90 | 0.90 | 0.78 | 0.77 | 0.02 | 0.01 | 0.01 | 0.02 | 0.07 |
| 915 | 223.1 | 22.927 | 0.72 | 0.87 | 0.89 | 0.90 | 0.74 | 0.76 | 0.02 | 0.04 | 0.01 | 0.01 | 0.03 |
| 955 | 227.9 | 22.916 | 0.71 | 0.90 | 0.90 | 0.91 | 0.74 | 0.75 | 0.03 | 0.02 | 0.02 | 0.05 | 0.11 |
| 995 | 250.5 | 23.129 | 0.70 | 0.87 | 0.89 | 0.92 | 0.71 | 0.74 | 0.01 | 0.04 | 0.01 | 0.01 | 0.06 |
| 1035 | 263.1 | 23.684 | 0.64 | 0.86 | 0.88 | 0.86 | 0.63 | 0.69 | 0.04 | 0.03 | 0.04 | 0.15 | 0.17 |
| 1074 | 278.6 | 23.685 | 0.66 | 0.84 | 0.85 | 0.87 | 0.66 | 0.70 | 0.04 | 0.09 | 0.02 | 0.04 | 0.13 |
| 1114 | 295.6 | 23.590 | 0.60 | 0.79 | 0.82 | 0.82 | 0.61 | 0.65 | 0.05 | 0.11 | 0.05 | 0.14 | 0.47 |
| 1154 | 285.7 | 23.909 | 0.62 | 0.84 | 0.84 | 0.86 | 0.66 | 0.68 | 0.04 | 0.06 | 0.03 | 0.06 | 0.14 |
| 1194 | 308.1 | 24.242 | 0.57 | 0.83 | 0.81 | 0.76 | 0.65 | 0.63 | 0.08 | 0.08 | 0.08 | 0.18 | 0.33 |
| 1234 | 323.8 | 24.460 | 0.52 | 0.81 | 0.79 | 0.73 | 0.50 | 0.58 | 0.10 | 0.04 | 0.10 | 0.29 | 0.46 |
| 1273 | 367.7 | 24.927 | 0.50 | 0.73 | 0.72 | 0.68 | 0.49 | 0.55 | 0.16 | 0.30 | 0.33 | 0.74 | 0.82 |
| 1313 | 386.6 | 24.939 | 0.44 | 0.71 | 0.69 | 0.61 | 0.47 | 0.49 | 0.22 | 0.20 | 0.52 | 1.42 | 1.19 |
| 1353 | 402.8 | 25.239 | 0.40 | 0.67 | 0.70 | 0.49 | 0.43 | 0.45 | 0.30 | 0.99 | 0.17 | 3.36 | 3.34 |
| 1393 | 451.7 | 26.377 | 0.25 | 0.47 | 0.58 | 0.30 | 0.22 | 0.29 | 1.11 | 1.99 | 0.93 | 5.94 | 3.74 |
| 1433 | 494.8 | 28.621 | 0.03 | 0.13 | 0.15 | 0.13 | 0.04 | 0.06 | 4.81 | 8.21 | 3.24 | 10.45 | 9.47 |
| 1472 | 523.7 | 30.118 | -0.01 | 0.08 | 0.09 | 0.04 | -0.01 | 0.01 | 17.51 | 22.87 | 11.06 | 19.14 | 19.93 |
| 1512 | 543.8 | 31.732 | -0.01 | 0.06 | 0.04 | 0.00 | 0.01 | 0.00 | 24.70 | 19.22 | 19.04 | 33.30 | 25.58 |
| 1552 | 568.1 | 33.139 | 0.00 | -0.04 | -0.01 | 0.03 | 0.00 | 0.00 | 21.32 | 12.38 | 22.51 | 25.26 | 13.76 |
| 1592 | 564.4 | 34.749 | 0.01 | 0.05 | -0.02 | 0.00 | 0.01 | 0.01 | 22.29 | 20.51 | 19.46 | 28.19 | 16.33 |

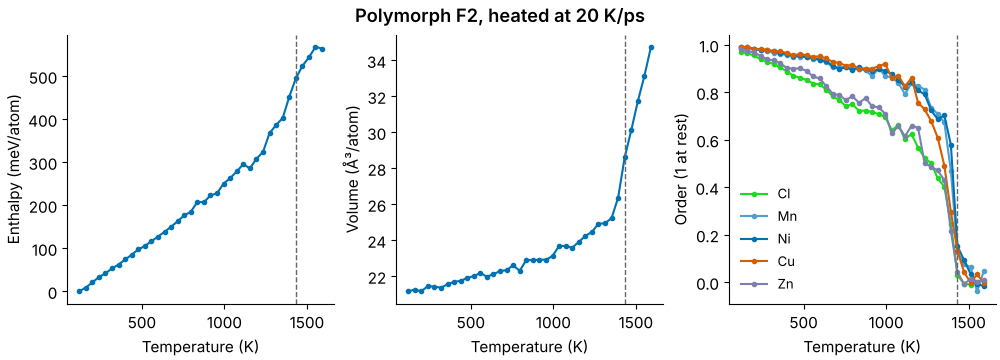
The enthalpy (from the first point), volume and each element's order as polymorph F2 is heated at 20 K/ps in the learned potential. The dashed line, at 1433 K, is where the order's mean over the atoms falls under 0.25 for good.

Heated at 20 K/ps, the crystal lost its order at about 1433 K and flowed from there. A perfect crystal with no surface superheats at this rate, so it would melt below where it flowed.

Another run, with the order's mean over the atoms, and the least move among the elements:

| T (K) | Enthalpy (meV/atom) | V (Å³/atom) | Mean order | Move |
| --- | --- | --- | --- | --- |
| 120 | 0.0 | 21.160 | 0.98 | 0.00 |
| 160 | 9.7 | 21.175 | 0.97 | 0.00 |
| 199 | 22.1 | 21.418 | 0.96 | 0.00 |
| 239 | 32.6 | 21.483 | 0.95 | 0.00 |
| 279 | 43.9 | 21.494 | 0.94 | 0.00 |
| 319 | 55.0 | 21.625 | 0.93 | 0.00 |
| 358 | 65.0 | 21.530 | 0.93 | 0.00 |
| 398 | 75.8 | 21.559 | 0.92 | 0.00 |
| 438 | 84.9 | 21.762 | 0.91 | 0.00 |
| 478 | 96.2 | 21.856 | 0.90 | 0.00 |
| 518 | 108.7 | 22.140 | 0.88 | 0.00 |
| 557 | 116.7 | 22.144 | 0.89 | 0.00 |
| 597 | 130.7 | 22.132 | 0.86 | 0.00 |
| 637 | 142.6 | 22.136 | 0.84 | 0.00 |
| 677 | 153.5 | 22.183 | 0.84 | 0.00 |
| 716 | 159.5 | 22.347 | 0.85 | 0.00 |
| 756 | 179.2 | 22.518 | 0.82 | 0.00 |
| 796 | 195.7 | 22.597 | 0.79 | 0.01 |
| 836 | 201.9 | 22.714 | 0.78 | 0.01 |
| 876 | 217.4 | 22.714 | 0.76 | 0.01 |
| 915 | 228.0 | 23.030 | 0.74 | 0.01 |
| 955 | 239.7 | 22.870 | 0.72 | 0.02 |
| 995 | 251.7 | 23.334 | 0.72 | 0.02 |
| 1035 | 293.0 | 23.556 | 0.68 | 0.04 |
| 1074 | 293.3 | 23.974 | 0.69 | 0.03 |
| 1114 | 284.4 | 23.509 | 0.70 | 0.02 |
| 1154 | 312.7 | 23.959 | 0.62 | 0.06 |
| 1194 | 333.9 | 23.915 | 0.62 | 0.05 |
| 1234 | 345.6 | 24.320 | 0.55 | 0.12 |
| 1273 | 359.5 | 24.094 | 0.57 | 0.05 |
| 1313 | 377.4 | 24.326 | 0.56 | 0.16 |
| 1353 | 390.8 | 24.584 | 0.53 | 0.13 |
| 1393 | 456.3 | 26.257 | 0.30 | 1.13 |
| 1433 | 502.7 | 28.410 | 0.07 | 5.38 |
| 1472 | 501.5 | 31.144 | 0.02 | 7.46 |
| 1512 | 528.1 | 32.043 | 0.01 | 5.91 |
| 1552 | 569.7 | 32.871 | 0.01 | 9.82 |
| 1592 | 593.5 | 33.538 | 0.01 | 18.25 |

Another run, with the order's mean over the atoms, and the least move among the elements:

| T (K) | Enthalpy (meV/atom) | V (Å³/atom) | Mean order | Move |
| --- | --- | --- | --- | --- |
| 120 | 0.0 | 21.188 | 0.97 | 0.00 |
| 160 | 9.7 | 21.139 | 0.97 | 0.00 |
| 199 | 22.2 | 21.323 | 0.95 | 0.00 |
| 239 | 32.0 | 21.363 | 0.94 | 0.00 |
| 279 | 40.6 | 21.440 | 0.93 | 0.00 |
| 319 | 50.8 | 21.610 | 0.92 | 0.00 |
| 358 | 64.0 | 21.521 | 0.91 | 0.00 |
| 398 | 73.9 | 21.563 | 0.89 | 0.00 |
| 438 | 83.0 | 21.637 | 0.89 | 0.00 |
| 478 | 100.3 | 21.905 | 0.88 | 0.00 |
| 518 | 107.5 | 21.953 | 0.88 | 0.00 |
| 557 | 118.3 | 21.968 | 0.85 | 0.00 |
| 597 | 121.0 | 22.060 | 0.85 | 0.00 |
| 637 | 147.4 | 22.511 | 0.82 | 0.01 |
| 677 | 161.3 | 22.705 | 0.79 | 0.01 |
| 716 | 166.1 | 22.483 | 0.82 | 0.01 |
| 756 | 172.6 | 22.657 | 0.81 | 0.01 |
| 796 | 187.6 | 22.979 | 0.78 | 0.02 |
| 836 | 206.3 | 22.996 | 0.73 | 0.02 |
| 876 | 215.9 | 23.201 | 0.70 | 0.05 |
| 915 | 233.6 | 23.256 | 0.74 | 0.01 |
| 955 | 236.9 | 23.205 | 0.74 | 0.06 |
| 995 | 253.5 | 23.484 | 0.71 | 0.03 |
| 1035 | 277.9 | 23.384 | 0.70 | 0.02 |
| 1074 | 272.6 | 23.317 | 0.71 | 0.03 |
| 1114 | 295.3 | 23.528 | 0.67 | 0.03 |
| 1154 | 297.4 | 23.624 | 0.70 | 0.02 |
| 1194 | 303.4 | 23.528 | 0.66 | 0.06 |
| 1234 | 330.7 | 24.172 | 0.45 | 0.29 |
| 1273 | 353.1 | 24.149 | 0.50 | 0.08 |
| 1313 | 356.3 | 24.043 | 0.55 | 0.34 |
| 1353 | 385.6 | 24.700 | 0.49 | 0.15 |
| 1393 | 428.5 | 26.034 | 0.38 | 0.55 |
| 1433 | 483.1 | 27.911 | 0.12 | 3.36 |
| 1472 | 522.8 | 29.448 | 0.01 | 9.84 |
| 1512 | 549.3 | 31.224 | 0.01 | 14.15 |
| 1552 | 549.5 | 32.357 | 0.01 | 9.40 |
| 1592 | 575.8 | 33.253 | 0.00 | 9.09 |
| 1631 | 602.3 | 34.717 | 0.00 | 16.60 |

Read in the same way, the runs give:

| Run | Order lost (K) | Flows (K) |
| --- | --- | --- |
| 1 | 1433 | 1433 |
| 2 | 1433 | 1433 |
| 3 | 1433 | 1433 |

Over 3 independent heating runs the order was lost at 1433 ± 20 K. That error is the runs' scatter, and leaves out the potential's own. It is the standard error of the mean, or half the step between rows if that is larger.

### The crystal beside its own melt

A second copy of the box was melted, and cooled to 990 K. That melt and the crystal were each followed there for 8 ps at zero pressure. The enthalpy is from the crystal at rest. Errors are from five blocks, and are doubled, since blocks so short are correlated.

|  | Enthalpy (meV/atom) | V (Å³/atom) |
| --- | --- | --- |
| Crystal | 287.0 ± 7.1 | 23.442 ± 0.200 |
| Melt | 417.6 ± 6.4 | 31.075 ± 0.849 |

So the heat of melting at that temperature is 417.6 − 287.0 = 131 ± 10 meV per atom, and the volume changes by 31.075/23.442 − 1 = 33%. A melt that is thick at that temperature may not have had time to settle, which those errors leave out.

A surface takes away the barrier to melting, so such a melt was stacked on a slab of the crystal 48.1 Å thick, cut across the b axis where that leaves the least dipole. That gave 648 atoms, 81.8 Å long, with two interfaces of 208 Å². Copies settled for 4 ps at each temperature and then ran for 40 ps at zero pressure. Melting takes up heat and freezing gives it out, so the enthalpy shows which side grows. The table has it in meV per atom, from the mean of each run's first three values.

| Time (ps) | 800 K | 900 K | 1000 K | 1100 K | 1200 K | 1300 K |
| --- | --- | --- | --- | --- | --- | --- |
| 1 | -6.1 | 0.0 | 0.7 | -9.7 | -7.2 | -1.2 |
| 3 | 2.3 | -0.5 | 1.6 | -0.9 | -0.4 | 1.5 |
| 5 | 3.8 | 0.6 | -2.4 | 10.6 | 7.6 | -0.3 |
| 7 | 5.2 | -1.3 | -9.7 | 7.4 | 6.9 | 2.2 |
| 9 | 0.9 | 1.4 | -2.5 | 5.7 | 8.2 | 19.7 |
| 11 | -3.9 | 4.4 | 3.3 | 11.7 | 11.1 | 27.8 |
| 13 | -3.0 | 1.3 | 0.6 | 13.0 | 19.5 | 29.2 |
| 15 | -6.8 | 2.8 | 6.0 | 24.9 | 29.6 | 39.8 |
| 17 | -7.7 | 3.2 | 10.4 | 24.0 | 45.4 | 51.5 |
| 19 | -1.6 | 3.1 | 13.3 | 27.8 | 47.6 | 57.7 |
| 21 | -8.9 | 0.6 | 11.3 | 22.0 | 41.3 | 49.2 |
| 23 | -7.9 | 4.3 | 16.0 | 21.0 | 41.9 | 65.2 |
| 25 | -4.1 | 8.5 | 14.3 | 25.3 | 49.2 | 66.4 |
| 27 | -1.7 | 4.8 | 16.9 | 32.2 | 64.8 | 60.4 |
| 29 | -7.7 | 8.8 | 13.6 | 39.7 | 57.9 | 53.8 |
| 31 | -3.0 | 7.8 | 25.8 | 39.9 | 61.0 | 54.3 |
| 33 | -6.2 | 10.1 | 20.9 | 40.0 | 66.3 | 50.6 |
| 35 | -5.0 | 3.2 | 16.9 | 43.2 | 67.1 | 58.3 |
| 37 | -8.8 | 8.4 | 20.3 | 52.9 | 63.3 | 59.5 |
| 39 | 0.1 | 2.0 | 18.4 | 52.5 | 64.6 | 56.1 |

The mean of the last three values, over the heat of melting of 131 meV per atom, is the run's rise, which is about the share of the box that melted between those times. It misses what melted sooner, so it can be small in a hot run whose slab has gone. Its error is from the scatter between successive values, taken 1.6 times since they are correlated. The table also gives the share of each element's atoms in the slab that ended within 1.5 Å of where they began, and the share of the melt's atoms within 0.7 Å of the crystal's lattice, carried on beyond its faces, at the start and at the end. A run melts if its rise is over 6% and over twice its error. If instead no element kept 30% of its places, its slab counts as gone, by melting while it settled, provided that a colder run melted. Otherwise it has only left its places, as sliding would do too. It grows if half the melt ends on the lattice, or if the enthalpy fell by 6% and the share on the lattice rose by 10 points, since a cold melt also gives out heat by relaxing.

| T (K) | Rise (%) | Cl kept (%) | Mn kept (%) | Ni kept (%) | Cu kept (%) | Zn kept (%) | Melt on the lattice (%) | Verdict |
| --- | --- | --- | --- | --- | --- | --- | --- | --- |
| 800 | -3 ± 3 | 37 | 31 | 31 | 41 | 44 | 3 to 5 | steady |
| 900 | 3 ± 2 | 87 | 75 | 94 | 75 | 85 | 5 to 1 | steady |
| 1000 | 14 ± 3 | 27 | 25 | 19 | 31 | 27 | 5 to 5 | melts |
| 1100 | 38 ± 4 | 16 | 25 | 22 | 6 | 17 | 4 to 3 | melts |
| 1200 | 50 ± 4 | 2 | 6 | 0 | 0 | 0 | 3 to 2 | melts |
| 1300 | 44 ± 5 | 1 | 0 | 0 | 0 | 0 | 5 to 3 | melts |

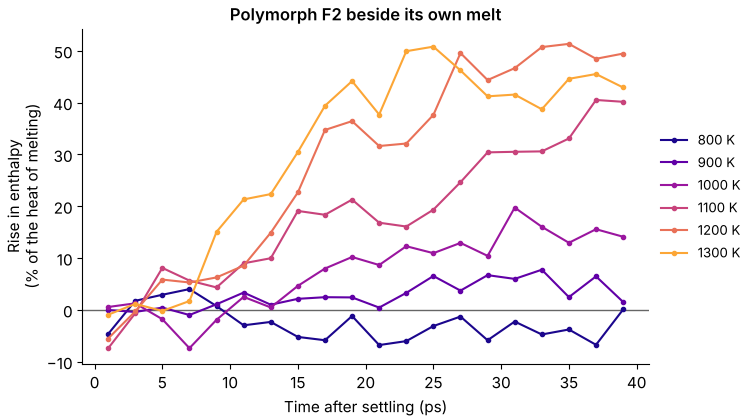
The enthalpy of a box of polymorph F2 and its melt against time, at 6 temperatures, from each run's start and as a share of the heat of melting. A rising line is melting, and a falling one is growth or a relaxing melt. A level line is a slab that neither melts nor grows, or one that has already gone.

Beside its own melt it melted from 1000 K, and at 900 K did not clearly melt in 40 ps. It was never seen to grow, so the melting point may be well below 1000 K, and below runs in which the slab stood. A complex crystal grows far more slowly than it melts, and a slab this thin can melt a little below the bulk. This is melting to a liquid of the same composition, and a real sample may first split into other compounds, which takes longer than any of these runs.

### Runs at fixed temperatures

Independent runs began from the crystal at rest. Each settled for 10 ps and was measured for 20 ps at zero pressure, and then ran for 20 ps in its mean cell with a weak thermostat, so that the vibrations are undisturbed. The temperatures were chosen from the runs above. The enthalpy is measured from the crystal at rest, and errors are from five blocks.

| T set (K) | T found (K) | Enthalpy (meV/atom) | V (Å³/atom) | a (Å) | b (Å) | c (Å) | α (°) | β (°) | γ (°) |
| --- | --- | --- | --- | --- | --- | --- | --- | --- | --- |
| 300 | 300 | 79.5 ± 0.7 | 21.556 ± 0.041 | 6.299 ± 0.004 | 12.047 ± 0.014 | 16.211 ± 0.047 | 75.57 ± 0.09 | 85.14 ± 0.16 | 77.89 ± 0.10 |
| 450 | 437 | 116.9 ± 1.1 | 21.815 ± 0.029 | 6.336 ± 0.013 | 12.276 ± 0.047 | 15.947 ± 0.081 | 76.29 ± 0.12 | 85.06 ± 0.26 | 78.12 ± 0.17 |
| 600 | 625 | 170.7 ± 2.5 | 22.187 ± 0.082 | 6.379 ± 0.024 | 12.306 ± 0.046 | 16.061 ± 0.106 | 76.24 ± 0.24 | 84.59 ± 0.62 | 78.58 ± 0.18 |
| 775 | 773 | 215.2 ± 1.3 | 22.834 ± 0.042 | 6.427 ± 0.020 | 12.381 ± 0.041 | 16.312 ± 0.091 | 77.29 ± 0.33 | 85.91 ± 0.54 | 77.10 ± 0.43 |
| 925 | 923 | 261.3 ± 5.2 | 23.051 ± 0.198 | 6.361 ± 0.036 | 12.770 ± 0.171 | 16.097 ± 0.070 | 76.76 ± 0.34 | 84.06 ± 0.41 | 78.76 ± 0.54 |

A run that is still changing shows a drift. These are successive tenths of each measured stretch, as the enthalpy in meV per atom and V in Å³ per atom.

| Tenth | 300 K | 450 K | 600 K | 775 K | 925 K |
| --- | --- | --- | --- | --- | --- |
| 1 | 78.3, 21.419 | 120.3, 21.818 | 175.0, 22.577 | 217.7, 22.781 | 254.2, 22.572 |
| 2 | 83.1, 21.389 | 116.8, 21.781 | 172.2, 22.251 | 214.1, 22.762 | 249.0, 22.692 |
| 3 | 80.4, 21.523 | 119.8, 21.880 | 178.5, 21.967 | 214.5, 23.001 | 252.6, 22.890 |
| 4 | 80.4, 21.638 | 114.8, 21.710 | 176.9, 22.037 | 214.6, 22.714 | 253.2, 23.077 |
| 5 | 79.8, 21.618 | 116.5, 21.582 | 173.0, 22.491 | 216.5, 22.857 | 269.3, 23.036 |
| 6 | 80.1, 21.469 | 111.8, 21.878 | 167.7, 22.194 | 215.7, 22.945 | 262.6, 23.025 |
| 7 | 77.6, 21.664 | 114.6, 21.857 | 165.9, 22.192 | 221.3, 23.105 | 252.3, 22.733 |
| 8 | 81.6, 21.591 | 114.6, 21.850 | 173.2, 22.083 | 216.2, 22.763 | 260.8, 22.903 |
| 9 | 79.7, 21.627 | 121.9, 21.936 | 164.9, 22.009 | 202.9, 22.879 | 279.8, 23.454 |
| 10 | 74.0, 21.626 | 117.4, 21.860 | 159.8, 22.073 | 218.9, 22.528 | 279.1, 24.128 |

Straight lines were put through the runs at 300, 450, 600 and 775 K. They take the two coldest runs, and further ones for as long as the framework stands, no element diffuses and the relaxed frame stays within 3 meV per atom of the coldest's (below). A line's slope is Σ (T − T̄) y / Σ (T − T̄)², where T is the temperature found and Σ (T − T̄)² = 129567 K². With y = ln V, the volume's expansion is 15.250/129567 = 118 ± 17 × 10⁻⁶/K. The same for a, b and c gives 42 ± 7, 51 ± 17 and 17 ± 32 × 10⁻⁶/K. With y the enthalpy in meV, the heat capacity is 37180/129567 = 0.2870 meV/K per atom, or 3.33 ± 0.05 k. The errors are from the blocks' errors, or from the points' scatter about the line where that is larger. These are means over that range with classical nuclei, and a classical harmonic crystal has exactly 3 k.

### Whether it survives

The last frame of each run was relaxed at 0 K, cell and all. A crystal that only vibrated returns to its starting energy, one that gathered defects ends above it, and an end below it is a lower structure or distortion that this box can hold. The framework counts as standing if the order's mean over the atoms is over 0.2 and some element's is over 0.3.

| T (K) | Cl order | Mn order | Ni order | Cu order | Zn order | Mean order | Relaxed energy (meV/atom) | Relaxed V (Å³/atom) | Atoms off their sites |
| --- | --- | --- | --- | --- | --- | --- | --- | --- | --- |
| 300 | 0.87 | 0.94 | 0.95 | 0.96 | 0.93 | 0.90 | 0.0 | 21.043 | 0 |
| 450 | 0.86 | 0.95 | 0.95 | 0.96 | 0.90 | 0.89 | 0.0 | 21.047 | 0 |
| 600 | 0.84 | 0.93 | 0.94 | 0.96 | 0.87 | 0.86 | 0.0 | 21.045 | 0 |
| 775 | 0.75 | 0.90 | 0.90 | 0.94 | 0.75 | 0.79 | 2.3 | 21.078 | 1 Zn |
| 925 | 0.69 | 0.84 | 0.89 | 0.86 | 0.71 | 0.73 | 3.6 | 21.072 | 1 Mn |

The framework stood for 50 ps at 300, 450, 600, 775 and 925 K. Relaxed at 0 K, the last frame from 300, 450 and 600 K returned to the starting structure. That from 925 K ended 3.6 meV per atom above the starting structure, with 1 atom more than 0.7 Å from any starting site of its element, and 775 K gave a higher state too. Most Cu atoms were at some time over 1 Å from their first site at 925 K, though no D was resolved. Wide swings, groups that turn or tilt, and a few hops can each do that. Most Zn atoms were at some time over 1 Å from their first site at 925 K, though no D was resolved. Wide swings, groups that turn or tilt, and a few hops can each do that. No element's own diffusion was resolved while the framework stood.

### Thermal motion

The atoms' paths were followed over the last 40 ps of each run.

The mean squared displacement of Cl, in Å²:

| Time (ps) | 300 K | 450 K | 600 K | 775 K | 925 K |
| --- | --- | --- | --- | --- | --- |
| 0.05 | 0.041 | 0.061 | 0.084 | 0.106 | 0.131 |
| 0.10 | 0.075 | 0.113 | 0.162 | 0.210 | 0.268 |
| 0.15 | 0.079 | 0.120 | 0.180 | 0.245 | 0.323 |
| 0.26 | 0.094 | 0.134 | 0.205 | 0.282 | 0.386 |
| 0.46 | 0.117 | 0.148 | 0.230 | 0.334 | 0.464 |
| 0.77 | 0.130 | 0.140 | 0.212 | 0.332 | 0.483 |
| 1.33 | 0.161 | 0.142 | 0.194 | 0.319 | 0.487 |
| 2.29 | 0.130 | 0.129 | 0.200 | 0.360 | 0.537 |
| 3.98 | 0.133 | 0.137 | 0.206 | 0.306 | 0.591 |
| 6.02 | 0.102 | 0.134 | 0.196 | 0.331 | 0.622 |
| 8.01 | 0.158 | 0.132 | 0.207 | 0.318 | 0.644 |
| 10.00 | 0.114 | 0.137 | 0.206 | 0.328 | 0.654 |
| 11.98 | 0.135 | 0.140 | 0.201 | 0.315 | 0.682 |
| 13.97 | 0.140 | 0.139 | 0.211 | 0.306 | 0.706 |
| 16.01 | 0.124 | 0.135 | 0.195 | 0.335 | 0.728 |

The mean squared displacement of Mn, in Å²:

| Time (ps) | 300 K | 450 K | 600 K | 775 K | 925 K |
| --- | --- | --- | --- | --- | --- |
| 0.05 | 0.029 | 0.043 | 0.058 | 0.074 | 0.092 |
| 0.10 | 0.073 | 0.108 | 0.148 | 0.190 | 0.236 |
| 0.15 | 0.107 | 0.157 | 0.219 | 0.286 | 0.357 |
| 0.26 | 0.142 | 0.204 | 0.288 | 0.388 | 0.491 |
| 0.46 | 0.134 | 0.171 | 0.257 | 0.389 | 0.508 |
| 0.77 | 0.162 | 0.177 | 0.237 | 0.378 | 0.475 |
| 1.33 | 0.193 | 0.174 | 0.214 | 0.365 | 0.481 |
| 2.29 | 0.160 | 0.162 | 0.240 | 0.414 | 0.520 |
| 3.98 | 0.162 | 0.166 | 0.234 | 0.360 | 0.556 |
| 6.02 | 0.126 | 0.158 | 0.228 | 0.395 | 0.599 |
| 8.01 | 0.188 | 0.161 | 0.244 | 0.378 | 0.591 |
| 10.00 | 0.138 | 0.163 | 0.217 | 0.379 | 0.608 |
| 11.98 | 0.162 | 0.171 | 0.250 | 0.359 | 0.657 |
| 13.97 | 0.153 | 0.178 | 0.239 | 0.360 | 0.705 |
| 16.01 | 0.144 | 0.162 | 0.215 | 0.377 | 0.703 |

The mean squared displacement of Ni, in Å²:

| Time (ps) | 300 K | 450 K | 600 K | 775 K | 925 K |
| --- | --- | --- | --- | --- | --- |
| 0.05 | 0.025 | 0.038 | 0.053 | 0.068 | 0.081 |
| 0.10 | 0.056 | 0.085 | 0.121 | 0.159 | 0.192 |
| 0.15 | 0.073 | 0.110 | 0.162 | 0.217 | 0.262 |
| 0.26 | 0.083 | 0.119 | 0.186 | 0.254 | 0.320 |
| 0.46 | 0.102 | 0.121 | 0.186 | 0.272 | 0.369 |
| 0.77 | 0.119 | 0.123 | 0.185 | 0.291 | 0.410 |
| 1.33 | 0.150 | 0.120 | 0.159 | 0.276 | 0.403 |
| 2.29 | 0.116 | 0.107 | 0.166 | 0.314 | 0.453 |
| 3.98 | 0.120 | 0.113 | 0.171 | 0.259 | 0.515 |
| 6.02 | 0.091 | 0.113 | 0.171 | 0.278 | 0.522 |
| 8.01 | 0.149 | 0.108 | 0.169 | 0.269 | 0.534 |
| 10.00 | 0.105 | 0.122 | 0.181 | 0.273 | 0.557 |
| 11.98 | 0.124 | 0.118 | 0.160 | 0.241 | 0.586 |
| 13.97 | 0.122 | 0.120 | 0.181 | 0.270 | 0.593 |
| 16.01 | 0.115 | 0.114 | 0.163 | 0.283 | 0.650 |

The mean squared displacement of Cu, in Å²:

| Time (ps) | 300 K | 450 K | 600 K | 775 K | 925 K |
| --- | --- | --- | --- | --- | --- |
| 0.05 | 0.024 | 0.036 | 0.050 | 0.065 | 0.080 |
| 0.10 | 0.061 | 0.091 | 0.132 | 0.172 | 0.218 |
| 0.15 | 0.094 | 0.139 | 0.206 | 0.269 | 0.347 |
| 0.26 | 0.109 | 0.153 | 0.248 | 0.336 | 0.478 |
| 0.46 | 0.114 | 0.137 | 0.223 | 0.327 | 0.557 |
| 0.77 | 0.127 | 0.135 | 0.221 | 0.345 | 0.613 |
| 1.33 | 0.153 | 0.139 | 0.201 | 0.325 | 0.623 |
| 2.29 | 0.125 | 0.127 | 0.209 | 0.369 | 0.656 |
| 3.98 | 0.126 | 0.135 | 0.214 | 0.315 | 0.722 |
| 6.02 | 0.097 | 0.127 | 0.193 | 0.330 | 0.764 |
| 8.01 | 0.154 | 0.128 | 0.226 | 0.315 | 0.774 |
| 10.00 | 0.115 | 0.132 | 0.208 | 0.342 | 0.859 |
| 11.98 | 0.122 | 0.125 | 0.197 | 0.321 | 0.836 |
| 13.97 | 0.136 | 0.132 | 0.208 | 0.302 | 0.863 |
| 16.01 | 0.123 | 0.125 | 0.211 | 0.326 | 0.846 |

The mean squared displacement of Zn, in Å²:

| Time (ps) | 300 K | 450 K | 600 K | 775 K | 925 K |
| --- | --- | --- | --- | --- | --- |
| 0.05 | 0.026 | 0.037 | 0.052 | 0.067 | 0.082 |
| 0.10 | 0.074 | 0.107 | 0.149 | 0.195 | 0.242 |
| 0.15 | 0.116 | 0.171 | 0.244 | 0.331 | 0.413 |
| 0.26 | 0.160 | 0.244 | 0.362 | 0.522 | 0.671 |
| 0.46 | 0.161 | 0.245 | 0.398 | 0.665 | 0.915 |
| 0.77 | 0.156 | 0.187 | 0.305 | 0.601 | 0.962 |
| 1.33 | 0.193 | 0.209 | 0.320 | 0.605 | 1.006 |
| 2.29 | 0.170 | 0.196 | 0.317 | 0.635 | 1.140 |
| 3.98 | 0.173 | 0.211 | 0.327 | 0.598 | 1.198 |
| 6.02 | 0.140 | 0.212 | 0.319 | 0.606 | 1.271 |
| 8.01 | 0.194 | 0.196 | 0.324 | 0.599 | 1.346 |
| 10.00 | 0.142 | 0.213 | 0.329 | 0.622 | 1.371 |
| 11.98 | 0.179 | 0.210 | 0.318 | 0.628 | 1.387 |
| 13.97 | 0.180 | 0.206 | 0.342 | 0.609 | 1.239 |
| 16.01 | 0.163 | 0.194 | 0.315 | 0.638 | 1.435 |

U is the variance of an atom's position along one direction, for the atoms that kept to one site, with their mean position over each picosecond within 1 Å of it, and B = 8π²U is the thermal factor that diffraction would measure. Their errors are from the scatter among copies of one site, and from how far the run was off its temperature, and are doubled, since the copies don't move independently. The counts and the furthest move compare an atom's mean position in the last picosecond with that in the first, so they leave out vibration and fast turning. D is a sixth of the slope of the mean squared displacement, between a tenth and four tenths of the run. It is resolved if it's over three times its error, from resampling the atoms, and ten atoms went beyond 2 Å, or if it's over twice its error and five went beyond 6 Å. The element then diffuses if two went beyond 6 Å, and otherwise D is an upper limit. Short of that, it changes place if any atom went beyond 2 Å, and strays if over a quarter of its atoms didn't keep to one site. Otherwise it vibrates, off its site if half its atoms ended over 0.5 Å from any.

| T (K) | Element | Atoms | Kept one site | Median from a site (Å) | U (Å²) | B (Å²) | Over 2 Å | Over 6 Å | Furthest (Å) | D (cm²/s) | Verdict |
| --- | --- | --- | --- | --- | --- | --- | --- | --- | --- | --- | --- |
| 300 | Cl | 144 | 144 | 0.08 | 0.0216 ± 0.0001 | 1.70 ± 0.01 | 0 | 0 | 0.3 | not resolved | vibrates |
| 300 | Mn | 16 | 16 | 0.10 | 0.0260 ± 0.0003 | 2.05 ± 0.02 | 0 | 0 | 0.2 | not resolved | vibrates |
| 300 | Ni | 16 | 16 | 0.08 | 0.0195 ± 0.0003 | 1.54 ± 0.03 | 0 | 0 | 0.2 | not resolved | vibrates |
| 300 | Cu | 16 | 16 | 0.06 | 0.0210 ± 0.0005 | 1.66 ± 0.04 | 0 | 0 | 0.2 | not resolved | vibrates |
| 300 | Zn | 24 | 24 | 0.10 | 0.0274 ± 0.0008 | 2.17 ± 0.06 | 0 | 0 | 0.2 | not resolved | vibrates |
| 450 | Cl | 144 | 144 | 0.09 | 0.0229 ± 0.0014 | 1.81 ± 0.11 | 0 | 0 | 0.2 | not resolved | vibrates |
| 450 | Mn | 16 | 16 | 0.09 | 0.0278 ± 0.0019 | 2.19 ± 0.15 | 0 | 0 | 0.1 | not resolved | vibrates |
| 450 | Ni | 16 | 16 | 0.08 | 0.0194 ± 0.0012 | 1.53 ± 0.10 | 0 | 0 | 0.1 | not resolved | vibrates |
| 450 | Cu | 16 | 16 | 0.09 | 0.0221 ± 0.0014 | 1.75 ± 0.11 | 0 | 0 | 0.2 | not resolved | vibrates |
| 450 | Zn | 24 | 24 | 0.11 | 0.0346 ± 0.0028 | 2.73 ± 0.22 | 0 | 0 | 0.2 | not resolved | vibrates |
| 600 | Cl | 144 | 144 | 0.07 | 0.0342 ± 0.0029 | 2.70 ± 0.23 | 0 | 0 | 0.4 | not resolved | vibrates |
| 600 | Mn | 16 | 16 | 0.07 | 0.0385 ± 0.0034 | 3.04 ± 0.27 | 0 | 0 | 0.2 | not resolved | vibrates |
| 600 | Ni | 16 | 16 | 0.07 | 0.0289 ± 0.0027 | 2.28 ± 0.22 | 0 | 0 | 0.3 | not resolved | vibrates |
| 600 | Cu | 16 | 16 | 0.06 | 0.0349 ± 0.0035 | 2.76 ± 0.27 | 0 | 0 | 0.3 | not resolved | vibrates |
| 600 | Zn | 24 | 23 | 0.07 | 0.0525 ± 0.0049 | 4.15 ± 0.39 | 0 | 0 | 0.4 | not resolved | vibrates |
| 775 | Cl | 144 | 144 | 0.15 | 0.0535 ± 0.0006 | 4.23 ± 0.05 | 0 | 0 | 0.4 | not resolved | vibrates |
| 775 | Mn | 16 | 16 | 0.13 | 0.0615 ± 0.0021 | 4.86 ± 0.17 | 0 | 0 | 0.3 | not resolved | vibrates |
| 775 | Ni | 16 | 16 | 0.12 | 0.0460 ± 0.0014 | 3.63 ± 0.11 | 0 | 0 | 0.3 | not resolved | vibrates |
| 775 | Cu | 16 | 16 | 0.12 | 0.0543 ± 0.0019 | 4.29 ± 0.15 | 0 | 0 | 0.4 | not resolved | vibrates |
| 775 | Zn | 24 | 20 | 0.25 | 0.0921 ± 0.0059 | 7.27 ± 0.46 | 0 | 0 | 1.8 | not resolved | vibrates |
| 925 | Cl | 144 | 86 | 0.17 | 0.0804 ± 0.0014 | 6.35 ± 0.11 | 0 | 0 | 0.5 | not resolved | strays |
| 925 | Mn | 16 | 11 | 0.15 | 0.0851 ± 0.0057 | 6.72 ± 0.45 | 0 | 0 | 1.9 | not resolved | strays |
| 925 | Ni | 16 | 10 | 0.13 | 0.0646 ± 0.0010 | 5.10 ± 0.08 | 0 | 0 | 0.3 | not resolved | strays |
| 925 | Cu | 16 | 7 | 0.18 | 0.0986 ± 0.0073 | 7.79 ± 0.58 | 0 | 0 | 0.3 | not resolved | strays |
| 925 | Zn | 24 | 3 | 0.23 | none | none | 0 | 0 | 1.5 | not resolved | strays |

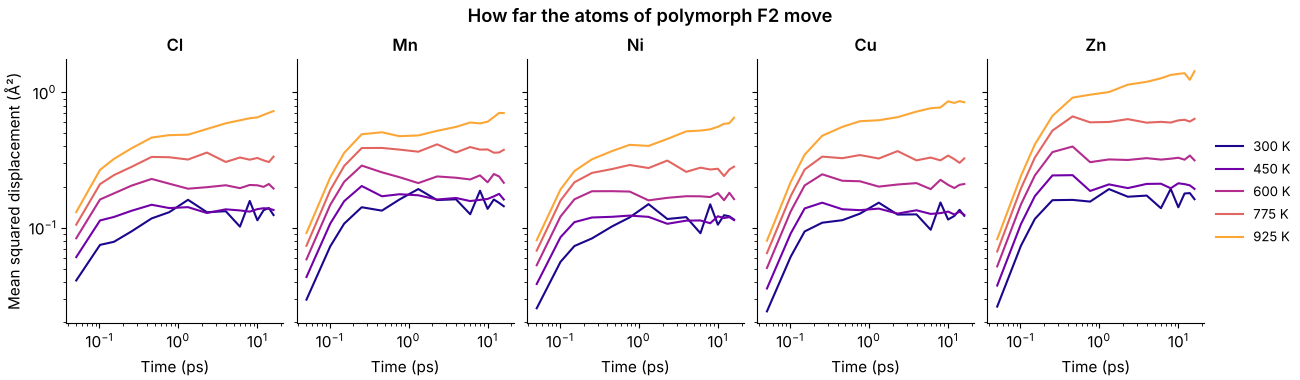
Each element's mean squared displacement against time in polymorph F2, with no defects put in. A level line is bounded motion, such as vibration or a group's turning, and one that keeps rising is hopping, diffusion or the sliding of layers or chains.

### Radial distributions

g(r) is the density of one element's atoms at a distance r from another's, over their mean density. It was gathered in the mean cell in steps of 0.05 Å, and is printed in steps of 0.1 Å from the first that isn't empty.

At 300 K:

| r (Å) | Cl–Cl | Cl–Mn | Cl–Ni | Cl–Cu | Cl–Zn | Mn–Mn | Mn–Ni | Mn–Cu | Mn–Zn | Ni–Ni | Ni–Cu | Ni–Zn | Cu–Cu | Cu–Zn | Zn–Zn |
| --- | --- | --- | --- | --- | --- | --- | --- | --- | --- | --- | --- | --- | --- | --- | --- |
| 2.15 | 0 | 0 | 0.06 | 0.92 | 0.04 | 0 | 0 | 0 | 0 | 0 | 0 | 0 | 0 | 0 | 0 |
| 2.25 | 0 | 0.05 | 2.41 | 7.95 | 1.48 | 0 | 0 | 0 | 0 | 0 | 0 | 0 | 0 | 0 | 0 |
| 2.35 | 0 | 1.47 | 9.48 | 7.77 | 6.32 | 0 | 0 | 0 | 0 | 0 | 0 | 0 | 0 | 0 | 0 |
| 2.45 | 0 | 7.33 | 9.67 | 2.61 | 8.66 | 0 | 0 | 0 | 0 | 0 | 0 | 0 | 0 | 0 | 0 |
| 2.55 | 0 | 9.23 | 3.53 | 1.38 | 5.24 | 0 | 0 | 0 | 0 | 0 | 0 | 0 | 0 | 0 | 0 |
| 2.65 | 0 | 4.60 | 0.99 | 1.73 | 2.22 | 0 | 0 | 0 | 0 | 0 | 0 | 0 | 0 | 0 | 0 |
| 2.75 | 0 | 1.06 | 0.18 | 1.79 | 0.90 | 0 | 0 | 0 | 0 | 0 | 0 | 0 | 0 | 0 | 0 |
| 2.85 | 0 | 0.16 | 0.02 | 1.14 | 0.29 | 0 | 0 | 0 | 0 | 0 | 0 | 0 | 0 | 0 | 0 |
| 2.95 | 0.01 | 0.05 | 0 | 0.55 | 0.09 | 0 | 0 | 0 | 0 | 0 | 0 | 0 | 0 | 0 | 0 |
| 3.05 | 0.10 | 0 | 0 | 0.20 | 0.03 | 0 | 0 | 0 | 0 | 0 | 0 | 0.02 | 0.06 | 0.02 | 0 |
| 3.15 | 0.58 | 0 | 0 | 0.06 | 0.01 | 0 | 0 | 0 | 0 | 0 | 0.24 | 0.04 | 0.77 | 0.16 | 0.03 |
| 3.25 | 1.64 | 0 | 0 | 0.01 | 0 | 0.17 | 0.08 | 0 | 0.07 | 0 | 1.78 | 0.37 | 6.23 | 0.72 | 0.42 |
| 3.35 | 3.17 | 0 | 0 | 0 | 0 | 0.79 | 0.31 | 0 | 0.42 | 0.52 | 3.91 | 2.83 | 12.95 | 2.32 | 1.63 |
| 3.45 | 4.30 | 0 | 0 | 0 | 0 | 4.63 | 2.61 | 0 | 2.54 | 2.67 | 5.46 | 7.32 | 17.23 | 3.33 | 4.75 |
| 3.55 | 4.64 | 0 | 0 | 0 | 0 | 10.79 | 7.25 | 0 | 5.54 | 5.85 | 3.82 | 9.01 | 17.31 | 3.00 | 7.62 |
| 3.65 | 3.98 | 0 | 0 | 0 | 0 | 15.72 | 9.66 | 0 | 8.08 | 6.28 | 2.53 | 7.21 | 13.19 | 1.85 | 7.78 |
| 3.75 | 2.67 | 0 | 0 | 0.01 | 0 | 8.68 | 5.01 | 0 | 4.75 | 2.02 | 1.18 | 2.83 | 6.02 | 0.83 | 3.73 |
| 3.85 | 1.49 | 0 | 0 | 0.06 | 0.03 | 2.53 | 1.26 | 0 | 1.65 | 0.52 | 0.18 | 0.71 | 1.32 | 0.20 | 1.42 |
| 3.95 | 0.68 | 0.04 | 0.04 | 0.38 | 0.10 | 0.50 | 0.17 | 0 | 0.23 | 0.04 | 0.02 | 0.14 | 0.19 | 0.10 | 0.44 |
| 4.05 | 0.35 | 0.18 | 0.18 | 1.14 | 0.41 | 0.04 | 0 | 0 | 0.06 | 0 | 0 | 0.01 | 0.07 | 0.04 | 0.05 |
| 4.15 | 0.23 | 0.67 | 0.67 | 2.03 | 1.01 | 0 | 0 | 0 | 0 | 0 | 0 | 0.01 | 0 | 0 | 0 |
| 4.25 | 0.17 | 1.66 | 1.58 | 2.42 | 1.84 | 0 | 0 | 0 | 0 | 0 | 0 | 0 | 0 | 0 | 0 |
| 4.35 | 0.16 | 2.49 | 2.55 | 2.00 | 2.35 | 0 | 0 | 0 | 0 | 0 | 0 | 0 | 0 | 0 | 0 |
| 4.45 | 0.22 | 2.37 | 2.45 | 1.44 | 2.06 | 0 | 0 | 0 | 0 | 0 | 0 | 0 | 0 | 0 | 0 |
| 4.55 | 0.33 | 1.59 | 1.71 | 0.78 | 1.40 | 0 | 0 | 0 | 0 | 0 | 0 | 0 | 0 | 0 | 0 |
| 4.65 | 0.47 | 0.87 | 0.83 | 0.44 | 0.79 | 0 | 0 | 0 | 0 | 0 | 0 | 0 | 0 | 0 | 0 |
| 4.75 | 0.60 | 0.39 | 0.35 | 0.24 | 0.38 | 0 | 0 | 0 | 0 | 0 | 0 | 0 | 0 | 0 | 0 |
| 4.85 | 0.70 | 0.22 | 0.14 | 0.11 | 0.18 | 0 | 0 | 0 | 0 | 0 | 0 | 0 | 0 | 0 | 0 |
| 4.95 | 0.73 | 0.14 | 0.11 | 0.05 | 0.14 | 0 | 0 | 0 | 0 | 0 | 0 | 0 | 0 | 0 | 0 |
| 5.05 | 0.71 | 0.22 | 0.17 | 0.22 | 0.14 | 0 | 0 | 0 | 0 | 0 | 0 | 0 | 0 | 0 | 0 |
| 5.15 | 0.57 | 0.31 | 0.44 | 0.76 | 0.38 | 0 | 0 | 0 | 0.01 | 0 | 0 | 0 | 0 | 0 | 0 |
| 5.25 | 0.42 | 0.48 | 0.90 | 1.68 | 0.80 | 0 | 0 | 0 | 0 | 0 | 0 | 0 | 0 | 0 | 0 |
| 5.35 | 0.36 | 0.71 | 1.44 | 2.31 | 1.45 | 0 | 0 | 0 | 0.04 | 0 | 0 | 0 | 0 | 0 | 0.01 |
| 5.45 | 0.34 | 1.35 | 2.12 | 2.38 | 2.25 | 0 | 0 | 0.01 | 0.05 | 0.02 | 0 | 0.01 | 0 | 0.01 | 0.02 |
| 5.55 | 0.36 | 2.54 | 2.60 | 2.15 | 2.73 | 0 | 0.01 | 0.05 | 0.13 | 0.06 | 0 | 0.01 | 0.04 | 0.08 | 0.01 |
| 5.65 | 0.49 | 3.45 | 3.11 | 2.04 | 3.08 | 0 | 0.05 | 0.09 | 0.30 | 0.24 | 0.11 | 0.06 | 0.24 | 0.23 | 0.07 |
| 5.75 | 0.74 | 3.47 | 2.91 | 1.89 | 2.83 | 0 | 0.12 | 0.27 | 0.63 | 0.45 | 0.58 | 0.11 | 0.87 | 0.81 | 0.21 |
| 5.85 | 1.09 | 2.60 | 2.10 | 1.76 | 2.03 | 0.03 | 0.45 | 0.43 | 0.89 | 1.12 | 1.77 | 0.36 | 1.60 | 1.75 | 0.53 |
| 5.95 | 1.61 | 1.52 | 1.30 | 1.55 | 1.31 | 0.30 | 0.81 | 0.86 | 1.20 | 1.63 | 3.14 | 0.89 | 2.40 | 2.88 | 1.27 |

At 450 K:

| r (Å) | Cl–Cl | Cl–Mn | Cl–Ni | Cl–Cu | Cl–Zn | Mn–Mn | Mn–Ni | Mn–Cu | Mn–Zn | Ni–Ni | Ni–Cu | Ni–Zn | Cu–Cu | Cu–Zn | Zn–Zn |
| --- | --- | --- | --- | --- | --- | --- | --- | --- | --- | --- | --- | --- | --- | --- | --- |
| 2.05 | 0 | 0 | 0 | 0.07 | 0 | 0 | 0 | 0 | 0 | 0 | 0 | 0 | 0 | 0 | 0 |
| 2.15 | 0 | 0 | 0.29 | 1.77 | 0.22 | 0 | 0 | 0 | 0 | 0 | 0 | 0 | 0 | 0 | 0 |
| 2.25 | 0 | 0.20 | 3.33 | 6.86 | 2.31 | 0 | 0 | 0 | 0 | 0 | 0 | 0 | 0 | 0 | 0 |
| 2.35 | 0 | 2.47 | 8.34 | 7.00 | 6.50 | 0 | 0 | 0 | 0 | 0 | 0 | 0 | 0 | 0 | 0 |
| 2.45 | 0 | 6.85 | 7.93 | 3.34 | 7.06 | 0 | 0 | 0 | 0 | 0 | 0 | 0 | 0 | 0 | 0 |
| 2.55 | 0 | 7.62 | 4.32 | 1.83 | 4.73 | 0 | 0 | 0 | 0 | 0 | 0 | 0 | 0 | 0 | 0 |
| 2.65 | 0 | 4.52 | 1.55 | 1.47 | 2.32 | 0 | 0 | 0 | 0 | 0 | 0 | 0 | 0 | 0 | 0 |
| 2.75 | 0 | 1.77 | 0.47 | 1.46 | 1.13 | 0 | 0 | 0 | 0 | 0 | 0 | 0 | 0 | 0 | 0 |
| 2.85 | 0 | 0.49 | 0.15 | 1.00 | 0.59 | 0 | 0 | 0 | 0 | 0 | 0 | 0 | 0 | 0 | 0 |
| 2.95 | 0.03 | 0.14 | 0.06 | 0.72 | 0.28 | 0 | 0 | 0 | 0 | 0 | 0 | 0 | 0.07 | 0 | 0.03 |
| 3.05 | 0.18 | 0.04 | 0 | 0.43 | 0.11 | 0 | 0 | 0 | 0 | 0.06 | 0.03 | 0 | 0.38 | 0.02 | 0 |
| 3.15 | 0.76 | 0.01 | 0.01 | 0.19 | 0.08 | 0 | 0.06 | 0 | 0.02 | 0 | 0.39 | 0.26 | 2.15 | 0.16 | 0.11 |
| 3.25 | 1.72 | 0 | 0 | 0.05 | 0.02 | 0.28 | 0.08 | 0 | 0.32 | 0.11 | 1.83 | 1.11 | 6.64 | 0.81 | 0.70 |
| 3.35 | 3.04 | 0 | 0 | 0.02 | 0.01 | 1.27 | 0.85 | 0 | 0.82 | 0.74 | 3.44 | 2.73 | 14.19 | 2.09 | 1.63 |
| 3.45 | 3.92 | 0 | 0 | 0.01 | 0.01 | 4.95 | 3.03 | 0 | 3.14 | 2.45 | 4.65 | 6.37 | 13.42 | 3.02 | 4.18 |
| 3.55 | 4.20 | 0 | 0 | 0.01 | 0.01 | 9.52 | 6.18 | 0 | 5.00 | 5.13 | 3.97 | 7.87 | 13.91 | 2.79 | 6.77 |
| 3.65 | 3.59 | 0 | 0 | 0.01 | 0.01 | 11.75 | 6.88 | 0 | 5.65 | 4.85 | 2.92 | 5.74 | 12.04 | 1.82 | 6.17 |
| 3.75 | 2.80 | 0 | 0 | 0.05 | 0.02 | 9.42 | 5.64 | 0 | 4.68 | 2.98 | 1.26 | 3.81 | 7.32 | 0.98 | 4.69 |
| 3.85 | 1.81 | 0.04 | 0.03 | 0.17 | 0.09 | 4.98 | 3.03 | 0 | 2.53 | 1.30 | 0.56 | 1.87 | 3.69 | 0.50 | 2.28 |
| 3.95 | 1.05 | 0.08 | 0.10 | 0.53 | 0.22 | 1.42 | 0.58 | 0 | 0.96 | 0.30 | 0.10 | 0.60 | 1.50 | 0.26 | 0.89 |
| 4.05 | 0.58 | 0.37 | 0.33 | 1.10 | 0.53 | 0.22 | 0.09 | 0 | 0.24 | 0 | 0.04 | 0.18 | 0.25 | 0.08 | 0.29 |
| 4.15 | 0.32 | 0.81 | 0.80 | 1.74 | 1.03 | 0.07 | 0.02 | 0 | 0.06 | 0 | 0 | 0.01 | 0.10 | 0.02 | 0.09 |
| 4.25 | 0.17 | 1.52 | 1.49 | 1.98 | 1.63 | 0 | 0 | 0 | 0.03 | 0 | 0 | 0 | 0 | 0.01 | 0 |
| 4.35 | 0.12 | 2.03 | 2.05 | 1.94 | 1.90 | 0 | 0 | 0 | 0 | 0 | 0 | 0.01 | 0 | 0.01 | 0.01 |
| 4.45 | 0.16 | 2.10 | 2.14 | 1.50 | 1.76 | 0 | 0 | 0 | 0 | 0 | 0 | 0 | 0 | 0.01 | 0 |
| 4.55 | 0.30 | 1.70 | 1.71 | 0.96 | 1.51 | 0 | 0 | 0 | 0 | 0 | 0 | 0 | 0 | 0 | 0 |
| 4.65 | 0.44 | 1.04 | 1.05 | 0.56 | 0.98 | 0 | 0 | 0 | 0 | 0 | 0 | 0 | 0 | 0.01 | 0 |
| 4.75 | 0.59 | 0.49 | 0.52 | 0.31 | 0.54 | 0 | 0 | 0 | 0 | 0 | 0 | 0 | 0 | 0 | 0 |
| 4.85 | 0.68 | 0.24 | 0.24 | 0.18 | 0.29 | 0 | 0 | 0 | 0 | 0 | 0 | 0.01 | 0 | 0.02 | 0 |
| 4.95 | 0.75 | 0.14 | 0.15 | 0.17 | 0.18 | 0 | 0 | 0 | 0 | 0 | 0 | 0 | 0 | 0 | 0 |
| 5.05 | 0.71 | 0.12 | 0.16 | 0.36 | 0.21 | 0 | 0 | 0 | 0 | 0 | 0 | 0 | 0 | 0.01 | 0 |
| 5.15 | 0.60 | 0.21 | 0.36 | 0.84 | 0.41 | 0 | 0 | 0 | 0.01 | 0 | 0 | 0 | 0 | 0 | 0 |
| 5.25 | 0.50 | 0.40 | 0.83 | 1.45 | 0.81 | 0 | 0 | 0 | 0.01 | 0 | 0 | 0 | 0 | 0 | 0.01 |
| 5.35 | 0.42 | 0.80 | 1.40 | 1.91 | 1.36 | 0 | 0.01 | 0.02 | 0.03 | 0 | 0 | 0.01 | 0.02 | 0 | 0.03 |
| 5.45 | 0.37 | 1.56 | 1.99 | 2.14 | 2.06 | 0 | 0.01 | 0.02 | 0.07 | 0.08 | 0 | 0.03 | 0.04 | 0.03 | 0.02 |
| 5.55 | 0.37 | 2.50 | 2.55 | 2.15 | 2.60 | 0 | 0.06 | 0.07 | 0.13 | 0.02 | 0.06 | 0.03 | 0.04 | 0.20 | 0.07 |
| 5.65 | 0.45 | 3.22 | 2.79 | 2.08 | 2.79 | 0 | 0.13 | 0.23 | 0.39 | 0.26 | 0.18 | 0.12 | 0.30 | 0.42 | 0.17 |
| 5.75 | 0.67 | 3.30 | 2.80 | 1.92 | 2.56 | 0 | 0.23 | 0.32 | 0.57 | 0.52 | 0.81 | 0.23 | 0.79 | 0.92 | 0.36 |
| 5.85 | 1.02 | 2.66 | 2.28 | 1.84 | 2.17 | 0.12 | 0.38 | 0.67 | 0.98 | 1.08 | 1.77 | 0.48 | 1.55 | 1.62 | 0.69 |
| 5.95 | 1.53 | 1.84 | 1.62 | 1.56 | 1.58 | 0.52 | 0.86 | 1.11 | 1.14 | 1.54 | 2.39 | 0.85 | 1.99 | 2.21 | 1.24 |

At 600 K:

| r (Å) | Cl–Cl | Cl–Mn | Cl–Ni | Cl–Cu | Cl–Zn | Mn–Mn | Mn–Ni | Mn–Cu | Mn–Zn | Ni–Ni | Ni–Cu | Ni–Zn | Cu–Cu | Cu–Zn | Zn–Zn |
| --- | --- | --- | --- | --- | --- | --- | --- | --- | --- | --- | --- | --- | --- | --- | --- |
| 2.05 | 0 | 0 | 0 | 0.13 | 0.02 | 0 | 0 | 0 | 0 | 0 | 0 | 0 | 0 | 0 | 0 |
| 2.15 | 0 | 0.01 | 0.60 | 2.01 | 0.48 | 0 | 0 | 0 | 0 | 0 | 0 | 0 | 0 | 0 | 0 |
| 2.25 | 0 | 0.41 | 4.10 | 6.63 | 3.31 | 0 | 0 | 0 | 0 | 0 | 0 | 0 | 0 | 0 | 0 |
| 2.35 | 0 | 3.00 | 7.34 | 6.60 | 6.03 | 0 | 0 | 0 | 0 | 0 | 0 | 0 | 0 | 0 | 0 |
| 2.45 | 0 | 6.31 | 7.51 | 3.58 | 5.95 | 0 | 0 | 0 | 0 | 0 | 0 | 0 | 0 | 0 | 0 |
| 2.55 | 0 | 6.54 | 3.90 | 2.11 | 4.17 | 0 | 0 | 0 | 0 | 0 | 0 | 0 | 0 | 0 | 0 |
| 2.65 | 0 | 4.39 | 2.14 | 1.49 | 2.30 | 0 | 0 | 0 | 0 | 0 | 0 | 0 | 0 | 0 | 0 |
| 2.75 | 0 | 2.24 | 0.73 | 1.30 | 1.47 | 0 | 0 | 0 | 0 | 0 | 0 | 0 | 0 | 0 | 0 |
| 2.85 | 0 | 0.93 | 0.26 | 1.04 | 0.79 | 0 | 0 | 0 | 0 | 0 | 0 | 0 | 0 | 0 | 0 |
| 2.95 | 0.05 | 0.31 | 0.11 | 0.75 | 0.44 | 0 | 0 | 0 | 0 | 0 | 0 | 0 | 0.07 | 0.02 | 0 |
| 3.05 | 0.29 | 0.12 | 0.03 | 0.47 | 0.29 | 0 | 0 | 0 | 0.04 | 0 | 0.10 | 0.06 | 0.46 | 0.04 | 0.12 |
| 3.15 | 0.87 | 0.04 | 0.03 | 0.21 | 0.17 | 0.06 | 0 | 0 | 0.02 | 0.12 | 0.55 | 0.39 | 2.31 | 0.40 | 0.22 |
| 3.25 | 1.83 | 0.02 | 0.01 | 0.09 | 0.07 | 0.80 | 0.29 | 0 | 0.17 | 0.17 | 1.61 | 1.21 | 6.60 | 0.92 | 0.66 |
| 3.35 | 2.95 | 0.01 | 0 | 0.06 | 0.06 | 1.67 | 0.92 | 0 | 1.20 | 0.97 | 3.44 | 3.19 | 11.68 | 1.70 | 2.36 |
| 3.45 | 3.50 | 0 | 0 | 0.03 | 0.03 | 4.59 | 2.83 | 0 | 2.41 | 2.65 | 4.25 | 5.39 | 14.35 | 2.43 | 3.38 |
| 3.55 | 3.82 | 0.01 | 0 | 0.01 | 0.02 | 7.47 | 5.40 | 0 | 4.14 | 3.71 | 3.60 | 6.69 | 12.65 | 2.67 | 6.00 |
| 3.65 | 3.33 | 0.01 | 0 | 0.02 | 0.03 | 11.55 | 6.78 | 0 | 4.63 | 3.96 | 2.54 | 5.76 | 11.52 | 1.79 | 5.19 |
| 3.75 | 2.73 | 0.03 | 0.01 | 0.11 | 0.06 | 9.13 | 5.37 | 0 | 4.79 | 3.77 | 1.84 | 4.01 | 8.60 | 1.25 | 4.15 |
| 3.85 | 2.01 | 0.08 | 0.04 | 0.22 | 0.15 | 4.97 | 3.40 | 0 | 2.86 | 1.48 | 0.86 | 2.44 | 4.52 | 0.60 | 3.19 |
| 3.95 | 1.26 | 0.19 | 0.14 | 0.53 | 0.34 | 2.62 | 1.45 | 0 | 1.81 | 0.86 | 0.31 | 1.00 | 1.83 | 0.54 | 1.57 |
| 4.05 | 0.82 | 0.43 | 0.36 | 0.99 | 0.61 | 0.97 | 0.21 | 0 | 0.78 | 0.19 | 0.11 | 0.42 | 0.97 | 0.15 | 0.68 |
| 4.15 | 0.48 | 0.86 | 0.74 | 1.57 | 1.01 | 0.28 | 0.03 | 0 | 0.35 | 0.11 | 0.05 | 0.20 | 0.42 | 0.08 | 0.22 |
| 4.25 | 0.27 | 1.27 | 1.42 | 1.77 | 1.37 | 0.07 | 0 | 0 | 0.11 | 0 | 0.02 | 0.02 | 0.07 | 0 | 0.12 |
| 4.35 | 0.18 | 1.77 | 1.75 | 1.72 | 1.57 | 0.03 | 0 | 0 | 0.02 | 0 | 0 | 0 | 0 | 0.01 | 0.09 |
| 4.45 | 0.20 | 1.83 | 1.91 | 1.61 | 1.64 | 0 | 0 | 0 | 0 | 0 | 0 | 0 | 0 | 0.01 | 0.01 |
| 4.55 | 0.30 | 1.56 | 1.69 | 1.09 | 1.38 | 0 | 0 | 0 | 0 | 0 | 0 | 0.01 | 0 | 0 | 0 |
| 4.65 | 0.43 | 1.14 | 1.22 | 0.65 | 1.03 | 0 | 0 | 0 | 0 | 0 | 0 | 0 | 0 | 0 | 0 |
| 4.75 | 0.56 | 0.70 | 0.73 | 0.45 | 0.68 | 0 | 0 | 0 | 0 | 0 | 0 | 0 | 0 | 0 | 0 |
| 4.85 | 0.62 | 0.43 | 0.38 | 0.24 | 0.44 | 0 | 0 | 0 | 0 | 0 | 0 | 0 | 0 | 0 | 0 |
| 4.95 | 0.66 | 0.23 | 0.19 | 0.26 | 0.33 | 0 | 0 | 0 | 0 | 0 | 0 | 0 | 0 | 0 | 0 |
| 5.05 | 0.68 | 0.21 | 0.22 | 0.40 | 0.32 | 0 | 0 | 0 | 0.02 | 0 | 0 | 0 | 0 | 0 | 0.01 |
| 5.15 | 0.62 | 0.28 | 0.38 | 0.80 | 0.51 | 0 | 0 | 0.01 | 0.02 | 0 | 0 | 0.01 | 0 | 0.01 | 0 |
| 5.25 | 0.53 | 0.42 | 0.77 | 1.38 | 0.86 | 0 | 0 | 0 | 0.04 | 0 | 0 | 0.01 | 0 | 0.03 | 0.02 |
| 5.35 | 0.47 | 0.86 | 1.29 | 1.69 | 1.35 | 0 | 0.02 | 0 | 0.13 | 0 | 0.01 | 0.01 | 0 | 0.08 | 0.08 |
| 5.45 | 0.42 | 1.50 | 1.83 | 2.06 | 1.85 | 0 | 0.01 | 0.07 | 0.13 | 0.02 | 0.02 | 0.01 | 0.08 | 0.12 | 0.06 |
| 5.55 | 0.40 | 2.13 | 2.34 | 2.05 | 2.26 | 0 | 0.06 | 0.13 | 0.22 | 0.04 | 0.09 | 0.07 | 0.12 | 0.25 | 0.09 |
| 5.65 | 0.49 | 2.68 | 2.62 | 1.99 | 2.45 | 0 | 0.12 | 0.28 | 0.39 | 0.21 | 0.31 | 0.15 | 0.32 | 0.58 | 0.28 |
| 5.75 | 0.69 | 2.97 | 2.64 | 1.98 | 2.39 | 0.11 | 0.30 | 0.51 | 0.61 | 0.44 | 0.65 | 0.25 | 0.77 | 0.99 | 0.41 |
| 5.85 | 1.00 | 2.62 | 2.31 | 1.75 | 2.08 | 0.14 | 0.59 | 0.78 | 0.81 | 0.92 | 1.35 | 0.49 | 1.60 | 1.56 | 0.69 |
| 5.95 | 1.40 | 2.09 | 1.83 | 1.60 | 1.65 | 0.55 | 0.99 | 0.94 | 0.94 | 1.75 | 2.21 | 0.81 | 1.82 | 2.24 | 1.18 |

At 775 K:

| r (Å) | Cl–Cl | Cl–Mn | Cl–Ni | Cl–Cu | Cl–Zn | Mn–Mn | Mn–Ni | Mn–Cu | Mn–Zn | Ni–Ni | Ni–Cu | Ni–Zn | Cu–Cu | Cu–Zn | Zn–Zn |
| --- | --- | --- | --- | --- | --- | --- | --- | --- | --- | --- | --- | --- | --- | --- | --- |
| 1.95 | 0 | 0 | 0 | 0.01 | 0 | 0 | 0 | 0 | 0 | 0 | 0 | 0 | 0 | 0 | 0 |
| 2.05 | 0 | 0 | 0.03 | 0.25 | 0.11 | 0 | 0 | 0 | 0 | 0 | 0 | 0 | 0 | 0 | 0 |
| 2.15 | 0 | 0.09 | 0.92 | 2.93 | 1.25 | 0 | 0 | 0 | 0 | 0 | 0 | 0 | 0 | 0 | 0 |
| 2.25 | 0 | 0.61 | 4.17 | 5.96 | 4.00 | 0 | 0 | 0 | 0 | 0 | 0 | 0 | 0 | 0 | 0 |
| 2.35 | 0 | 3.48 | 7.11 | 6.01 | 5.48 | 0 | 0 | 0 | 0 | 0 | 0 | 0 | 0 | 0 | 0 |
| 2.45 | 0 | 6.01 | 6.77 | 3.75 | 5.25 | 0 | 0 | 0 | 0 | 0 | 0 | 0 | 0 | 0 | 0 |
| 2.55 | 0 | 5.87 | 4.11 | 2.33 | 3.37 | 0 | 0 | 0 | 0 | 0 | 0 | 0 | 0 | 0 | 0 |
| 2.65 | 0 | 4.24 | 1.87 | 1.56 | 2.33 | 0 | 0 | 0 | 0 | 0 | 0 | 0 | 0 | 0 | 0 |
| 2.75 | 0 | 2.30 | 1.06 | 1.24 | 1.42 | 0 | 0 | 0 | 0 | 0 | 0 | 0 | 0.08 | 0 | 0 |
| 2.85 | 0.02 | 1.17 | 0.58 | 0.92 | 0.89 | 0 | 0 | 0 | 0 | 0 | 0 | 0 | 0 | 0 | 0.03 |
| 2.95 | 0.10 | 0.58 | 0.27 | 0.78 | 0.63 | 0 | 0 | 0 | 0 | 0 | 0 | 0.07 | 0.21 | 0.09 | 0 |
| 3.05 | 0.38 | 0.28 | 0.14 | 0.50 | 0.39 | 0 | 0 | 0 | 0.04 | 0 | 0.23 | 0.11 | 1.01 | 0.38 | 0.18 |
| 3.15 | 0.96 | 0.12 | 0.07 | 0.32 | 0.30 | 0.37 | 0.25 | 0 | 0.19 | 0.25 | 1.16 | 0.57 | 3.08 | 0.65 | 0.31 |
| 3.25 | 1.91 | 0.06 | 0.04 | 0.23 | 0.20 | 0.65 | 0.44 | 0 | 0.65 | 0.65 | 2.51 | 1.60 | 5.79 | 1.04 | 0.98 |
| 3.35 | 2.66 | 0.02 | 0.04 | 0.12 | 0.13 | 2.00 | 1.31 | 0 | 1.36 | 1.11 | 3.77 | 3.28 | 9.68 | 1.82 | 2.24 |
| 3.45 | 3.32 | 0.02 | 0.01 | 0.07 | 0.11 | 4.04 | 2.57 | 0 | 2.24 | 2.52 | 3.07 | 4.64 | 12.69 | 2.01 | 3.39 |
| 3.55 | 3.36 | 0.01 | 0.01 | 0.06 | 0.09 | 7.04 | 4.57 | 0 | 3.70 | 3.03 | 3.06 | 5.52 | 12.18 | 1.97 | 4.34 |
| 3.65 | 3.10 | 0.02 | 0.01 | 0.08 | 0.09 | 9.03 | 5.47 | 0 | 4.40 | 3.57 | 2.23 | 5.24 | 11.47 | 1.69 | 4.37 |
| 3.75 | 2.58 | 0.04 | 0.03 | 0.14 | 0.16 | 8.16 | 4.51 | 0 | 3.89 | 3.12 | 1.74 | 3.85 | 8.68 | 1.19 | 3.87 |
| 3.85 | 1.98 | 0.11 | 0.07 | 0.33 | 0.27 | 7.35 | 4.32 | 0 | 2.86 | 2.07 | 1.12 | 2.54 | 5.48 | 0.93 | 2.94 |
| 3.95 | 1.45 | 0.20 | 0.18 | 0.58 | 0.40 | 3.37 | 2.24 | 0 | 2.06 | 1.01 | 0.66 | 1.58 | 3.42 | 0.52 | 2.09 |
| 4.05 | 1.01 | 0.43 | 0.37 | 0.95 | 0.61 | 1.69 | 0.94 | 0 | 1.24 | 0.53 | 0.19 | 1.15 | 1.84 | 0.35 | 1.37 |
| 4.15 | 0.69 | 0.76 | 0.78 | 1.34 | 0.97 | 0.84 | 0.38 | 0 | 0.59 | 0.33 | 0.11 | 0.51 | 0.66 | 0.21 | 0.62 |
| 4.25 | 0.49 | 1.14 | 1.16 | 1.63 | 1.16 | 0.17 | 0.03 | 0 | 0.30 | 0.07 | 0.04 | 0.28 | 0.49 | 0.10 | 0.57 |
| 4.35 | 0.38 | 1.48 | 1.43 | 1.45 | 1.36 | 0.10 | 0.02 | 0 | 0.18 | 0.07 | 0.03 | 0.11 | 0.23 | 0.07 | 0.22 |
| 4.45 | 0.36 | 1.61 | 1.68 | 1.39 | 1.36 | 0 | 0 | 0 | 0.03 | 0 | 0 | 0.07 | 0 | 0.11 | 0.23 |
| 4.55 | 0.42 | 1.40 | 1.53 | 1.07 | 1.25 | 0 | 0 | 0 | 0.05 | 0.03 | 0.02 | 0.02 | 0.03 | 0.03 | 0.08 |
| 4.65 | 0.49 | 1.23 | 1.21 | 0.81 | 1.02 | 0 | 0 | 0 | 0.03 | 0 | 0 | 0 | 0 | 0.01 | 0.06 |
| 4.75 | 0.56 | 0.89 | 0.93 | 0.59 | 0.83 | 0 | 0 | 0 | 0.03 | 0 | 0 | 0.01 | 0 | 0.06 | 0.06 |
| 4.85 | 0.57 | 0.61 | 0.58 | 0.42 | 0.64 | 0 | 0 | 0 | 0.04 | 0 | 0 | 0.01 | 0 | 0.03 | 0.06 |
| 4.95 | 0.60 | 0.43 | 0.47 | 0.43 | 0.55 | 0 | 0 | 0 | 0.04 | 0 | 0 | 0.01 | 0 | 0.03 | 0.01 |
| 5.05 | 0.60 | 0.33 | 0.48 | 0.65 | 0.49 | 0 | 0.01 | 0 | 0.02 | 0 | 0 | 0.01 | 0 | 0.06 | 0.02 |
| 5.15 | 0.53 | 0.43 | 0.59 | 0.89 | 0.75 | 0 | 0 | 0 | 0.06 | 0 | 0 | 0.02 | 0.02 | 0.09 | 0.01 |
| 5.25 | 0.49 | 0.55 | 0.87 | 1.35 | 0.96 | 0 | 0.01 | 0 | 0.12 | 0.02 | 0.01 | 0.02 | 0.02 | 0.14 | 0.08 |
| 5.35 | 0.46 | 0.91 | 1.24 | 1.65 | 1.33 | 0 | 0.02 | 0.01 | 0.15 | 0.02 | 0.02 | 0.01 | 0.02 | 0.15 | 0.08 |
| 5.45 | 0.43 | 1.36 | 1.68 | 1.83 | 1.64 | 0 | 0.01 | 0.05 | 0.20 | 0.06 | 0.04 | 0.06 | 0.06 | 0.24 | 0.10 |
| 5.55 | 0.46 | 1.83 | 1.98 | 1.88 | 1.95 | 0.04 | 0.06 | 0.11 | 0.22 | 0.12 | 0.09 | 0.09 | 0.20 | 0.34 | 0.18 |
| 5.65 | 0.57 | 2.19 | 2.14 | 1.74 | 1.95 | 0.10 | 0.15 | 0.18 | 0.27 | 0.16 | 0.48 | 0.14 | 0.39 | 0.61 | 0.30 |
| 5.75 | 0.75 | 2.46 | 2.16 | 1.65 | 1.97 | 0.02 | 0.31 | 0.32 | 0.58 | 0.49 | 0.95 | 0.32 | 0.77 | 1.15 | 0.36 |
| 5.85 | 1.00 | 2.32 | 1.97 | 1.58 | 1.89 | 0.26 | 0.43 | 0.37 | 0.65 | 0.84 | 1.25 | 0.46 | 1.17 | 1.21 | 0.67 |
| 5.95 | 1.31 | 2.01 | 1.77 | 1.38 | 1.60 | 0.79 | 0.98 | 0.56 | 0.84 | 1.32 | 1.83 | 0.71 | 1.39 | 1.69 | 1.19 |

At 925 K:

| r (Å) | Cl–Cl | Cl–Mn | Cl–Ni | Cl–Cu | Cl–Zn | Mn–Mn | Mn–Ni | Mn–Cu | Mn–Zn | Ni–Ni | Ni–Cu | Ni–Zn | Cu–Cu | Cu–Zn | Zn–Zn |
| --- | --- | --- | --- | --- | --- | --- | --- | --- | --- | --- | --- | --- | --- | --- | --- |
| 1.95 | 0 | 0 | 0 | 0.02 | 0.01 | 0 | 0 | 0 | 0 | 0 | 0 | 0 | 0 | 0 | 0 |
| 2.05 | 0 | 0 | 0.12 | 0.69 | 0.38 | 0 | 0 | 0 | 0 | 0 | 0 | 0 | 0 | 0 | 0 |
| 2.15 | 0 | 0.16 | 1.30 | 2.86 | 1.94 | 0 | 0 | 0 | 0 | 0 | 0 | 0 | 0 | 0 | 0 |
| 2.25 | 0 | 1.22 | 4.45 | 5.13 | 4.27 | 0 | 0 | 0 | 0 | 0 | 0 | 0 | 0 | 0 | 0 |
| 2.35 | 0 | 3.69 | 6.69 | 5.45 | 5.12 | 0 | 0 | 0 | 0 | 0 | 0 | 0 | 0 | 0 | 0 |
| 2.45 | 0 | 5.65 | 6.03 | 3.70 | 4.03 | 0 | 0 | 0 | 0 | 0 | 0 | 0 | 0 | 0 | 0 |
| 2.55 | 0 | 5.31 | 3.95 | 2.69 | 3.13 | 0 | 0 | 0 | 0 | 0 | 0 | 0 | 0 | 0 | 0 |
| 2.65 | 0 | 3.52 | 2.23 | 1.81 | 2.13 | 0 | 0 | 0 | 0 | 0 | 0 | 0 | 0 | 0 | 0 |
| 2.75 | 0 | 2.25 | 1.08 | 1.28 | 1.29 | 0 | 0 | 0 | 0 | 0 | 0 | 0 | 0.25 | 0 | 0 |
| 2.85 | 0.04 | 1.32 | 0.71 | 0.97 | 0.87 | 0 | 0 | 0 | 0.03 | 0 | 0 | 0 | 0.08 | 0 | 0.03 |
| 2.95 | 0.17 | 0.73 | 0.35 | 0.69 | 0.68 | 0 | 0 | 0 | 0.10 | 0 | 0.15 | 0.17 | 0.36 | 0.12 | 0.13 |
| 3.05 | 0.48 | 0.42 | 0.20 | 0.52 | 0.51 | 0.20 | 0 | 0 | 0.16 | 0 | 0.47 | 0.52 | 1.35 | 0.14 | 0.33 |
| 3.15 | 1.14 | 0.26 | 0.14 | 0.35 | 0.38 | 0.44 | 0.26 | 0 | 0.28 | 0.25 | 0.73 | 0.72 | 3.23 | 0.47 | 0.79 |
| 3.25 | 1.97 | 0.18 | 0.06 | 0.27 | 0.33 | 1.37 | 0.63 | 0 | 0.56 | 0.66 | 1.80 | 1.69 | 4.48 | 0.88 | 0.79 |
| 3.35 | 2.60 | 0.08 | 0.03 | 0.22 | 0.24 | 2.36 | 1.71 | 0.03 | 1.27 | 1.85 | 2.68 | 3.02 | 7.76 | 1.16 | 1.85 |
| 3.45 | 3.08 | 0.07 | 0.02 | 0.14 | 0.22 | 4.35 | 2.84 | 0 | 2.12 | 2.49 | 2.84 | 3.76 | 9.85 | 1.73 | 2.80 |
| 3.55 | 3.09 | 0.06 | 0.02 | 0.11 | 0.24 | 6.67 | 4.08 | 0 | 2.70 | 3.06 | 3.26 | 4.34 | 11.22 | 1.89 | 3.14 |
| 3.65 | 2.91 | 0.07 | 0.02 | 0.15 | 0.19 | 7.16 | 5.34 | 0 | 3.18 | 3.65 | 2.87 | 4.22 | 10.39 | 1.68 | 3.64 |
| 3.75 | 2.49 | 0.12 | 0.07 | 0.21 | 0.29 | 7.82 | 4.65 | 0 | 3.17 | 3.02 | 1.93 | 3.67 | 7.58 | 1.36 | 3.40 |
| 3.85 | 1.97 | 0.22 | 0.17 | 0.35 | 0.42 | 6.03 | 3.18 | 0 | 2.72 | 1.32 | 1.47 | 3.26 | 6.11 | 1.08 | 2.92 |
| 3.95 | 1.46 | 0.33 | 0.27 | 0.60 | 0.54 | 3.53 | 2.07 | 0 | 2.21 | 0.85 | 0.71 | 1.95 | 4.98 | 0.57 | 2.11 |
| 4.05 | 1.11 | 0.52 | 0.47 | 0.81 | 0.65 | 2.93 | 1.10 | 0.02 | 1.69 | 0.77 | 0.39 | 1.20 | 2.78 | 0.63 | 1.56 |
| 4.15 | 0.79 | 0.82 | 0.77 | 1.04 | 0.86 | 1.18 | 0.73 | 0 | 0.88 | 0.48 | 0.22 | 0.86 | 2.17 | 0.45 | 1.14 |
| 4.25 | 0.58 | 1.08 | 1.07 | 1.31 | 1.05 | 0.46 | 0.42 | 0.04 | 0.82 | 0.18 | 0.11 | 0.74 | 1.30 | 0.30 | 0.94 |
| 4.35 | 0.46 | 1.29 | 1.38 | 1.27 | 1.18 | 0.20 | 0.10 | 0.07 | 0.60 | 0.03 | 0.02 | 0.27 | 0.43 | 0.24 | 0.46 |
| 4.45 | 0.40 | 1.41 | 1.42 | 1.26 | 1.22 | 0.16 | 0.05 | 0.11 | 0.34 | 0.03 | 0 | 0.28 | 0.48 | 0.20 | 0.40 |
| 4.55 | 0.43 | 1.29 | 1.44 | 1.22 | 1.17 | 0.09 | 0.02 | 0 | 0.23 | 0 | 0.02 | 0.11 | 0.12 | 0.15 | 0.42 |
| 4.65 | 0.47 | 1.07 | 1.15 | 0.91 | 1.01 | 0.06 | 0.01 | 0.09 | 0.20 | 0 | 0 | 0.06 | 0.09 | 0.16 | 0.22 |
| 4.75 | 0.53 | 0.92 | 0.98 | 0.71 | 0.82 | 0 | 0 | 0.04 | 0.14 | 0 | 0 | 0.05 | 0.11 | 0.17 | 0.21 |
| 4.85 | 0.58 | 0.74 | 0.77 | 0.62 | 0.80 | 0 | 0 | 0.05 | 0.07 | 0 | 0 | 0.03 | 0.03 | 0.10 | 0.16 |
| 4.95 | 0.58 | 0.56 | 0.60 | 0.61 | 0.70 | 0 | 0.01 | 0.06 | 0.11 | 0 | 0 | 0.03 | 0 | 0.15 | 0.15 |
| 5.05 | 0.58 | 0.47 | 0.49 | 0.72 | 0.71 | 0 | 0.01 | 0.09 | 0.10 | 0 | 0 | 0.04 | 0.03 | 0.20 | 0.15 |
| 5.15 | 0.56 | 0.55 | 0.62 | 0.87 | 0.82 | 0 | 0.01 | 0.12 | 0.13 | 0 | 0.01 | 0.03 | 0.02 | 0.21 | 0.13 |
| 5.25 | 0.53 | 0.68 | 0.91 | 1.16 | 1.01 | 0 | 0.03 | 0.13 | 0.18 | 0.02 | 0.03 | 0.11 | 0.02 | 0.21 | 0.11 |
| 5.35 | 0.53 | 0.97 | 1.23 | 1.38 | 1.29 | 0 | 0.03 | 0.13 | 0.15 | 0.09 | 0.06 | 0.07 | 0.02 | 0.20 | 0.20 |
| 5.45 | 0.51 | 1.39 | 1.52 | 1.77 | 1.51 | 0 | 0.07 | 0.20 | 0.33 | 0.06 | 0.14 | 0.10 | 0.06 | 0.37 | 0.24 |
| 5.55 | 0.54 | 1.75 | 1.96 | 1.79 | 1.68 | 0 | 0.11 | 0.29 | 0.29 | 0.16 | 0.26 | 0.18 | 0.16 | 0.51 | 0.31 |
| 5.65 | 0.64 | 2.10 | 2.15 | 1.84 | 1.79 | 0.10 | 0.26 | 0.42 | 0.52 | 0.41 | 0.44 | 0.30 | 0.18 | 0.55 | 0.48 |
| 5.75 | 0.83 | 2.14 | 2.06 | 1.71 | 1.76 | 0.27 | 0.47 | 0.52 | 0.55 | 0.63 | 0.61 | 0.36 | 0.42 | 0.80 | 0.65 |
| 5.85 | 1.00 | 2.15 | 1.94 | 1.67 | 1.63 | 0.54 | 0.64 | 0.61 | 0.53 | 0.83 | 0.84 | 0.58 | 1.11 | 1.01 | 0.89 |
| 5.95 | 1.27 | 1.94 | 1.70 | 1.42 | 1.51 | 0.80 | 0.77 | 0.73 | 0.81 | 1.30 | 1.60 | 0.64 | 1.36 | 1.45 | 1.08 |

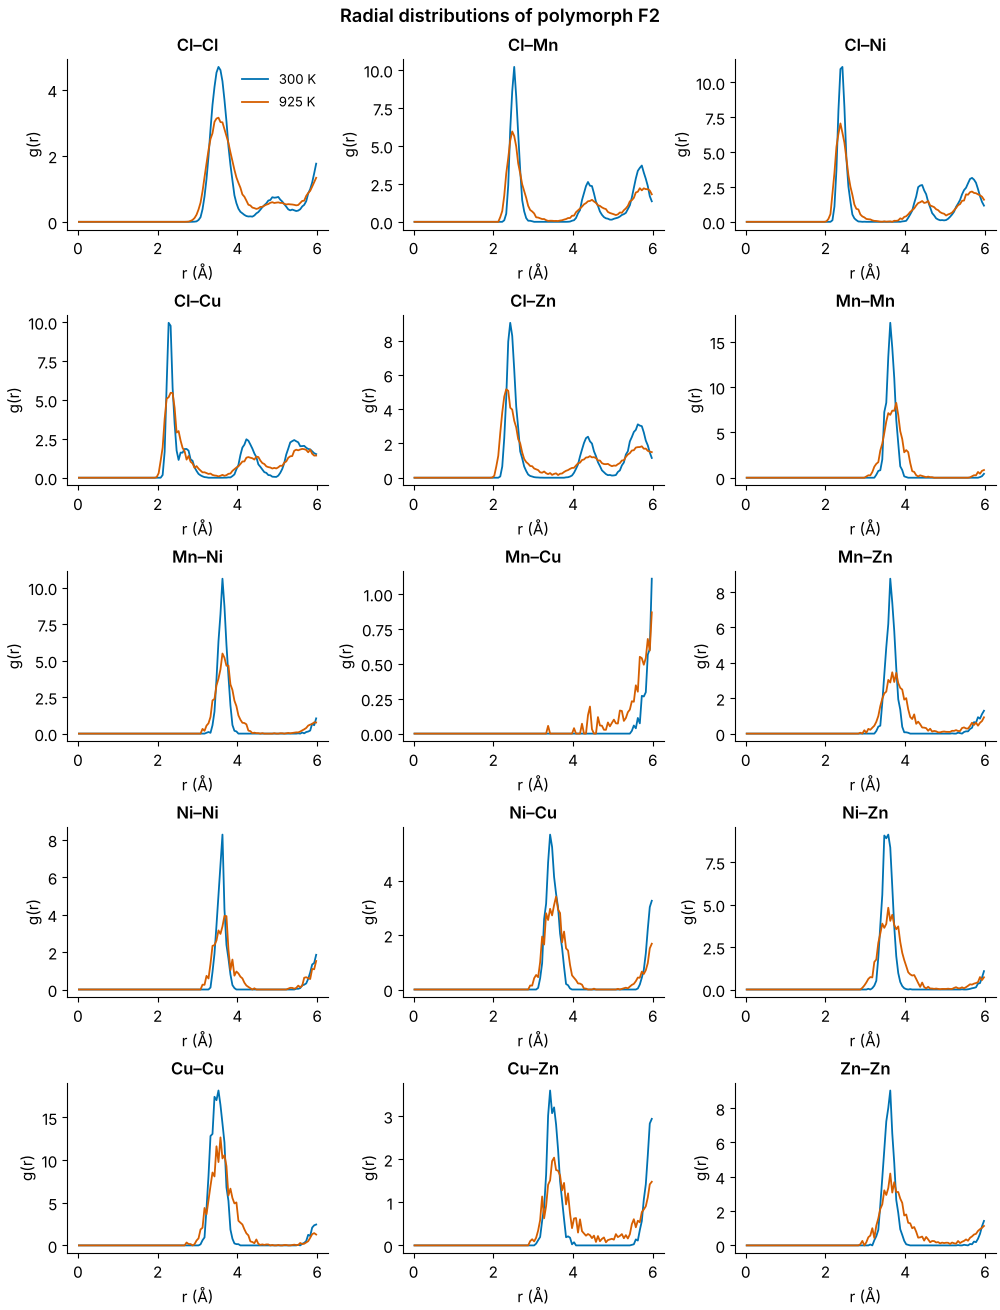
The radial distribution of each pair of elements in polymorph F2, at 300 and 925 K.

The number of neighbours is the integral of 4πr²ρ g(r) out to the minimum after the first peak, on the finer steps. A peak under 0.8 doesn't count, and a pair is left out unless g(r), smoothed, then falls to under 1 and under 0.6 of the peak within the range gathered.

| T (K) | Pair | Peak (Å) | Height | Minimum (Å) | Of the second round the first | Of the first round the second |
| --- | --- | --- | --- | --- | --- | --- |
| 300 | Cl–Cl | 3.53 | 4.7 | 4.35 | 11.92 | 11.92 |
| 450 | Cl–Cl | 3.53 | 4.2 | 4.40 | 11.98 | 11.98 |
| 600 | Cl–Cl | 3.53 | 3.8 | 4.40 | 11.94 | 11.94 |
| 775 | Cl–Cl | 3.48 | 3.4 | 4.45 | 11.87 | 11.87 |
| 925 | Cl–Cl | 3.53 | 3.2 | 4.50 | 11.91 | 11.91 |
| 300 | Cl–Mn | 2.53 | 10.2 | 3.15 | 0.67 | 6.00 |
| 450 | Cl–Mn | 2.53 | 8.2 | 3.40 | 0.67 | 6.00 |
| 600 | Cl–Mn | 2.48 | 7.0 | 3.60 | 0.67 | 6.00 |
| 775 | Cl–Mn | 2.48 | 6.3 | 3.55 | 0.67 | 6.00 |
| 925 | Cl–Mn | 2.48 | 6.0 | 3.60 | 0.67 | 6.01 |
| 300 | Cl–Ni | 2.43 | 11.1 | 3.15 | 0.67 | 6.00 |
| 450 | Cl–Ni | 2.38 | 9.2 | 3.30 | 0.67 | 6.00 |
| 600 | Cl–Ni | 2.43 | 8.3 | 3.50 | 0.67 | 6.00 |
| 775 | Cl–Ni | 2.38 | 7.5 | 3.55 | 0.67 | 6.00 |
| 925 | Cl–Ni | 2.38 | 7.1 | 3.45 | 0.66 | 5.98 |
| 300 | Cl–Cu | 2.27 | 10.0 | 3.40 | 0.67 | 6.00 |
| 450 | Cl–Cu | 2.27 | 8.2 | 3.55 | 0.67 | 6.00 |
| 600 | Cl–Cu | 2.27 | 7.3 | 3.60 | 0.67 | 6.00 |
| 775 | Cl–Cu | 2.27 | 6.6 | 3.55 | 0.66 | 5.98 |
| 925 | Cl–Cu | 2.33 | 5.5 | 3.55 | 0.66 | 5.96 |
| 300 | Cl–Zn | 2.43 | 9.0 | 3.40 | 1.00 | 6.00 |
| 450 | Cl–Zn | 2.43 | 7.6 | 3.50 | 1.00 | 6.00 |
| 600 | Cl–Zn | 2.43 | 6.4 | 3.60 | 1.00 | 6.00 |
| 775 | Cl–Zn | 2.43 | 5.7 | 3.60 | 0.99 | 5.96 |
| 925 | Cl–Zn | 2.33 | 5.2 | 3.65 | 0.99 | 5.96 |
| 300 | Mn–Mn | 3.62 | 17.1 | 4.20 | 2.50 | 2.50 |
| 450 | Mn–Mn | 3.68 | 12.3 | 4.35 | 2.50 | 2.50 |
| 600 | Mn–Mn | 3.68 | 11.8 | 4.50 | 2.50 | 2.50 |
| 775 | Mn–Mn | 3.62 | 9.3 | 4.55 | 2.50 | 2.50 |
| 925 | Mn–Mn | 3.78 | 8.3 | 4.85 | 2.50 | 2.50 |
| 300 | Mn–Ni | 3.62 | 10.6 | 4.15 | 1.50 | 1.50 |
| 450 | Mn–Ni | 3.62 | 7.6 | 4.30 | 1.50 | 1.50 |
| 600 | Mn–Ni | 3.68 | 6.9 | 4.35 | 1.50 | 1.50 |
| 775 | Mn–Ni | 3.68 | 5.5 | 4.50 | 1.50 | 1.50 |
| 925 | Mn–Ni | 3.62 | 5.5 | 4.80 | 1.50 | 1.50 |
| 300 | Mn–Zn | 3.62 | 8.8 | 4.25 | 2.00 | 1.33 |
| 450 | Mn–Zn | 3.68 | 5.9 | 4.40 | 2.00 | 1.33 |
| 600 | Mn–Zn | 3.73 | 4.9 | 4.50 | 2.00 | 1.33 |
| 775 | Mn–Zn | 3.68 | 4.5 | 4.65 | 2.00 | 1.33 |
| 925 | Mn–Zn | 3.68 | 3.5 | 4.90 | 2.03 | 1.36 |
| 300 | Ni–Ni | 3.62 | 8.3 | 4.10 | 1.00 | 1.00 |
| 450 | Ni–Ni | 3.53 | 5.2 | 4.15 | 1.00 | 1.00 |
| 600 | Ni–Ni | 3.68 | 4.7 | 4.35 | 1.00 | 1.00 |
| 775 | Ni–Ni | 3.68 | 3.9 | 4.70 | 1.00 | 1.00 |
| 925 | Ni–Ni | 3.68 | 3.9 | 4.60 | 1.00 | 1.00 |
| 300 | Ni–Cu | 3.43 | 5.7 | 4.10 | 1.00 | 1.00 |
| 450 | Ni–Cu | 3.43 | 4.8 | 4.25 | 1.00 | 1.00 |
| 600 | Ni–Cu | 3.48 | 5.1 | 4.40 | 1.00 | 1.00 |
| 775 | Ni–Cu | 3.33 | 4.0 | 4.70 | 1.00 | 1.00 |
| 925 | Ni–Cu | 3.58 | 3.4 | 4.70 | 1.00 | 1.00 |
| 300 | Ni–Zn | 3.58 | 9.1 | 4.30 | 2.50 | 1.67 |
| 450 | Ni–Zn | 3.58 | 8.1 | 4.50 | 2.50 | 1.67 |
| 600 | Ni–Zn | 3.53 | 6.7 | 4.40 | 2.50 | 1.67 |
| 775 | Ni–Zn | 3.53 | 6.2 | 4.70 | 2.50 | 1.66 |
| 925 | Ni–Zn | 3.58 | 4.8 | 4.95 | 2.51 | 1.68 |
| 300 | Cu–Cu | 3.53 | 18.2 | 4.20 | 4.00 | 4.00 |
| 450 | Cu–Cu | 3.38 | 16.3 | 4.35 | 4.00 | 4.00 |
| 600 | Cu–Cu | 3.48 | 14.6 | 4.40 | 4.00 | 4.00 |
| 775 | Cu–Cu | 3.43 | 13.6 | 4.75 | 4.00 | 4.00 |
| 925 | Cu–Cu | 3.58 | 12.7 | 5.10 | 3.99 | 3.99 |
| 300 | Cu–Zn | 3.43 | 3.6 | 4.20 | 1.00 | 0.67 |
| 450 | Cu–Zn | 3.43 | 3.4 | 5.20 | 1.01 | 0.67 |
| 600 | Cu–Zn | 3.53 | 2.7 | 4.60 | 1.00 | 0.67 |
| 775 | Cu–Zn | 3.53 | 2.1 | 4.65 | 1.02 | 0.68 |
| 925 | Cu–Zn | 3.53 | 2.0 | 4.85 | 1.11 | 0.74 |
| 300 | Zn–Zn | 3.62 | 9.0 | 4.25 | 2.33 | 2.33 |
| 450 | Zn–Zn | 3.58 | 6.9 | 4.50 | 2.33 | 2.33 |
| 600 | Zn–Zn | 3.58 | 6.6 | 4.60 | 2.33 | 2.33 |
| 775 | Zn–Zn | 3.58 | 4.8 | 5.10 | 2.34 | 2.34 |
| 925 | Zn–Zn | 3.62 | 4.2 | 5.20 | 2.41 | 2.41 |

### Vibrational spectra

Each element's spectrum is the power of the Fourier transform of its velocities, in overlapping windows of 4 ps, with the frequencies corrected for the time step. For comparison the 648 harmonic modes of the same box were found at 0 K by finite displacements, up to 9.4 THz, and none is imaginary beyond 0.3i THz. The difference between the two is from expansion and anharmonic motion.

The spectrum of Cl in 1/THz, smoothed by a Gaussian of σ = 0.15 THz, up to 10.6 THz and without the empty rows:

| THz | Harmonic | 300 K | 450 K | 600 K | 775 K | 925 K |
| --- | --- | --- | --- | --- | --- | --- |
| 0.12 | 0.007 | 0.008 | 0.002 | 0.001 | 0.002 | 0.005 |
| 0.38 | 0.002 | 0.013 | 0.006 | 0.005 | 0.008 | 0.014 |
| 0.62 | 0.009 | 0.018 | 0.013 | 0.016 | 0.020 | 0.026 |
| 0.88 | 0.018 | 0.026 | 0.021 | 0.028 | 0.030 | 0.036 |
| 1.12 | 0.021 | 0.030 | 0.033 | 0.039 | 0.041 | 0.049 |
| 1.38 | 0.037 | 0.042 | 0.046 | 0.053 | 0.052 | 0.059 |
| 1.62 | 0.064 | 0.055 | 0.050 | 0.059 | 0.058 | 0.065 |
| 1.88 | 0.055 | 0.052 | 0.051 | 0.057 | 0.061 | 0.072 |
| 2.12 | 0.045 | 0.045 | 0.053 | 0.060 | 0.067 | 0.082 |
| 2.38 | 0.035 | 0.049 | 0.058 | 0.068 | 0.079 | 0.091 |
| 2.62 | 0.053 | 0.061 | 0.068 | 0.078 | 0.092 | 0.100 |
| 2.88 | 0.062 | 0.068 | 0.078 | 0.086 | 0.105 | 0.112 |
| 3.12 | 0.052 | 0.074 | 0.091 | 0.099 | 0.119 | 0.124 |
| 3.38 | 0.063 | 0.092 | 0.106 | 0.113 | 0.131 | 0.133 |
| 3.62 | 0.092 | 0.111 | 0.122 | 0.128 | 0.141 | 0.140 |
| 3.88 | 0.114 | 0.132 | 0.146 | 0.147 | 0.153 | 0.145 |
| 4.12 | 0.148 | 0.160 | 0.173 | 0.160 | 0.157 | 0.146 |
| 4.38 | 0.179 | 0.169 | 0.182 | 0.165 | 0.152 | 0.143 |
| 4.62 | 0.190 | 0.164 | 0.172 | 0.167 | 0.147 | 0.140 |
| 4.88 | 0.173 | 0.171 | 0.163 | 0.168 | 0.146 | 0.139 |
| 5.12 | 0.172 | 0.182 | 0.163 | 0.161 | 0.142 | 0.139 |
| 5.38 | 0.201 | 0.176 | 0.156 | 0.149 | 0.138 | 0.134 |
| 5.62 | 0.186 | 0.155 | 0.144 | 0.141 | 0.136 | 0.132 |
| 5.88 | 0.155 | 0.141 | 0.136 | 0.138 | 0.133 | 0.131 |
| 6.12 | 0.133 | 0.131 | 0.133 | 0.137 | 0.131 | 0.131 |
| 6.38 | 0.122 | 0.129 | 0.138 | 0.139 | 0.135 | 0.134 |
| 6.62 | 0.131 | 0.140 | 0.149 | 0.142 | 0.146 | 0.139 |
| 6.88 | 0.136 | 0.163 | 0.161 | 0.156 | 0.153 | 0.146 |
| 7.12 | 0.168 | 0.186 | 0.171 | 0.172 | 0.152 | 0.147 |
| 7.38 | 0.227 | 0.193 | 0.181 | 0.171 | 0.146 | 0.137 |
| 7.62 | 0.251 | 0.187 | 0.175 | 0.155 | 0.139 | 0.124 |
| 7.88 | 0.214 | 0.167 | 0.147 | 0.135 | 0.127 | 0.109 |
| 8.12 | 0.164 | 0.135 | 0.114 | 0.110 | 0.108 | 0.092 |
| 8.38 | 0.108 | 0.098 | 0.088 | 0.084 | 0.087 | 0.079 |
| 8.62 | 0.061 | 0.070 | 0.070 | 0.066 | 0.069 | 0.067 |
| 8.88 | 0.039 | 0.055 | 0.057 | 0.053 | 0.054 | 0.055 |
| 9.12 | 0.055 | 0.041 | 0.042 | 0.039 | 0.043 | 0.045 |
| 9.38 | 0.042 | 0.026 | 0.028 | 0.028 | 0.033 | 0.036 |
| 9.62 | 0.006 | 0.015 | 0.018 | 0.021 | 0.026 | 0.029 |
| 9.88 | 0.000 | 0.010 | 0.014 | 0.016 | 0.020 | 0.024 |
| 10.12 | 0.000 | 0.007 | 0.010 | 0.012 | 0.016 | 0.019 |
| 10.38 | 0.000 | 0.006 | 0.008 | 0.010 | 0.013 | 0.016 |
| 10.62 | 0.000 | 0.005 | 0.007 | 0.008 | 0.010 | 0.013 |

The spectrum of Mn in 1/THz, smoothed by a Gaussian of σ = 0.15 THz, up to 10.6 THz and without the empty rows:

| THz | Harmonic | 300 K | 450 K | 600 K | 775 K | 925 K |
| --- | --- | --- | --- | --- | --- | --- |
| 0.12 | 0.011 | 0.014 | 0.003 | 0.001 | 0.003 | 0.006 |
| 0.38 | 0.003 | 0.021 | 0.011 | 0.008 | 0.016 | 0.022 |
| 0.62 | 0.014 | 0.027 | 0.021 | 0.026 | 0.038 | 0.044 |
| 0.88 | 0.029 | 0.043 | 0.036 | 0.051 | 0.061 | 0.072 |
| 1.12 | 0.040 | 0.064 | 0.068 | 0.093 | 0.105 | 0.122 |
| 1.38 | 0.085 | 0.123 | 0.124 | 0.177 | 0.163 | 0.178 |
| 1.62 | 0.184 | 0.198 | 0.178 | 0.227 | 0.196 | 0.205 |
| 1.88 | 0.224 | 0.232 | 0.209 | 0.219 | 0.190 | 0.196 |
| 2.12 | 0.262 | 0.200 | 0.193 | 0.192 | 0.162 | 0.167 |
| 2.38 | 0.110 | 0.150 | 0.158 | 0.173 | 0.159 | 0.155 |
| 2.62 | 0.138 | 0.169 | 0.157 | 0.174 | 0.178 | 0.155 |
| 2.88 | 0.203 | 0.191 | 0.168 | 0.168 | 0.183 | 0.161 |
| 3.12 | 0.147 | 0.165 | 0.155 | 0.161 | 0.168 | 0.165 |
| 3.38 | 0.121 | 0.140 | 0.134 | 0.145 | 0.143 | 0.158 |
| 3.62 | 0.142 | 0.121 | 0.123 | 0.132 | 0.134 | 0.155 |
| 3.88 | 0.122 | 0.117 | 0.134 | 0.134 | 0.149 | 0.146 |
| 4.12 | 0.137 | 0.138 | 0.156 | 0.133 | 0.158 | 0.132 |
| 4.38 | 0.147 | 0.144 | 0.153 | 0.129 | 0.141 | 0.114 |
| 4.62 | 0.152 | 0.115 | 0.117 | 0.111 | 0.109 | 0.092 |
| 4.88 | 0.084 | 0.078 | 0.082 | 0.086 | 0.086 | 0.081 |
| 5.12 | 0.048 | 0.061 | 0.074 | 0.077 | 0.077 | 0.076 |
| 5.38 | 0.045 | 0.062 | 0.076 | 0.077 | 0.075 | 0.073 |
| 5.62 | 0.053 | 0.073 | 0.083 | 0.081 | 0.077 | 0.070 |
| 5.88 | 0.077 | 0.088 | 0.095 | 0.083 | 0.079 | 0.072 |
| 6.12 | 0.112 | 0.095 | 0.099 | 0.087 | 0.080 | 0.077 |
| 6.38 | 0.107 | 0.099 | 0.099 | 0.092 | 0.082 | 0.083 |
| 6.62 | 0.102 | 0.105 | 0.097 | 0.087 | 0.089 | 0.091 |
| 6.88 | 0.124 | 0.099 | 0.098 | 0.086 | 0.092 | 0.096 |
| 7.12 | 0.099 | 0.094 | 0.107 | 0.100 | 0.093 | 0.093 |
| 7.38 | 0.101 | 0.104 | 0.120 | 0.101 | 0.094 | 0.089 |
| 7.62 | 0.128 | 0.130 | 0.128 | 0.095 | 0.094 | 0.089 |
| 7.88 | 0.174 | 0.146 | 0.122 | 0.095 | 0.090 | 0.081 |
| 8.12 | 0.219 | 0.126 | 0.104 | 0.086 | 0.082 | 0.074 |
| 8.38 | 0.170 | 0.085 | 0.074 | 0.065 | 0.067 | 0.069 |
| 8.62 | 0.050 | 0.049 | 0.050 | 0.047 | 0.051 | 0.059 |
| 8.88 | 0.014 | 0.027 | 0.036 | 0.034 | 0.040 | 0.047 |
| 9.12 | 0.005 | 0.016 | 0.026 | 0.025 | 0.032 | 0.037 |
| 9.38 | 0.004 | 0.011 | 0.019 | 0.022 | 0.024 | 0.028 |
| 9.62 | 0.001 | 0.009 | 0.015 | 0.018 | 0.019 | 0.022 |
| 9.88 | 0.000 | 0.008 | 0.013 | 0.013 | 0.016 | 0.018 |
| 10.12 | 0.000 | 0.007 | 0.010 | 0.011 | 0.013 | 0.016 |
| 10.38 | 0.000 | 0.007 | 0.009 | 0.009 | 0.011 | 0.013 |
| 10.62 | 0.000 | 0.005 | 0.007 | 0.007 | 0.009 | 0.011 |

The spectrum of Ni in 1/THz, smoothed by a Gaussian of σ = 0.15 THz, up to 10.6 THz and without the empty rows:

| THz | Harmonic | 300 K | 450 K | 600 K | 775 K | 925 K |
| --- | --- | --- | --- | --- | --- | --- |
| 0.12 | 0.012 | 0.014 | 0.003 | 0.001 | 0.003 | 0.007 |
| 0.38 | 0.004 | 0.022 | 0.010 | 0.009 | 0.014 | 0.022 |
| 0.62 | 0.016 | 0.032 | 0.023 | 0.027 | 0.030 | 0.038 |
| 0.88 | 0.030 | 0.044 | 0.034 | 0.043 | 0.040 | 0.049 |
| 1.12 | 0.033 | 0.040 | 0.043 | 0.051 | 0.050 | 0.066 |
| 1.38 | 0.040 | 0.045 | 0.055 | 0.068 | 0.069 | 0.083 |
| 1.62 | 0.074 | 0.066 | 0.066 | 0.085 | 0.091 | 0.094 |
| 1.88 | 0.064 | 0.074 | 0.086 | 0.105 | 0.115 | 0.108 |
| 2.12 | 0.063 | 0.092 | 0.126 | 0.140 | 0.143 | 0.134 |
| 2.38 | 0.102 | 0.144 | 0.171 | 0.178 | 0.179 | 0.160 |
| 2.62 | 0.202 | 0.206 | 0.205 | 0.201 | 0.202 | 0.173 |
| 2.88 | 0.256 | 0.221 | 0.212 | 0.193 | 0.189 | 0.179 |
| 3.12 | 0.201 | 0.181 | 0.176 | 0.167 | 0.166 | 0.176 |
| 3.38 | 0.161 | 0.132 | 0.135 | 0.137 | 0.150 | 0.165 |
| 3.62 | 0.118 | 0.101 | 0.114 | 0.120 | 0.144 | 0.154 |
| 3.88 | 0.083 | 0.098 | 0.119 | 0.121 | 0.150 | 0.147 |
| 4.12 | 0.109 | 0.121 | 0.147 | 0.134 | 0.146 | 0.142 |
| 4.38 | 0.120 | 0.142 | 0.159 | 0.141 | 0.133 | 0.143 |
| 4.62 | 0.143 | 0.142 | 0.143 | 0.128 | 0.123 | 0.145 |
| 4.88 | 0.135 | 0.132 | 0.127 | 0.122 | 0.127 | 0.133 |
| 5.12 | 0.108 | 0.123 | 0.124 | 0.126 | 0.128 | 0.119 |
| 5.38 | 0.114 | 0.118 | 0.120 | 0.121 | 0.113 | 0.107 |
| 5.62 | 0.098 | 0.114 | 0.111 | 0.110 | 0.098 | 0.096 |
| 5.88 | 0.108 | 0.110 | 0.104 | 0.101 | 0.091 | 0.091 |
| 6.12 | 0.120 | 0.100 | 0.101 | 0.096 | 0.089 | 0.092 |
| 6.38 | 0.080 | 0.096 | 0.097 | 0.092 | 0.090 | 0.095 |
| 6.62 | 0.114 | 0.099 | 0.091 | 0.092 | 0.094 | 0.094 |
| 6.88 | 0.121 | 0.104 | 0.094 | 0.102 | 0.098 | 0.096 |
| 7.12 | 0.108 | 0.114 | 0.106 | 0.118 | 0.102 | 0.101 |
| 7.38 | 0.112 | 0.127 | 0.127 | 0.124 | 0.105 | 0.099 |
| 7.62 | 0.131 | 0.148 | 0.139 | 0.119 | 0.106 | 0.095 |
| 7.88 | 0.198 | 0.159 | 0.127 | 0.113 | 0.098 | 0.086 |
| 8.12 | 0.245 | 0.146 | 0.108 | 0.103 | 0.085 | 0.075 |
| 8.38 | 0.161 | 0.115 | 0.091 | 0.086 | 0.074 | 0.067 |
| 8.62 | 0.095 | 0.079 | 0.072 | 0.066 | 0.063 | 0.056 |
| 8.88 | 0.051 | 0.051 | 0.052 | 0.048 | 0.051 | 0.044 |
| 9.12 | 0.037 | 0.032 | 0.036 | 0.034 | 0.040 | 0.036 |
| 9.38 | 0.017 | 0.019 | 0.024 | 0.025 | 0.031 | 0.031 |
| 9.62 | 0.003 | 0.013 | 0.017 | 0.019 | 0.025 | 0.026 |
| 9.88 | 0.000 | 0.010 | 0.013 | 0.015 | 0.020 | 0.022 |
| 10.12 | 0.000 | 0.008 | 0.011 | 0.013 | 0.016 | 0.019 |
| 10.38 | 0.000 | 0.007 | 0.009 | 0.012 | 0.013 | 0.015 |
| 10.62 | 0.000 | 0.006 | 0.008 | 0.010 | 0.011 | 0.012 |

The spectrum of Cu in 1/THz, smoothed by a Gaussian of σ = 0.15 THz, up to 10.6 THz and without the empty rows:

| THz | Harmonic | 300 K | 450 K | 600 K | 775 K | 925 K |
| --- | --- | --- | --- | --- | --- | --- |
| 0.12 | 0.013 | 0.014 | 0.003 | 0.002 | 0.003 | 0.014 |
| 0.38 | 0.004 | 0.023 | 0.010 | 0.011 | 0.016 | 0.041 |
| 0.62 | 0.019 | 0.038 | 0.020 | 0.031 | 0.036 | 0.073 |
| 0.88 | 0.033 | 0.056 | 0.032 | 0.050 | 0.059 | 0.100 |
| 1.12 | 0.041 | 0.064 | 0.060 | 0.076 | 0.091 | 0.133 |
| 1.38 | 0.084 | 0.086 | 0.104 | 0.116 | 0.122 | 0.157 |
| 1.62 | 0.128 | 0.119 | 0.128 | 0.151 | 0.157 | 0.166 |
| 1.88 | 0.141 | 0.142 | 0.154 | 0.189 | 0.197 | 0.179 |
| 2.12 | 0.188 | 0.188 | 0.205 | 0.243 | 0.232 | 0.198 |
| 2.38 | 0.276 | 0.253 | 0.259 | 0.280 | 0.254 | 0.222 |
| 2.62 | 0.366 | 0.265 | 0.268 | 0.258 | 0.245 | 0.227 |
| 2.88 | 0.230 | 0.218 | 0.227 | 0.219 | 0.227 | 0.205 |
| 3.12 | 0.162 | 0.201 | 0.218 | 0.216 | 0.214 | 0.180 |
| 3.38 | 0.262 | 0.215 | 0.228 | 0.192 | 0.183 | 0.166 |
| 3.62 | 0.198 | 0.178 | 0.191 | 0.146 | 0.145 | 0.151 |
| 3.88 | 0.100 | 0.120 | 0.133 | 0.117 | 0.126 | 0.138 |
| 4.12 | 0.080 | 0.096 | 0.107 | 0.099 | 0.112 | 0.125 |
| 4.38 | 0.082 | 0.094 | 0.102 | 0.095 | 0.101 | 0.107 |
| 4.62 | 0.084 | 0.099 | 0.099 | 0.099 | 0.098 | 0.101 |
| 4.88 | 0.102 | 0.116 | 0.095 | 0.101 | 0.095 | 0.091 |
| 5.12 | 0.104 | 0.113 | 0.077 | 0.081 | 0.074 | 0.075 |
| 5.38 | 0.058 | 0.068 | 0.047 | 0.052 | 0.049 | 0.062 |
| 5.62 | 0.021 | 0.031 | 0.029 | 0.036 | 0.036 | 0.052 |
| 5.88 | 0.017 | 0.022 | 0.024 | 0.030 | 0.032 | 0.044 |
| 6.12 | 0.012 | 0.021 | 0.024 | 0.028 | 0.032 | 0.042 |
| 6.38 | 0.015 | 0.021 | 0.024 | 0.029 | 0.034 | 0.044 |
| 6.62 | 0.017 | 0.021 | 0.024 | 0.031 | 0.037 | 0.047 |
| 6.88 | 0.015 | 0.023 | 0.026 | 0.036 | 0.041 | 0.049 |
| 7.12 | 0.016 | 0.029 | 0.034 | 0.044 | 0.048 | 0.052 |
| 7.38 | 0.017 | 0.036 | 0.046 | 0.053 | 0.055 | 0.056 |
| 7.62 | 0.027 | 0.051 | 0.062 | 0.065 | 0.064 | 0.060 |
| 7.88 | 0.048 | 0.075 | 0.081 | 0.083 | 0.077 | 0.064 |
| 8.12 | 0.061 | 0.102 | 0.105 | 0.098 | 0.083 | 0.065 |
| 8.38 | 0.119 | 0.120 | 0.125 | 0.104 | 0.086 | 0.066 |
| 8.62 | 0.148 | 0.145 | 0.142 | 0.105 | 0.089 | 0.064 |
| 8.88 | 0.138 | 0.170 | 0.140 | 0.100 | 0.085 | 0.057 |
| 9.12 | 0.286 | 0.143 | 0.106 | 0.081 | 0.072 | 0.047 |
| 9.38 | 0.235 | 0.082 | 0.064 | 0.056 | 0.056 | 0.039 |
| 9.62 | 0.037 | 0.038 | 0.038 | 0.038 | 0.042 | 0.034 |
| 9.88 | 0.001 | 0.019 | 0.025 | 0.027 | 0.031 | 0.027 |
| 10.12 | 0.000 | 0.012 | 0.017 | 0.019 | 0.023 | 0.022 |
| 10.38 | 0.000 | 0.008 | 0.012 | 0.013 | 0.018 | 0.019 |
| 10.62 | 0.000 | 0.006 | 0.009 | 0.011 | 0.014 | 0.017 |

The spectrum of Zn in 1/THz, smoothed by a Gaussian of σ = 0.15 THz, up to 10.6 THz and without the empty rows:

| THz | Harmonic | 300 K | 450 K | 600 K | 775 K | 925 K |
| --- | --- | --- | --- | --- | --- | --- |
| 0.12 | 0.013 | 0.016 | 0.004 | 0.003 | 0.012 | 0.027 |
| 0.38 | 0.004 | 0.026 | 0.016 | 0.017 | 0.040 | 0.066 |
| 0.62 | 0.019 | 0.039 | 0.043 | 0.054 | 0.101 | 0.124 |
| 0.88 | 0.038 | 0.067 | 0.093 | 0.121 | 0.186 | 0.181 |
| 1.12 | 0.055 | 0.115 | 0.176 | 0.207 | 0.243 | 0.224 |
| 1.38 | 0.133 | 0.216 | 0.243 | 0.258 | 0.238 | 0.233 |
| 1.62 | 0.306 | 0.294 | 0.243 | 0.240 | 0.224 | 0.221 |
| 1.88 | 0.348 | 0.257 | 0.215 | 0.210 | 0.222 | 0.222 |
| 2.12 | 0.208 | 0.199 | 0.211 | 0.219 | 0.221 | 0.233 |
| 2.38 | 0.140 | 0.207 | 0.224 | 0.233 | 0.221 | 0.231 |
| 2.62 | 0.229 | 0.233 | 0.233 | 0.221 | 0.219 | 0.211 |
| 2.88 | 0.272 | 0.218 | 0.227 | 0.198 | 0.203 | 0.184 |
| 3.12 | 0.183 | 0.196 | 0.201 | 0.179 | 0.172 | 0.153 |
| 3.38 | 0.174 | 0.182 | 0.169 | 0.160 | 0.143 | 0.133 |
| 3.62 | 0.185 | 0.164 | 0.143 | 0.146 | 0.127 | 0.126 |
| 3.88 | 0.218 | 0.150 | 0.135 | 0.140 | 0.114 | 0.111 |
| 4.12 | 0.156 | 0.134 | 0.129 | 0.122 | 0.098 | 0.093 |
| 4.38 | 0.126 | 0.114 | 0.111 | 0.099 | 0.083 | 0.077 |
| 4.62 | 0.098 | 0.092 | 0.088 | 0.089 | 0.072 | 0.063 |
| 4.88 | 0.072 | 0.077 | 0.074 | 0.082 | 0.065 | 0.057 |
| 5.12 | 0.063 | 0.071 | 0.067 | 0.067 | 0.057 | 0.053 |
| 5.38 | 0.072 | 0.067 | 0.060 | 0.056 | 0.051 | 0.048 |
| 5.62 | 0.074 | 0.059 | 0.055 | 0.054 | 0.046 | 0.042 |
| 5.88 | 0.078 | 0.057 | 0.052 | 0.053 | 0.043 | 0.042 |
| 6.12 | 0.069 | 0.057 | 0.052 | 0.052 | 0.043 | 0.044 |
| 6.38 | 0.071 | 0.057 | 0.057 | 0.051 | 0.045 | 0.045 |
| 6.62 | 0.074 | 0.059 | 0.061 | 0.052 | 0.048 | 0.044 |
| 6.88 | 0.060 | 0.061 | 0.060 | 0.054 | 0.051 | 0.045 |
| 7.12 | 0.061 | 0.064 | 0.060 | 0.057 | 0.052 | 0.047 |
| 7.38 | 0.073 | 0.062 | 0.065 | 0.059 | 0.053 | 0.048 |
| 7.62 | 0.077 | 0.062 | 0.068 | 0.059 | 0.055 | 0.050 |
| 7.88 | 0.075 | 0.063 | 0.061 | 0.058 | 0.056 | 0.050 |
| 8.12 | 0.062 | 0.056 | 0.053 | 0.055 | 0.057 | 0.049 |
| 8.38 | 0.041 | 0.047 | 0.048 | 0.049 | 0.052 | 0.050 |
| 8.62 | 0.027 | 0.038 | 0.041 | 0.041 | 0.043 | 0.049 |
| 8.88 | 0.016 | 0.027 | 0.032 | 0.033 | 0.037 | 0.044 |
| 9.12 | 0.009 | 0.019 | 0.024 | 0.025 | 0.032 | 0.039 |
| 9.38 | 0.005 | 0.013 | 0.018 | 0.019 | 0.026 | 0.035 |
| 9.62 | 0.001 | 0.010 | 0.013 | 0.015 | 0.022 | 0.030 |
| 9.88 | 0.000 | 0.007 | 0.011 | 0.012 | 0.018 | 0.024 |
| 10.12 | 0.000 | 0.006 | 0.008 | 0.010 | 0.014 | 0.020 |
| 10.38 | 0.000 | 0.005 | 0.006 | 0.008 | 0.011 | 0.016 |
| 10.62 | 0.000 | 0.004 | 0.005 | 0.006 | 0.009 | 0.013 |

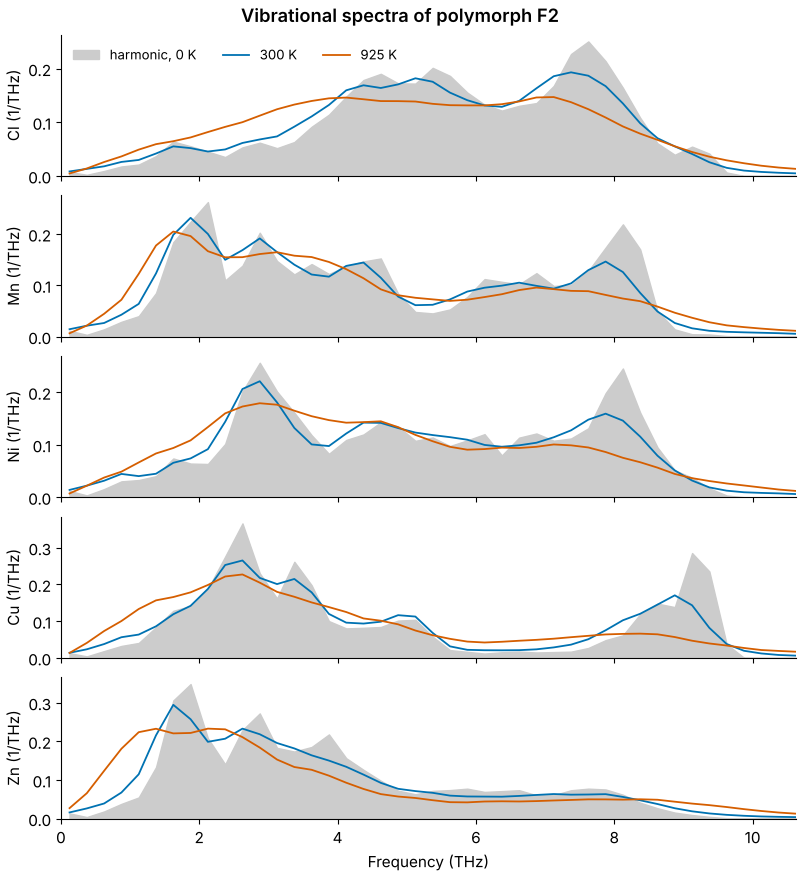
Each element's vibrational spectrum in polymorph F2, from its velocities at 300 and 925 K, over the harmonic spectrum of the same box at 0 K (grey). Each curve has an area of 1.

Each element's mean frequency is the first moment of its spectrum before smoothing, from 0.2 THz to a quarter above the highest harmonic mode. Broad tails count in it, so it can rise while the peaks fall. The table has it in THz, with the error from the scatter between parts of the run, and its change from the harmonic one.

| Element | Harmonic | 300 K | 450 K | 600 K | 775 K | 925 K |
| --- | --- | --- | --- | --- | --- | --- |
| Cl | 5.73 | 5.61 ± 0.02 (−2.1%) | 5.56 ± 0.02 (−3.0%) | 5.47 ± 0.01 (−4.6%) | 5.41 ± 0.03 (−5.7%) | 5.31 ± 0.02 (−7.3%) |
| Mn | 4.66 | 4.47 ± 0.12 (−4.0%) | 4.59 ± 0.03 (−1.5%) | 4.34 ± 0.06 (−6.9%) | 4.38 ± 0.04 (−6.1%) | 4.36 ± 0.06 (−6.4%) |
| Ni | 5.18 | 5.05 ± 0.06 (−2.6%) | 4.95 ± 0.06 (−4.4%) | 4.88 ± 0.04 (−5.7%) | 4.80 ± 0.05 (−7.3%) | 4.74 ± 0.02 (−8.5%) |
| Cu | 4.72 | 4.63 ± 0.05 (−2.0%) | 4.59 ± 0.09 (−2.7%) | 4.41 ± 0.03 (−6.6%) | 4.36 ± 0.04 (−7.7%) | 4.13 ± 0.02 (−12.6%) |
| Zn | 3.79 | 3.73 ± 0.04 (−1.5%) | 3.74 ± 0.07 (−1.2%) | 3.69 ± 0.02 (−2.6%) | 3.60 ± 0.06 (−4.9%) | 3.62 ± 0.05 (−4.4%) |

In the heating the potential warned, for 4% of the configurations, that its answers are less reliable.

In the runs beside the melt the potential warned, for 21% of the configurations, that its answers are less reliable.

## Field gradients and hyperfine fields at the nuclei of Mn2Zn3Cu2Ni2Cl18, polymorph F2

A nucleus with a spin above 1/2 isn't spherical, so its energy depends on its direction in the gradient of the electric field at its site. That gradient is a traceless tensor, zero at a cubic site, and comes mostly from the atom's own p and d electrons close to the nucleus. It is therefore a sensitive mark of how a site is bonded. Its principal values are ordered so that |Vxx| ≤ |Vyy| ≤ |Vzz|, and it is described by Vzz and the asymmetry η = |Vxx − Vyy|/|Vzz|. The sign of Vzz means little where η is near 1.

VASP finds the tensor from the all-electron density that the PAW method rebuilds inside each atom. The structures are held as they were relaxed in r²SCAN+rVV10, and the dispersion term, which hardly touches the density, is left out here. Each run is made in r²SCAN+U and again in LAK, a meta-GGA of another design, and the difference is the error bar. Each functional has its own zero of total energy, so the two energies can't be compared. The bar shows how far a value hangs on the functional, and leaves out the error of the structure, vibrations and spin–orbit coupling. Like atoms' values are averaged. A gradient under 0.005×10²¹ V/m² is within the numerical noise, and gets no η or coupling.

The coupling C_Q = eQVzz/h sets the levels of H = h C_Q [3Iz² − I(I + 1) + η(Ix² − Iy²)]/(4I(2I − 1)), whose transitions in no magnetic field are the lines of quadrupole resonance. Nuclear constants, which are inputs: ³⁵Cl, spin 3/2, Q = -81.7 mb; ⁵⁵Mn, spin 5/2, Q = 330 mb; ⁶¹Ni, spin 3/2, Q = 162 mb; ⁶³Cu, spin 3/2, Q = -220 mb; ⁶⁷Zn, spin 5/2, Q = 122 mb.

In a magnet, the spin density at and around a nucleus gives it a field. The contact part has a share from the valence electrons and one from the core, which their exchange polarises. VASP estimates the core's share afterwards, and in PBE whatever the valence's functional. The field at an ion with a large moment also hangs strongly on how exchange is treated, so it is far less sure than the change between two meta-GGAs says. The core here is only what the PAW file freezes, so a semicore s shell that the file treats as valence counts in the valence share. The two shares have opposite signs at an ion with a large moment. The dipolar part, from the spin density round the nucleus, is a traceless tensor, of which the principal value of largest size is given. The orbital part is left out.

Ordering of polymorph F2: S469, P1, 54 atoms, standing for orderings with 75% of the polymorph's weight at 300 K.

Spins in S469 are collinear and opposed, the lowest order found in this cell; in MnCl2 are parallel (ferromagnetic), as relaxed, which need not be the lowest order; in CuCl2 are parallel (ferromagnetic), as relaxed, which need not be the lowest order; in NiCl2 are parallel (ferromagnetic), as relaxed, which need not be the lowest order. The atoms of S469 stay where they were relaxed with parallel spins, and ± leaves out relaxing them again. U − J is 1.7 eV on Mn (set by half of HSE06's gap), 2.3 eV on Ni (set by HSE06's moment) and 3.3 eV on Cu (set by HSE06's moment), in r²SCAN and LAK alike. The orbitals' filling isn't controlled, so a shell that can be filled in several ways need not be in the lowest, or in the same one in every run.

For reference, ZnCl2, MnCl2, CuCl2 and NiCl2 are relaxed in the same way and put through the same calculation. They made up the lowest mixture of competing phases at 0 K in the learned potential of the structure search. DFT may favour another mixture, so a sample that split could hold other phases, with other spectra.

### Mn2Zn3Cu2Ni2Cl18, polymorph F2, ordering S469

Within 0.02 Å its space group is P1, and its cell of 54 atoms has these vectors in Å, which fix x, y and z: a₁ = (6.2284, 0.0012, -0.0021); a₂ = (2.3261, 11.9319, -0.0179); a₃ = (1.5903, 3.5973, 15.1928). Each atom's number in VASP's tables for this cell (a supercell has its own), its site and its fractional coordinates are:

```
  1 Cl1   0.92939 0.86564 0.81657
  2 Cl2   0.73453 0.79805 0.51702
  3 Cl3   0.38884 0.97408 0.87107
  4 Cl4   0.49293 0.75680 0.76142
  5 Cl5   0.29491 0.71094 0.97023
  6 Cl6   0.17135 0.91025 0.57460
  7 Cl7   0.30263 0.20407 0.97844
  8 Cl8   0.07871 0.14266 0.68865
  9 Cl9   0.69703 0.30190 0.53026
 10 Cl10  0.83940 0.09037 0.92809
 11 Cl11  0.61043 0.03372 0.63406
 12 Cl12  0.50523 0.25186 0.74293
 13 Cl13  0.60572 0.53424 0.64509
 14 Cl14  0.40150 0.48745 0.86039
 15 Cl15  0.04375 0.64598 0.70233
 16 Cl16  0.16641 0.41064 0.58491
 17 Cl17  0.94711 0.37388 0.80465
 18 Cl18  0.84094 0.60178 0.91457
 19 Cl19  0.94012 0.84203 0.30473
 20 Cl20  0.72562 0.81982 0.02482
 21 Cl21  0.37662 0.95641 0.35944
 22 Cl22  0.48947 0.73073 0.25070
 23 Cl23  0.28509 0.68684 0.45898
 24 Cl24  0.15661 0.93615 0.08196
 25 Cl25  0.27136 0.19254 0.47606
 26 Cl26  0.02044 0.14590 0.19030
 27 Cl27  0.75674 0.30514 0.03287
 28 Cl28  0.83003 0.06977 0.41441
 29 Cl29  0.58201 0.04049 0.14021
 30 Cl30  0.46360 0.25257 0.24483
 31 Cl31  0.64010 0.51699 0.13832
 32 Cl32  0.39378 0.47204 0.34535
 33 Cl33  0.05317 0.61935 0.19883
 34 Cl34  0.20147 0.41231 0.08672
 35 Cl35  0.91799 0.35665 0.29803
 36 Cl36  0.84666 0.57817 0.40247
 37 Mn1   0.49859 0.99415 0.49599
 38 Mn2   0.94267 0.10867 0.55264
 39 Mn3   0.83350 0.33597 0.66603
 40 Mn4   0.27853 0.45001 0.72339
 41 Ni1   0.61207 0.78763 0.89325
 42 Ni2   0.38824 0.22210 0.60940
 43 Ni3   0.72335 0.54630 0.27252
 44 Ni4   0.16713 0.65674 0.32778
 45 Cu1   0.94323 0.11922 0.05797
 46 Cu2   0.38835 0.22552 0.11166
 47 Cu3   0.83290 0.33236 0.16576
 48 Cu4   0.27816 0.43897 0.21904
 49 Zn1   0.05625 0.89740 0.94846
 50 Zn2   0.72259 0.56648 0.78076
 51 Zn3   0.16815 0.67619 0.83693
 52 Zn4   0.61184 0.76741 0.38264
 53 Zn5   0.05626 0.87755 0.43914
 54 Zn6   0.49955 0.01130 0.00348
```

| Site | Atoms in the cell | Neighbours (within 1.2 times either atom's nearest, as they are or scaled by covalent radii, with no atom but hydrogen between; a cation among anions lists only those) |
| --- | --- | --- |
| Cl1 | 1 | 2 Zn at 2.43–2.46 Å; 1 Ni at 2.44 Å |
| Cl2 | 1 | 2 Zn at 2.45–2.47 Å; 1 Mn at 2.52 Å |
| Cl3 | 1 | 1 Ni at 2.39 Å; 2 Zn at 2.42–2.51 Å |
| Cl4 | 1 | 1 Ni at 2.40 Å; 2 Zn at 2.44–2.48 Å |
| Cl5 | 1 | 2 Zn at 2.43–2.46 Å; 1 Ni at 2.43 Å |
| Cl6 | 1 | 1 Zn at 2.45 Å; 2 Mn at 2.52–2.53 Å |
| Cl7 | 1 | 1 Cu at 2.30 Å; 1 Zn at 2.39 Å; 1 Cu at 2.71 Å |
| Cl8 | 1 | 1 Ni at 2.42 Å; 2 Mn at 2.51–2.52 Å |
| Cl9 | 1 | 1 Ni at 2.41 Å; 2 Mn at 2.51–2.52 Å |
| Cl10 | 1 | 1 Cu at 2.32 Å; 2 Zn at 2.44–2.55 Å |
| Cl11 | 1 | 1 Ni at 2.40 Å; 2 Mn at 2.52 Å |
| Cl12 | 1 | 1 Ni at 2.41 Å; 2 Mn at 2.51–2.53 Å |
| Cl13 | 1 | 1 Zn at 2.46 Å; 2 Mn at 2.52–2.53 Å |
| Cl14 | 1 | 2 Zn at 2.44–2.48 Å; 1 Mn at 2.52 Å |
| Cl15 | 1 | 2 Zn at 2.45–2.47 Å; 1 Mn at 2.51 Å |
| Cl16 | 1 | 1 Ni at 2.40 Å; 2 Mn at 2.52 Å |
| Cl17 | 1 | 1 Zn at 2.45 Å; 2 Mn at 2.52 Å |
| Cl18 | 1 | 1 Ni at 2.40 Å; 2 Zn at 2.45–2.47 Å |
| Cl19 | 1 | 1 Ni at 2.39 Å; 2 Zn at 2.46–2.48 Å |
| Cl20 | 1 | 1 Ni at 2.39 Å; 2 Zn at 2.44–2.50 Å |
| Cl21 | 1 | 2 Zn at 2.44–2.47 Å; 1 Mn at 2.51 Å |
| Cl22 | 1 | 2 Ni at 2.40–2.44 Å; 1 Zn at 2.44 Å |
| Cl23 | 1 | 1 Ni at 2.38 Å; 2 Zn at 2.44–2.50 Å |
| Cl24 | 1 | 1 Cu at 2.33 Å; 2 Zn at 2.42–2.57 Å |
| Cl25 | 1 | 1 Ni at 2.41 Å; 2 Mn at 2.52–2.53 Å |
| Cl26 | 1 | 2 Cu at 2.29–2.30 Å; 1 Cu at 2.72 Å |
| Cl27 | 1 | 2 Cu at 2.29 Å; 1 Cu at 2.73 Å |
| Cl28 | 1 | 1 Zn at 2.45 Å; 2 Mn at 2.52 Å |
| Cl29 | 1 | 1 Cu at 2.30 Å; 1 Zn at 2.38 Å; 1 Cu at 2.70 Å |
| Cl30 | 1 | 2 Cu at 2.30 Å; 1 Cu at 2.73 Å |
| Cl31 | 1 | 1 Cu at 2.30 Å; 1 Ni at 2.34 Å; 1 Cu at 2.69 Å |
| Cl32 | 1 | 1 Cu at 2.32 Å; 2 Ni at 2.38–2.46 Å |
| Cl33 | 1 | 1 Cu at 2.33 Å; 2 Ni at 2.38–2.46 Å |
| Cl34 | 1 | 2 Cu at 2.29–2.30 Å; 1 Cu at 2.73 Å |
| Cl35 | 1 | 1 Cu at 2.29 Å; 1 Ni at 2.35 Å; 1 Cu at 2.70 Å |
| Cl36 | 1 | 2 Ni at 2.39–2.45 Å; 1 Zn at 2.45 Å |
| Mn1 | 1 | 6 Cl at 2.51–2.53 Å |
| Mn2 | 1 | 6 Cl at 2.51–2.53 Å |
| Mn3 | 1 | 6 Cl at 2.51–2.53 Å |
| Mn4 | 1 | 6 Cl at 2.51–2.53 Å |
| Ni1 | 1 | 6 Cl at 2.39–2.44 Å |
| Ni2 | 1 | 6 Cl at 2.40–2.42 Å |
| Ni3 | 1 | 6 Cl at 2.34–2.46 Å |
| Ni4 | 1 | 6 Cl at 2.38–2.45 Å |
| Cu1 | 1 | 4 Cl at 2.29–2.33 Å; 2 Cl at 2.70–2.71 Å |
| Cu2 | 1 | 4 Cl at 2.30–2.30 Å; 2 Cl at 2.72 Å |
| Cu3 | 1 | 4 Cl at 2.29–2.30 Å; 2 Cl at 2.73 Å |
| Cu4 | 1 | 4 Cl at 2.29–2.33 Å; 2 Cl at 2.69 Å |
| Zn1 | 1 | 6 Cl at 2.42–2.51 Å |
| Zn2 | 1 | 6 Cl at 2.44–2.48 Å |
| Zn3 | 1 | 6 Cl at 2.44–2.48 Å |
| Zn4 | 1 | 6 Cl at 2.44–2.50 Å |
| Zn5 | 1 | 6 Cl at 2.44–2.47 Å |
| Zn6 | 1 | 6 Cl at 2.38–2.57 Å |

The main run is in r²SCAN+U, on a 4×2×2 mesh of k-points. Its settings, its last cycles and its gradients are:

```
ENCUT = 600
LASPH = True
EDIFF = 1.08e-05
ISMEAR = 0
SIGMA = 0.03
ISPIN = 2
LDAU = True
LDAUL = -1 2 2 2 -1
LDAUU = 0.0 1.7 2.3 3.3 0.0
METAGGA = R2SCAN
LEFG = True
LHYPERFINE = True
NGYROMAG = 1 1 1 1 1

       N       E                     dE             d eps       ncg     rms          rms(c)
DAV:  22    -0.486309443566E+03    0.33635E-04   -0.44028E-04 22380   0.319E-01    0.434E-02
DAV:  23    -0.486309477302E+03   -0.33737E-04   -0.50131E-04 28350   0.169E-01    0.396E-02
DAV:  24    -0.486309476502E+03    0.80056E-06   -0.58467E-05 17310   0.147E-01
   1 F= -.48630948E+03 E0= -.48630948E+03  d E =-.818310E-32  mag=    15.9992

Electric field gradients (V/A^2)
---------------------------------------------------------------------
 ion       V_xx      V_yy      V_zz      V_xy      V_xz      V_yz
---------------------------------------------------------------------
   1      23.758    -2.676   -21.082     0.463     4.405    20.412
   2      20.384   -12.645    -7.739    13.001     4.367    21.030
   3       9.753    11.411   -21.164    -4.933     9.369    25.489
   4      17.485     2.683   -20.168    -0.309     8.363    23.442
   5      25.109     0.313   -25.422    -4.861     0.746    17.302
   6       2.177     1.079    -3.256     8.816    11.143    21.864
   7     -47.441    21.260    26.182    -4.811    38.883    38.005
   8      28.228   -10.364   -17.864     7.219   -12.192     4.745
   9      28.403    -9.667   -18.736     7.387   -11.786     4.293
  10      -7.129     2.146     4.983     7.967    23.293    38.151
  11       2.103    21.905   -24.008   -16.525     0.625     9.477
  12       2.507    -0.629    -1.879     9.301    14.918    23.285
  13       2.499     1.363    -3.862     9.127    10.840    21.881
  14      20.005    10.187   -30.192   -11.778    -7.748     6.687
  15      20.600   -11.952    -8.649    13.030     4.314    19.985
  16       2.075    21.813   -23.888   -16.444     0.476     9.493
  17       2.886    19.042   -21.928   -12.926    -1.013    10.381
  18      19.781     6.783   -26.565    -8.403     4.352    20.748
  19      16.757     7.949   -24.706   -10.140     4.792    20.063
  20      10.691     7.376   -18.067    -2.877     8.498    24.178
  21      20.199    10.235   -30.434   -11.039    -8.350     6.915
  22      25.860     0.064   -25.924    -6.597     2.220    20.016
  23      14.148     4.412   -18.560    -0.521    10.834    24.249
  24      -7.981    38.535   -30.553   -24.055     7.780    17.120
  25       2.778    -0.875    -1.902     9.568    15.134    23.294
  26     -61.295    44.474    16.821   -22.373    39.008    32.115
  27     -61.784    51.086    10.698   -23.411    38.002    27.788
  28       3.501    17.803   -21.303   -13.718    -0.225    10.765
  29     -46.627    56.675   -10.048   -32.300    24.689    16.818
  30     -63.769    51.075    12.694   -22.109    38.357    26.921
  31     -45.090    55.301   -10.212   -32.617    26.892    16.887
  32      12.387    -3.381    -9.006     5.656    20.780    38.646
  33      12.174    25.229   -37.404   -20.276     5.794    18.645
  34     -63.519    45.380    18.139   -22.926    39.187    31.391
  35     -45.930    22.789    23.141    -6.135    40.854    36.627
  36      25.225    -1.606   -23.619     1.703     6.500    21.133
  37      -1.176    -3.478     4.654     0.009    -0.390    -5.840
  38      -4.061    -1.955     6.016     0.853    -1.244    -3.997
  39      -3.864    -2.462     6.326     1.177    -1.372    -3.943
  40      -1.243    -4.757     6.001     0.662     0.127    -4.887
  41       7.012    -6.216    -0.797     5.175    -8.242    -3.076
  42       2.255    -2.010    -0.244     1.905    -1.083     1.589
  43      19.957   -13.620    -6.337    10.959   -21.833    -8.706
  44       9.434    -7.607    -1.827     6.279   -11.636    -4.947
  45    -108.498    71.404    37.094   -60.559   109.749    31.911
  46    -113.612    70.523    43.089   -55.728    98.787    26.473
  47    -109.966    69.239    40.727   -55.064    97.688    25.419
  48    -103.719    69.719    34.000   -61.351   114.328    35.312
  49       5.377    -7.191     1.814     6.057   -12.583    -9.754
  50       0.132    -4.442     4.311     2.569    -3.361    -4.456
  51      -3.199    -3.046     6.245     4.262    -5.154    -4.160
  52      -0.369    -3.970     4.339     4.820    -8.439    -6.677
  53      -0.050    -4.059     4.109     2.380    -2.869    -4.293
  54      21.948   -15.944    -6.004    10.748   -22.459   -12.451
```

For an error bar it is repeated in LAK+U, on a 4×2×2 mesh of k-points. Its settings, its last cycles and its gradients are:

```
ENCUT = 600
LASPH = True
EDIFF = 1.08e-05
ISMEAR = 0
SIGMA = 0.03
ISPIN = 2
LDAU = True
LDAUL = -1 2 2 2 -1
LDAUU = 0.0 1.7 2.3 3.3 0.0
METAGGA = LAK
LEFG = True
LHYPERFINE = True
NGYROMAG = 1 1 1 1 1

       N       E                     dE             d eps       ncg     rms          rms(c)
DAV:  26     0.123587728365E+03    0.90811E-05   -0.24057E-04 24045   0.134E-01    0.205E-02
DAV:  27     0.123587709270E+03   -0.19096E-04   -0.70840E-05 17820   0.770E-02    0.166E-02
DAV:  28     0.123587706438E+03   -0.28319E-05   -0.82664E-06 12780   0.500E-02
   1 F= 0.12358771E+03 E0= 0.12358771E+03  d E =-.659325E-23  mag=    15.9999

Electric field gradients (V/A^2)
---------------------------------------------------------------------
 ion       V_xx      V_yy      V_zz      V_xy      V_xz      V_yz
---------------------------------------------------------------------
   1      21.391    -2.203   -19.188    -0.114     5.373    19.231
   2      18.943   -12.016    -6.927    12.082     4.074    20.022
   3       9.378     9.054   -18.433    -3.560     9.007    24.358
   4      16.659     2.921   -19.580    -0.714     7.004    20.984
   5      22.667     0.772   -23.439    -5.357     1.828    16.238
   6       2.191     0.788    -2.979     8.078    10.407    20.747
   7     -44.692    21.332    23.361    -5.018    35.734    34.676
   8      25.448    -8.867   -16.581     6.290   -10.491     4.926
   9      25.709    -8.117   -17.592     6.459   -10.034     4.553
  10      -6.615     2.589     4.026     7.307    20.989    34.853
  11       2.551    19.351   -21.902   -14.385     0.549     9.298
  12       2.944    -0.111    -2.833     8.149    13.038    21.174
  13       2.489     1.131    -3.621     8.367    10.104    20.730
  14      18.638     9.892   -28.530   -11.048    -7.110     6.304
  15      19.127   -11.246    -7.881    12.073     4.005    18.961
  16       2.521    19.210   -21.731   -14.288     0.383     9.311
  17       2.926    18.061   -20.987   -11.994    -0.815     9.725
  18      18.999     5.055   -24.053    -7.070     4.058    19.593
  19      16.050     6.186   -22.236    -8.857     4.401    18.813
  20      10.279     7.616   -17.896    -3.436     7.145    21.411
  21      18.817    10.018   -28.834   -10.384    -7.684     6.470
  22      23.937    -0.711   -23.225    -6.134     3.174    18.992
  23      13.503     4.505   -18.008    -0.839     9.485    21.825
  24      -7.478    35.072   -27.594   -21.721     7.052    16.154
  25       3.206    -0.259    -2.947     8.440    13.237    21.179
  26     -56.567    42.436    14.131   -20.050    34.250    30.502
  27     -57.058    47.612     9.447   -20.462    33.604    27.063
  28       3.591    16.894   -20.485   -12.773    -0.008    10.197
  29     -44.017    51.915    -7.898   -29.369    23.359    16.451
  30     -58.843    47.491    11.353   -19.456    33.938    26.316
  31     -41.741    51.380    -9.639   -29.991    24.232    15.775
  32      11.604    -3.278    -8.326     5.905    19.188    36.157
  33      11.281    23.630   -34.911   -19.087     4.794    17.117
  34     -58.595    43.181    15.414   -20.431    34.634    29.829
  35     -42.512    21.197    21.314    -5.175    37.313    34.113
  36      23.324    -0.783   -22.541     0.694     6.549    19.196
  37      -0.261    -3.298     3.559     0.051    -0.477    -4.834
  38      -3.144    -1.689     4.833     0.888    -1.239    -2.898
  39      -2.953    -2.213     5.166     1.218    -1.373    -2.851
  40      -0.323    -4.605     4.928     0.762     0.074    -3.823
  41       6.848    -5.874    -0.974     5.317    -8.082    -2.776
  42       2.283    -1.967    -0.316     1.997    -1.027     1.689
  43      19.746   -13.161    -6.584    10.778   -21.378    -8.061
  44       9.262    -7.166    -2.096     6.462   -11.582    -4.566
  45    -115.997    76.679    39.317   -64.809   117.245    34.642
  46    -121.677    75.733    45.944   -59.928   106.014    29.021
  47    -118.159    74.719    43.440   -59.266   104.971    27.835
  48    -110.528    74.903    35.625   -65.845   122.240    38.363
  49       5.727    -7.304     1.577     6.165   -12.826    -9.692
  50       0.347    -4.466     4.119     2.603    -3.410    -4.300
  51      -3.006    -3.074     6.080     4.341    -5.186    -3.953
  52      -0.105    -4.026     4.131     4.908    -8.550    -6.531
  53       0.136    -4.089     3.953     2.446    -2.921    -4.117
  54      22.597   -16.214    -6.383    10.943   -22.923   -12.484
```

VASP's hyperfine couplings need a net moment, so for those the cell is run in r²SCAN with its spins parallel, as a strong field would leave them.

```
       N       E                     dE             d eps       ncg     rms          rms(c)
DAV:  25    -0.486297238475E+03    0.13186E-04   -0.25045E-05 16665   0.261E-01    0.123E-02
DAV:  26    -0.486297221281E+03    0.17194E-04   -0.13537E-04 22560   0.904E-02    0.777E-03
DAV:  27    -0.486297230865E+03   -0.95841E-05   -0.33882E-05 16305   0.718E-02
   1 F= -.48629723E+03 E0= -.48629723E+03  d E =-.400295E-47  mag=    31.9999
```

In r²SCAN, every nucleus was given a gyromagnetic ratio of 1 MHz/T, so a coupling in MHz, times half of the cell's moment of 32.000 μB, is a field in tesla.

```
Fermi contact (isotropic) hyperfine coupling parameter (MHz)
 -------------------------------------------------------------
  ion      A_pw      A_1PS     A_1AE     A_1c      A_tot
 -------------------------------------------------------------
   1      -0.007    -0.007     0.205    -0.010     0.205
   2      -0.004    -0.004     0.223    -0.005     0.223
   3      -0.008    -0.007     0.210    -0.010     0.210
   4      -0.008    -0.007     0.208    -0.010     0.207
   5      -0.008    -0.007     0.207    -0.010     0.207
   6      -0.008    -0.008     0.427    -0.009     0.427
   7      -0.012    -0.011     0.180    -0.017     0.180
   8      -0.016    -0.015     0.622    -0.019     0.621
   9      -0.016    -0.015     0.624    -0.019     0.623
  10      -0.011    -0.010     0.190    -0.015     0.189
  11      -0.016    -0.015     0.618    -0.019     0.617
  12      -0.016    -0.015     0.624    -0.019     0.623
  13      -0.008    -0.008     0.427    -0.009     0.427
  14      -0.004    -0.004     0.219    -0.005     0.218
  15      -0.004    -0.004     0.220    -0.005     0.220
  16      -0.016    -0.015     0.621    -0.019     0.620
  17      -0.008    -0.008     0.426    -0.009     0.426
  18      -0.008    -0.007     0.211    -0.010     0.211
  19      -0.008    -0.007     0.212    -0.010     0.212
  20      -0.008    -0.007     0.209    -0.010     0.208
  21      -0.004    -0.004     0.221    -0.005     0.220
  22      -0.015    -0.014     0.402    -0.019     0.401
  23      -0.008    -0.007     0.213    -0.010     0.212
  24      -0.011    -0.010     0.187    -0.015     0.187
  25      -0.016    -0.015     0.626    -0.019     0.625
  26      -0.025    -0.023     0.380    -0.035     0.378
  27      -0.025    -0.023     0.380    -0.035     0.378
  28      -0.009    -0.008     0.431    -0.010     0.431
  29      -0.012    -0.011     0.182    -0.017     0.182
  30      -0.025    -0.023     0.371    -0.035     0.369
  31      -0.020    -0.019     0.383    -0.028     0.382
  32      -0.025    -0.024     0.595    -0.034     0.594
  33      -0.025    -0.024     0.593    -0.034     0.592
  34      -0.025    -0.023     0.373    -0.035     0.372
  35      -0.020    -0.019     0.389    -0.028     0.388
  36      -0.014    -0.014     0.404    -0.019     0.403
  37       3.655     3.655     4.177    -6.061     4.177
  38       3.655     3.655     4.185    -6.061     4.185
  39       3.655     3.655     4.185    -6.061     4.185
  40       3.655     3.655     4.176    -6.061     4.176
  41       2.033     2.034     2.143    -3.258     2.142
  42       2.036     2.037     2.352    -3.260     2.351
  43       2.028     2.029     2.097    -3.251     2.096
  44       2.030     2.031     2.088    -3.254     2.087
  45       0.758     0.758     0.658    -1.497     0.658
  46       0.757     0.757     0.640    -1.495     0.640
  47       0.755     0.754     0.593    -1.491     0.594
  48       0.758     0.758     0.607    -1.497     0.607
  49       0.001     0.001    -0.092    -0.001    -0.092
  50      -0.000    -0.000     0.142     0.000     0.142
  51       0.000     0.000     0.004    -0.000     0.004
  52       0.001     0.001    -0.026    -0.000    -0.026
  53      -0.000    -0.000     0.142     0.000     0.142
  54       0.001     0.001    -0.098    -0.001    -0.098

Dipolar hyperfine coupling parameters (MHz)
 ---------------------------------------------------------------------
  ion      A_xx      A_yy      A_zz      A_xy      A_xz      A_yz
 ---------------------------------------------------------------------
   1       0.082    -0.056    -0.026     0.053    -0.094    -0.033
   2      -0.019     0.063    -0.044    -0.036     0.006    -0.016
   3      -0.044     0.119    -0.075    -0.091     0.016    -0.033
   4      -0.039    -0.038     0.077     0.037     0.084     0.068
   5       0.083    -0.063    -0.020     0.053    -0.095    -0.028
   6       0.022     0.033    -0.055    -0.012    -0.037    -0.035
   7      -0.080    -0.093     0.173     0.042     0.124     0.100
   8       0.062    -0.039    -0.024     0.028    -0.049    -0.014
   9       0.062    -0.040    -0.022     0.028    -0.050    -0.016
  10      -0.056    -0.071     0.127     0.051     0.121     0.098
  11      -0.013     0.066    -0.053    -0.053     0.005    -0.013
  12      -0.012    -0.028     0.040     0.025     0.047     0.045
  13       0.021     0.032    -0.053    -0.012    -0.038    -0.034
  14      -0.018    -0.025     0.043     0.014     0.035     0.035
  15      -0.018     0.059    -0.041    -0.035     0.006    -0.017
  16      -0.014     0.064    -0.051    -0.053     0.005    -0.012
  17       0.022    -0.059     0.037     0.038    -0.009     0.021
  18      -0.039     0.111    -0.072    -0.091     0.013    -0.021
  19      -0.040     0.116    -0.076    -0.090     0.016    -0.021
  20      -0.045    -0.049     0.094     0.036     0.085     0.076
  21      -0.018    -0.019     0.038     0.015     0.035     0.035
  22       0.062     0.038    -0.100    -0.042    -0.084    -0.044
  23      -0.040    -0.036     0.075     0.035     0.084     0.071
  24      -0.054     0.154    -0.100    -0.132     0.022    -0.041
  25      -0.013    -0.028     0.040     0.025     0.048     0.043
  26      -0.173     0.088     0.086    -0.084     0.154     0.050
  27      -0.174     0.114     0.060    -0.088     0.150     0.034
  28       0.021    -0.056     0.035     0.038    -0.010     0.019
  29      -0.077     0.178    -0.101    -0.130     0.030    -0.063
  30      -0.178     0.117     0.062    -0.080     0.149     0.027
  31      -0.136     0.127     0.009    -0.101     0.105     0.023
  32       0.017    -0.011    -0.006     0.010     0.046     0.053
  33       0.018     0.038    -0.056    -0.044     0.016     0.025
  34      -0.178     0.089     0.089    -0.088     0.147     0.050
  35      -0.137     0.055     0.082    -0.037     0.140     0.062
  36       0.062    -0.099     0.038     0.093    -0.010     0.039
  37       0.015     0.005    -0.020    -0.000     0.001     0.012
  38       0.023     0.003    -0.025    -0.000     0.001     0.015
  39       0.023     0.002    -0.024    -0.000     0.001     0.016
  40       0.015     0.004    -0.019    -0.000     0.000     0.012
  41       0.016    -0.004    -0.012    -0.004     0.005     0.008
  42       0.032     0.007    -0.039     0.002     0.002     0.029
  43       0.021    -0.008    -0.013    -0.001    -0.001     0.007
  44       0.030    -0.003    -0.027    -0.004     0.005     0.019
  45      -0.850     0.558     0.293    -0.463     0.839     0.260
  46      -0.929     0.570     0.358    -0.446     0.791     0.228
  47      -0.915     0.577     0.338    -0.447     0.791     0.229
  48      -0.790     0.534     0.256    -0.460     0.864     0.291
  49      -0.000    -0.002     0.003    -0.000     0.000    -0.002
  50       0.005     0.008    -0.013     0.000    -0.000     0.013
  51      -0.004     0.008    -0.004    -0.000     0.001     0.007
  52      -0.005     0.013    -0.008    -0.000     0.000     0.011
  53       0.005     0.011    -0.016    -0.000     0.000     0.013
  54      -0.006     0.000     0.005    -0.000     0.000     0.001
```

VASP's hyperfine couplings need a net moment, so for those the cell is run in LAK with its spins parallel, as a strong field would leave them.

```
       N       E                     dE             d eps       ncg     rms          rms(c)
DAV:  26     0.123597612993E+03   -0.16316E-04   -0.23957E-04 25800   0.163E-01    0.239E-02
DAV:  27     0.123597664210E+03    0.51218E-04   -0.42906E-05 17880   0.666E-02    0.179E-02
DAV:  28     0.123597659238E+03   -0.49727E-05   -0.97885E-06 14445   0.478E-02
   1 F= 0.12359766E+03 E0= 0.12359766E+03  d E =-.394815E-51  mag=    31.9995
```

In LAK, every nucleus was given a gyromagnetic ratio of 1 MHz/T, so a coupling in MHz, times half of the cell's moment of 31.999 μB, is a field in tesla.

```
Fermi contact (isotropic) hyperfine coupling parameter (MHz)
 -------------------------------------------------------------
  ion      A_pw      A_1PS     A_1AE     A_1c      A_tot
 -------------------------------------------------------------
   1      -0.007    -0.007     0.234    -0.009     0.233
   2      -0.005    -0.005     0.249    -0.006     0.249
   3      -0.007    -0.007     0.239    -0.009     0.238
   4      -0.007    -0.007     0.235    -0.009     0.234
   5      -0.007    -0.007     0.236    -0.009     0.236
   6      -0.009    -0.009     0.476    -0.011     0.476
   7      -0.010    -0.010     0.223    -0.015     0.222
   8      -0.016    -0.016     0.695    -0.020     0.695
   9      -0.016    -0.016     0.698    -0.020     0.698
  10      -0.010    -0.009     0.233    -0.013     0.233
  11      -0.016    -0.016     0.690    -0.020     0.690
  12      -0.016    -0.016     0.698    -0.020     0.698
  13      -0.009    -0.009     0.476    -0.011     0.476
  14      -0.005    -0.005     0.243    -0.006     0.243
  15      -0.005    -0.005     0.245    -0.006     0.245
  16      -0.016    -0.016     0.694    -0.020     0.694
  17      -0.009    -0.009     0.474    -0.011     0.474
  18      -0.007    -0.007     0.238    -0.009     0.238
  19      -0.007    -0.007     0.240    -0.010     0.240
  20      -0.007    -0.007     0.236    -0.009     0.236
  21      -0.005    -0.005     0.246    -0.006     0.246
  22      -0.013    -0.013     0.455    -0.018     0.454
  23      -0.007    -0.007     0.240    -0.009     0.240
  24      -0.010    -0.009     0.231    -0.013     0.230
  25      -0.016    -0.016     0.701    -0.020     0.701
  26      -0.022    -0.021     0.472    -0.031     0.471
  27      -0.022    -0.021     0.473    -0.031     0.472
  28      -0.009    -0.009     0.480    -0.012     0.480
  29      -0.010    -0.010     0.227    -0.015     0.226
  30      -0.021    -0.021     0.462    -0.031     0.461
  31      -0.018    -0.017     0.452    -0.025     0.451
  32      -0.023    -0.022     0.687    -0.031     0.686
  33      -0.023    -0.022     0.684    -0.031     0.683
  34      -0.022    -0.021     0.466    -0.031     0.465
  35      -0.018    -0.017     0.459    -0.025     0.458
  36      -0.013    -0.013     0.456    -0.018     0.455
  37       3.683     3.681     4.677    -6.076     4.678
  38       3.683     3.682     4.678    -6.077     4.679
  39       3.683     3.682     4.677    -6.077     4.679
  40       3.683     3.682     4.672    -6.077     4.674
  41       2.093     2.093     1.803    -3.364     1.803
  42       2.094     2.094     1.978    -3.364     1.979
  43       2.088     2.088     1.753    -3.357     1.753
  44       2.090     2.090     1.744    -3.360     1.744
  45       0.817     0.816     0.560    -1.617     0.561
  46       0.815     0.814     0.539    -1.614     0.540
  47       0.813     0.813     0.491    -1.611     0.492
  48       0.817     0.816     0.508    -1.618     0.509
  49       0.001     0.001    -0.099    -0.001    -0.099
  50      -0.000    -0.000     0.113     0.000     0.113
  51       0.000     0.000    -0.009    -0.000    -0.009
  52       0.001     0.001    -0.041    -0.000    -0.041
  53       0.000    -0.000     0.113     0.000     0.113
  54       0.001     0.001    -0.105    -0.001    -0.105

Dipolar hyperfine coupling parameters (MHz)
 ---------------------------------------------------------------------
  ion      A_xx      A_yy      A_zz      A_xy      A_xz      A_yz
 ---------------------------------------------------------------------
   1       0.078    -0.053    -0.025     0.049    -0.087    -0.031
   2      -0.021     0.072    -0.051    -0.044     0.005    -0.015
   3      -0.041     0.110    -0.069    -0.084     0.014    -0.030
   4      -0.036    -0.034     0.070     0.034     0.077     0.063
   5       0.079    -0.059    -0.019     0.049    -0.087    -0.025
   6       0.028     0.038    -0.066    -0.015    -0.044    -0.036
   7      -0.071    -0.080     0.151     0.037     0.107     0.089
   8       0.055    -0.028    -0.027     0.020    -0.034    -0.004
   9       0.055    -0.030    -0.025     0.020    -0.035    -0.006
  10      -0.050    -0.062     0.111     0.046     0.105     0.087
  11      -0.003     0.050    -0.047    -0.039     0.003    -0.002
  12      -0.002    -0.019     0.021     0.020     0.034     0.040
  13       0.028     0.036    -0.065    -0.015    -0.044    -0.035
  14      -0.020    -0.027     0.047     0.019     0.042     0.043
  15      -0.021     0.069    -0.048    -0.044     0.005    -0.016
  16      -0.003     0.048    -0.045    -0.039     0.003    -0.001
  17       0.029    -0.067     0.038     0.045    -0.010     0.028
  18      -0.036     0.102    -0.066    -0.085     0.011    -0.018
  19      -0.036     0.108    -0.071    -0.084     0.014    -0.018
  20      -0.042    -0.044     0.086     0.034     0.078     0.071
  21      -0.021    -0.021     0.041     0.019     0.042     0.043
  22       0.060     0.034    -0.095    -0.040    -0.078    -0.039
  23      -0.036    -0.032     0.068     0.033     0.077     0.066
  24      -0.048     0.136    -0.088    -0.116     0.018    -0.035
  25      -0.002    -0.018     0.020     0.019     0.035     0.038
  26      -0.153     0.083     0.071    -0.072     0.129     0.050
  27      -0.154     0.103     0.051    -0.074     0.127     0.038
  28       0.029    -0.064     0.035     0.045    -0.011     0.026
  29      -0.068     0.157    -0.088    -0.113     0.025    -0.053
  30      -0.157     0.105     0.052    -0.067     0.126     0.031
  31      -0.122     0.111     0.011    -0.086     0.093     0.027
  32       0.020    -0.007    -0.014     0.009     0.035     0.047
  33       0.021     0.030    -0.051    -0.035     0.012     0.028
  34      -0.156     0.083     0.073    -0.075     0.124     0.050
  35      -0.123     0.056     0.067    -0.035     0.121     0.056
  36       0.059    -0.092     0.032     0.087    -0.008     0.037
  37       0.016     0.007    -0.023     0.000     0.000     0.015
  38       0.025     0.003    -0.029    -0.001     0.002     0.017
  39       0.025     0.003    -0.028    -0.001     0.002     0.018
  40       0.016     0.006    -0.022    -0.000    -0.000     0.014
  41       0.011    -0.002    -0.010    -0.005     0.006     0.007
  42       0.029     0.006    -0.036     0.001     0.002     0.026
  43       0.012    -0.003    -0.009    -0.005     0.005     0.009
  44       0.024     0.000    -0.024    -0.006     0.007     0.018
  45      -0.877     0.575     0.302    -0.477     0.861     0.266
  46      -0.956     0.587     0.369    -0.459     0.812     0.233
  47      -0.944     0.595     0.349    -0.460     0.813     0.233
  48      -0.815     0.552     0.263    -0.476     0.888     0.298
  49      -0.000    -0.002     0.002    -0.000     0.000    -0.002
  50       0.005     0.008    -0.013     0.000    -0.001     0.013
  51      -0.004     0.008    -0.004    -0.000     0.001     0.007
  52      -0.005     0.013    -0.008    -0.000     0.000     0.011
  53       0.006     0.011    -0.016     0.000    -0.000     0.013
  54      -0.006     0.000     0.005    -0.000     0.000     0.001
```

At Cu4, atom 48 of the table, the tensor's principal values are 89.15, 98.64 and -187.78 V/Å². As 1 V/Å² is 10²⁰ V/m², Vzz = -18.778×10²¹ V/m², and η = |8.915 − (9.864)|/18.778 = 0.05. Its coupling is C_Q = eQVzz/h = 0.02418 × (-220) × (-18.778) = 99.892 MHz.

| Site | Atoms | Vzz (10²¹ V/m²) | η |
| --- | --- | --- | --- |
| Cl1 | 1 | -3.447 ± 0.237 | 0.42 ± 0.02 |
| Cl2 | 1 | -3.230 ± 0.177 | 0.80 ± 0.02 |
| Cl3 | 1 | -3.750 ± 0.276 | 0.35 ± <0.01 |
| Cl4 | 1 | -3.581 ± 0.285 | 0.23 ± 0.04 |
| Cl5 | 1 | -3.425 ± 0.237 | 0.53 ± 0.02 |
| Cl6 | 1 | +2.840 ± 0.175 | 0.64 ± 0.02 |
| Cl7 | 1 | -6.888 ± 0.453 | 0.97 ± 0.04 |
| Cl8 | 1 | +3.208 ± 0.348 | 0.50 ± 0.05 |
| Cl9 | 1 | +3.212 ± 0.341 | 0.50 ± 0.06 |
| Cl10 | 1 | +5.056 ± 0.454 | 0.54 ± <0.01 |
| Cl11 | 1 | +3.240 ± 0.358 | 0.64 ± 0.06 |
| Cl12 | 1 | +3.202 ± 0.352 | 0.58 ± 0.06 |
| Cl13 | 1 | +2.840 ± 0.179 | 0.65 ± 0.02 |
| Cl14 | 1 | -3.196 ± 0.181 | 0.85 ± 0.01 |
| Cl15 | 1 | -3.127 ± 0.183 | 0.85 ± 0.02 |
| Cl16 | 1 | +3.228 ± 0.362 | 0.63 ± 0.06 |
| Cl17 | 1 | +2.806 ± 0.169 | 0.75 ± 0.03 |
| Cl18 | 1 | -3.752 ± 0.274 | 0.32 ± 0.03 |
| Cl19 | 1 | -3.571 ± 0.282 | 0.39 ± 0.03 |
| Cl20 | 1 | -3.437 ± 0.281 | 0.30 ± 0.04 |
| Cl21 | 1 | -3.242 ± 0.178 | 0.81 ± 0.01 |
| Cl22 | 1 | -3.721 ± 0.259 | 0.48 ± 0.02 |
| Cl23 | 1 | -3.571 ± 0.282 | 0.31 ± 0.05 |
| Cl24 | 1 | +5.080 ± 0.452 | 0.61 ± <0.01 |
| Cl25 | 1 | +3.230 ± 0.352 | 0.58 ± 0.06 |
| Cl26 | 1 | -8.601 ± 0.783 | 0.53 ± 0.06 |
| Cl27 | 1 | -8.588 ± 0.781 | 0.52 ± 0.06 |
| Cl28 | 1 | +2.792 ± 0.162 | 0.75 ± 0.03 |
| Cl29 | 1 | -6.957 ± 0.443 | 0.93 ± 0.04 |
| Cl30 | 1 | -8.667 ± 0.780 | 0.50 ± 0.06 |
| Cl31 | 1 | -7.043 ± 0.578 | 0.88 ± 0.02 |
| Cl32 | 1 | -4.727 ± 0.328 | 0.85 ± 0.02 |
| Cl33 | 1 | -4.482 ± 0.336 | 0.87 ± 0.03 |
| Cl34 | 1 | -8.768 ± 0.787 | 0.51 ± 0.05 |
| Cl35 | 1 | -7.010 ± 0.576 | 0.88 ± 0.02 |
| Cl36 | 1 | -3.679 ± 0.258 | 0.47 ± 0.02 |
| Mn1 | 1 | +0.772 ± 0.163 | 0.69 ± 0.21 |
| Mn2 | 1 | +0.786 ± 0.169 | 0.11 ± 0.04 |
| Mn3 | 1 | +0.808 ± 0.163 | 0.15 ± 0.07 |
| Mn4 | 1 | +0.789 ± 0.161 | 0.70 ± 0.22 |
| Ni1 | 1 | +1.402 ± 0.028 | 0.14 ± 0.01 |
| Ni2 | 1 | -0.375 ± 0.010 | 0.63 ± 0.01 |
| Ni3 | 1 | +3.614 ± 0.078 | 0.12 ± 0.01 |
| Ni4 | 1 | +1.910 ± 0.022 | 0.10 ± 0.05 |
| Cu1 | 1 | -18.563 ± 1.296 | 0.03 ± <0.01 |
| Cu2 | 1 | -17.674 ± 1.297 | 0.03 ± <0.01 |
| Cu3 | 1 | -17.315 ± 1.309 | 0.03 ± 0.01 |
| Cu4 | 1 | -18.778 ± 1.314 | 0.05 ± <0.01 |
| Zn1 | 1 | +2.068 ± 0.028 | 0.33 ± 0.01 |
| Zn2 | 1 | +0.826 ± 0.013 | 0.58 ± 0.01 |
| Zn3 | 1 | +1.077 ± 0.016 | 0.38 ± 0.02 |
| Zn4 | 1 | +1.443 ± 0.001 | 0.07 ± <0.01 |
| Zn5 | 1 | +0.763 ± 0.012 | 0.60 ± 0.01 |
| Zn6 | 1 | +3.882 ± 0.081 | 0.28 ± 0.01 |

| Site | Nucleus | C_Q (MHz) | Lines with no applied or hyperfine field (MHz) |
| --- | --- | --- | --- |
| Cl1 | ³⁵Cl | +6.81 ± 0.47 | 3.50 |
| Cl2 | ³⁵Cl | +6.38 ± 0.35 | 3.51 |
| Cl3 | ³⁵Cl | +7.41 ± 0.55 | 3.78 |
| Cl4 | ³⁵Cl | +7.08 ± 0.56 | 3.57 |
| Cl5 | ³⁵Cl | +6.77 ± 0.47 | 3.54 |
| Cl6 | ³⁵Cl | -5.61 ± 0.35 | 2.99 |
| Cl7 | ³⁵Cl | +13.61 ± 0.90 | 7.80 |
| Cl8 | ³⁵Cl | -6.34 ± 0.69 | 3.30 |
| Cl9 | ³⁵Cl | -6.35 ± 0.67 | 3.30 |
| Cl10 | ³⁵Cl | -9.99 ± 0.90 | 5.23 |
| Cl11 | ³⁵Cl | -6.40 ± 0.71 | 3.41 |
| Cl12 | ³⁵Cl | -6.33 ± 0.70 | 3.34 |
| Cl13 | ³⁵Cl | -5.61 ± 0.35 | 3.00 |
| Cl14 | ³⁵Cl | +6.31 ± 0.36 | 3.52 |
| Cl15 | ³⁵Cl | +6.18 ± 0.36 | 3.44 |
| Cl16 | ³⁵Cl | -6.38 ± 0.72 | 3.40 |
| Cl17 | ³⁵Cl | -5.54 ± 0.33 | 3.02 |
| Cl18 | ³⁵Cl | +7.41 ± 0.54 | 3.77 |
| Cl19 | ³⁵Cl | +7.05 ± 0.56 | 3.62 |
| Cl20 | ³⁵Cl | +6.79 ± 0.56 | 3.45 |
| Cl21 | ³⁵Cl | +6.40 ± 0.35 | 3.53 |
| Cl22 | ³⁵Cl | +7.35 ± 0.51 | 3.82 |
| Cl23 | ³⁵Cl | +7.05 ± 0.56 | 3.58 |
| Cl24 | ³⁵Cl | -10.04 ± 0.89 | 5.32 |
| Cl25 | ³⁵Cl | -6.38 ± 0.70 | 3.36 |
| Cl26 | ³⁵Cl | +16.99 ± 1.55 | 8.88 |
| Cl27 | ³⁵Cl | +16.97 ± 1.54 | 8.86 |
| Cl28 | ³⁵Cl | -5.52 ± 0.32 | 3.01 |
| Cl29 | ³⁵Cl | +13.74 ± 0.87 | 7.80 |
| Cl30 | ³⁵Cl | +17.12 ± 1.54 | 8.91 |
| Cl31 | ³⁵Cl | +13.91 ± 1.14 | 7.79 |
| Cl32 | ³⁵Cl | +9.34 ± 0.65 | 5.20 |
| Cl33 | ³⁵Cl | +8.85 ± 0.66 | 4.95 |
| Cl34 | ³⁵Cl | +17.32 ± 1.56 | 9.02 |
| Cl35 | ³⁵Cl | +13.85 ± 1.14 | 7.76 |
| Cl36 | ³⁵Cl | +7.27 ± 0.51 | 3.77 |
| Mn1 | ⁵⁵Mn | +6.16 ± 1.30 | 1.32, 1.71 |
| Mn2 | ⁵⁵Mn | +6.27 ± 1.35 | 0.95, 1.88 |
| Mn3 | ⁵⁵Mn | +6.45 ± 1.30 | 0.99, 1.93 |
| Mn4 | ⁵⁵Mn | +6.30 ± 1.29 | 1.36, 1.75 |
| Ni1 | ⁶¹Ni | +5.49 ± 0.11 | 2.75 |
| Ni2 | ⁶¹Ni | -1.47 ± 0.04 | 0.78 |
| Ni3 | ⁶¹Ni | +14.16 ± 0.31 | 7.10 |
| Ni4 | ⁶¹Ni | +7.48 ± 0.09 | 3.75 |
| Cu1 | ⁶³Cu | +98.7 ± 6.9 | 49.4 |
| Cu2 | ⁶³Cu | +94.0 ± 6.9 | 47.0 |
| Cu3 | ⁶³Cu | +92.1 ± 7.0 | 46.1 |
| Cu4 | ⁶³Cu | +99.9 ± 7.0 | 50.0 |
| Zn1 | ⁶⁷Zn | +6.10 ± 0.08 | 1.02, 1.79 |
| Zn2 | ⁶⁷Zn | +2.44 ± 0.04 | 0.48, 0.69 |
| Zn3 | ⁶⁷Zn | +3.18 ± 0.05 | 0.55, 0.93 |
| Zn4 | ⁶⁷Zn | +4.26 ± <0.01 | 0.64, 1.28 |
| Zn5 | ⁶⁷Zn | +2.25 ± 0.04 | 0.45, 0.64 |
| Zn6 | ⁶⁷Zn | +11.45 ± 0.24 | 1.86, 3.38 |

A contact field is the valence coupling A_tot and the core's A_1c together. The table's values are r²SCAN's, but for its last column. At Mn2 the field is (4.185 + (-6.061)) × 16.000 = -30.02 T. A negative field opposes the cell's net magnetic moment. Moments are those inside a sphere round each atom.

| Site | Moment (μB) | Valence part (T) | Core part (T) | Contact field (T) | Largest dipolar part (T) | Contact field in LAK (T) |
| --- | --- | --- | --- | --- | --- | --- |
| Cl1 | +0.042 | +3.28 | -0.16 | +3.12 ± 0.46 | +2.48 | +3.58 |
| Cl2 | +0.026 | +3.57 | -0.08 | +3.49 ± 0.40 | +1.26 | +3.89 |
| Cl3 | +0.044 | +3.36 | -0.16 | +3.20 ± 0.46 | +2.64 | +3.66 |
| Cl4 | +0.043 | +3.31 | -0.16 | +3.15 ± 0.45 | +2.44 | +3.60 |
| Cl5 | +0.043 | +3.31 | -0.16 | +3.15 ± 0.48 | +2.49 | +3.63 |
| Cl6 | +0.052 | +6.83 | -0.14 | +6.69 ± 0.75 | -1.31 | +7.44 |
| Cl7 | +0.067 | +2.88 | -0.27 | +2.61 ± 0.70 | +4.12 | +3.31 |
| Cl8 | +0.093 | +9.94 | -0.30 | +9.63 ± 1.17 | +1.47 | +10.80 |
| Cl9 | +0.094 | +9.97 | -0.30 | +9.66 ± 1.18 | +1.49 | +10.85 |
| Cl10 | +0.061 | +3.02 | -0.24 | +2.78 ± 0.74 | +3.65 | +3.52 |
| Cl11 | +0.092 | +9.87 | -0.30 | +9.57 ± 1.15 | +1.50 | +10.72 |
| Cl12 | +0.093 | +9.97 | -0.30 | +9.66 ± 1.18 | +1.44 | +10.85 |
| Cl13 | +0.052 | +6.83 | -0.14 | +6.69 ± 0.75 | -1.29 | +7.44 |
| Cl14 | +0.027 | +3.49 | -0.08 | +3.41 ± 0.38 | +1.17 | +3.79 |
| Cl15 | +0.026 | +3.52 | -0.08 | +3.44 ± 0.38 | +1.21 | +3.82 |
| Cl16 | +0.093 | +9.92 | -0.30 | +9.62 ± 1.17 | +1.47 | +10.78 |
| Cl17 | +0.052 | +6.82 | -0.14 | +6.67 ± 0.74 | -1.26 | +7.41 |
| Cl18 | +0.044 | +3.38 | -0.16 | +3.22 ± 0.45 | +2.50 | +3.66 |
| Cl19 | +0.044 | +3.39 | -0.16 | +3.23 ± 0.45 | +2.56 | +3.68 |
| Cl20 | +0.044 | +3.33 | -0.16 | +3.17 ± 0.46 | +2.67 | +3.63 |
| Cl21 | +0.027 | +3.52 | -0.08 | +3.44 ± 0.40 | +1.13 | +3.84 |
| Cl22 | +0.083 | +6.42 | -0.30 | +6.11 ± 0.86 | -2.45 | +6.98 |
| Cl23 | +0.044 | +3.39 | -0.16 | +3.23 ± 0.46 | +2.44 | +3.70 |
| Cl24 | +0.062 | +2.99 | -0.24 | +2.75 ± 0.72 | +3.60 | +3.47 |
| Cl25 | +0.094 | +10.00 | -0.30 | +9.70 ± 1.20 | +1.43 | +10.90 |
| Cl26 | +0.141 | +6.05 | -0.56 | +5.49 ± 1.55 | -4.34 | +7.04 |
| Cl27 | +0.141 | +6.05 | -0.56 | +5.49 ± 1.57 | -4.32 | +7.06 |
| Cl28 | +0.053 | +6.90 | -0.16 | +6.74 ± 0.75 | -1.21 | +7.49 |
| Cl29 | +0.067 | +2.91 | -0.27 | +2.64 ± 0.74 | +3.95 | +3.38 |
| Cl30 | +0.140 | +5.90 | -0.56 | +5.34 ± 1.54 | -4.28 | +6.88 |
| Cl31 | +0.114 | +6.11 | -0.45 | +5.66 ± 1.15 | -3.52 | +6.82 |
| Cl32 | +0.143 | +9.50 | -0.54 | +8.96 ± 1.52 | +1.20 | +10.48 |
| Cl33 | +0.143 | +9.47 | -0.54 | +8.93 ± 1.50 | +1.18 | +10.43 |
| Cl34 | +0.141 | +5.95 | -0.56 | +5.39 ± 1.55 | -4.34 | +6.94 |
| Cl35 | +0.113 | +6.21 | -0.45 | +5.76 ± 1.17 | -3.50 | +6.93 |
| Cl36 | +0.082 | +6.45 | -0.30 | +6.14 ± 0.85 | -2.40 | +6.99 |
| Mn1 | +4.486 | +66.83 | -96.98 | -30.14 ± 7.78 | -0.40 | -22.37 |
| Mn2 | +4.487 | +66.96 | -96.98 | -30.02 ± 7.65 | -0.50 | -22.37 |
| Mn3 | +4.487 | +66.96 | -96.98 | -30.02 ± 7.65 | -0.51 | -22.37 |
| Mn4 | +4.487 | +66.82 | -96.98 | -30.16 ± 7.71 | -0.39 | -22.45 |
| Ni1 | +1.688 | +34.27 | -52.13 | -17.86 ± 7.12 | -0.29 | -24.98 |
| Ni2 | +1.696 | +37.62 | -52.16 | -14.54 ± 7.62 | -0.85 | -22.16 |
| Ni3 | +1.682 | +33.54 | -52.02 | -18.48 ± 7.18 | +0.34 | -25.66 |
| Ni4 | +1.684 | +33.39 | -52.06 | -18.67 ± 7.18 | -0.61 | -25.86 |
| Cu1 | +0.673 | +10.53 | -23.95 | -13.42 ± 3.47 | -22.96 | -16.90 |
| Cu2 | +0.669 | +10.24 | -23.92 | -13.68 ± 3.50 | -22.89 | -17.18 |
| Cu3 | +0.666 | +9.50 | -23.86 | -14.35 ± 3.55 | -22.78 | -17.90 |
| Cu4 | +0.671 | +9.71 | -23.95 | -14.24 ± 3.50 | -22.84 | -17.74 |
| Zn1 | -0.002 | -1.47 | -0.02 | -1.49 ± 0.11 | +0.06 | -1.60 |
| Zn2 | +0.003 | +2.27 | +0.00 | +2.27 ± 0.46 | -0.31 | +1.81 |
| Zn3 | +0.000 | +0.06 | +0.00 | +0.06 ± 0.21 | +0.18 | -0.14 |
| Zn4 | +0.000 | -0.42 | +0.00 | -0.42 ± 0.24 | +0.28 | -0.66 |
| Zn5 | +0.003 | +2.27 | +0.00 | +2.27 ± 0.46 | -0.34 | +1.81 |
| Zn6 | -0.002 | -1.57 | -0.02 | -1.58 ± 0.11 | -0.10 | -1.70 |

### ZnCl2, a competing phase

Within 0.02 Å its space group is P42/nmc, and its cell of 6 atoms has these vectors in Å, which fix x, y and z: a₁ = (3.6577, 0.0000, 0.0000); a₂ = (0.0000, 3.6577, 0.0000); a₃ = (0.0000, 0.0000, 10.5688). Each atom's number in VASP's tables for this cell (a supercell has its own), its site and its fractional coordinates are:

```
  1 Cl1   0.50000 0.00000 0.12787
  2 Cl1   0.00000 0.50000 0.37214
  3 Cl1   0.00000 0.50000 0.87213
  4 Cl1   0.50000 0.00000 0.62787
  5 Zn1   0.00000 0.00000 0.00000
  6 Zn1   0.50000 0.50000 0.50000
```

| Site | Atoms in the cell | Neighbours (within 1.2 times either atom's nearest, as they are or scaled by covalent radii, with no atom but hydrogen between; a cation among anions lists only those) |
| --- | --- | --- |
| Cl1 | 4 | 2 Zn at 2.27 Å |
| Zn1 | 2 | 4 Cl at 2.27 Å |

The main run is in r²SCAN, on a 6×6×2 mesh of k-points. Its settings, its last cycles and its gradients are:

```
ENCUT = 600
LASPH = True
EDIFF = 1.2e-06
ISMEAR = 0
SIGMA = 0.03
METAGGA = R2SCAN
LEFG = True

       N       E                     dE             d eps       ncg     rms          rms(c)
DAV:   7    -0.501545948941E+02   -0.16043E-04   -0.25763E-06  1592   0.854E-02    0.140E-02
DAV:   8    -0.501545880859E+02    0.68082E-05   -0.22720E-06  1176   0.793E-02    0.246E-03
DAV:   9    -0.501545885325E+02   -0.44656E-06   -0.38929E-06  1368   0.176E-02
   1 F= -.50154589E+02 E0= -.50154589E+02  d E =-.293180E-13

Electric field gradients (V/A^2)
---------------------------------------------------------------------
 ion       V_xx      V_yy      V_zz      V_xy      V_xz      V_yz
---------------------------------------------------------------------
   1     105.130  -120.476    15.346    -0.000     0.000    -0.000
   2     105.130  -120.476    15.346    -0.000     0.000     0.000
   3    -120.476   105.130    15.346    -0.000    -0.000     0.000
   4    -120.476   105.130    15.346     0.000     0.000    -0.000
   5      -1.887    -1.887     3.774    -0.000     0.000    -0.000
   6      -1.887    -1.887     3.774    -0.000    -0.000    -0.000
```

For an error bar it is repeated in LAK, on a 6×6×2 mesh of k-points. Its settings, its last cycles and its gradients are:

```
ENCUT = 600
LASPH = True
EDIFF = 1.2e-06
ISMEAR = 0
SIGMA = 0.03
METAGGA = LAK
LEFG = True

       N       E                     dE             d eps       ncg     rms          rms(c)
DAV:   9     0.230557343794E+02   -0.71368E-05   -0.54358E-06  1592   0.285E-02    0.652E-03
DAV:  10     0.230557286817E+02   -0.56977E-05   -0.62172E-07   992   0.224E-02    0.356E-03
DAV:  11     0.230557296144E+02    0.93274E-06   -0.59949E-07   960   0.111E-02
   1 F= 0.23055730E+02 E0= 0.23055730E+02  d E =-.229263E-13

Electric field gradients (V/A^2)
---------------------------------------------------------------------
 ion       V_xx      V_yy      V_zz      V_xy      V_xz      V_yz
---------------------------------------------------------------------
   1      98.396  -111.962    13.566    -0.000     0.000    -0.000
   2      98.396  -111.962    13.566     0.000    -0.000     0.000
   3    -111.962    98.396    13.566    -0.000     0.000    -0.000
   4    -111.962    98.396    13.566    -0.000     0.000    -0.000
   5      -1.564    -1.564     3.128     0.000    -0.000    -0.000
   6      -1.564    -1.564     3.128    -0.000    -0.000    -0.000
```

At Cl1, atom 1 of the table, the tensor's principal values are 15.35, 105.13 and -120.48 V/Å². As 1 V/Å² is 10²⁰ V/m², Vzz = -12.048×10²¹ V/m², and η = |1.535 − (10.513)|/12.048 = 0.75. Its coupling is C_Q = eQVzz/h = 0.02418 × (-81.7) × (-12.048) = 23.800 MHz.

| Site | Atoms | Vzz (10²¹ V/m²) | η |
| --- | --- | --- | --- |
| Cl1 | 4 | -12.048 ± 0.851 | 0.75 ± 0.01 |
| Zn1 | 2 | +0.377 ± 0.065 | 0.00 ± <0.01 |

| Site | Nucleus | C_Q (MHz) | Lines with no applied or hyperfine field (MHz) |
| --- | --- | --- | --- |
| Cl1 | ³⁵Cl | +23.80 ± 1.68 | 12.95 |
| Zn1 | ⁶⁷Zn | +1.11 ± 0.19 | 0.17, 0.33 |

### MnCl2, a competing phase

Within 0.02 Å its space group is R-3m, and its cell of 3 atoms has these vectors in Å, which fix x, y and z: a₁ = (-1.8334, 3.1755, 0.0000); a₂ = (1.8334, 3.1755, 0.0000); a₃ = (-1.8334, -1.0585, -5.8135). Each atom's number in VASP's tables for this cell (a supercell has its own), its site and its fractional coordinates are:

```
  1 Cl1   0.25369 0.49263 0.23894
  2 Cl1   0.74631 0.50737 0.76106
  3 Mn1   0.00000 0.00000 0.00000
```

| Site | Atoms in the cell | Neighbours (within 1.2 times either atom's nearest, as they are or scaled by covalent radii, with no atom but hydrogen between; a cation among anions lists only those) |
| --- | --- | --- |
| Cl1 | 2 | 3 Mn at 2.53 Å |
| Mn1 | 1 | 6 Cl at 2.53 Å |

The main run is in r²SCAN+U, on a 7×8×4 mesh of k-points. Its settings, its last cycles and its gradients are:

```
ENCUT = 600
LASPH = True
EDIFF = 6e-07
ISMEAR = 0
SIGMA = 0.03
ISPIN = 2
LDAU = True
LDAUL = -1 2
LDAUU = 0.0 1.7
METAGGA = R2SCAN
LEFG = True
LHYPERFINE = True
NGYROMAG = 1 1

       N       E                     dE             d eps       ncg     rms          rms(c)
DAV:  20    -0.329028362541E+02    0.80087E-06   -0.19475E-07  6680   0.848E-03    0.622E-04
DAV:  21    -0.329028371485E+02   -0.89442E-06   -0.13136E-07  6584   0.138E-02    0.674E-04
DAV:  22    -0.329028376111E+02   -0.46265E-06   -0.47299E-08  6328   0.106E-02
   1 F= -.32902838E+02 E0= -.32902838E+02  d E =-.132150E-35  mag=     5.0000

Electric field gradients (V/A^2)
---------------------------------------------------------------------
 ion       V_xx      V_yy      V_zz      V_xy      V_xz      V_yz
---------------------------------------------------------------------
   1      10.189    10.189   -20.378     0.000     0.000     0.000
   2      10.189    10.189   -20.378     0.000     0.000     0.000
   3      -3.685    -3.692     7.377    -0.001    -0.001    -0.000
```

For an error bar it is repeated in LAK+U, on a 7×8×4 mesh of k-points. Its settings, its last cycles and its gradients are:

```
ENCUT = 600
LASPH = True
EDIFF = 6e-07
ISMEAR = 0
SIGMA = 0.03
ISPIN = 2
LDAU = True
LDAUL = -1 2
LDAUU = 0.0 1.7
METAGGA = LAK
LEFG = True
LHYPERFINE = True
NGYROMAG = 1 1

       N       E                     dE             d eps       ncg     rms          rms(c)
DAV:  19    -0.420528978852E+01   -0.15700E-04   -0.74873E-07 11192   0.247E-02    0.295E-03
DAV:  20    -0.420528645997E+01    0.33285E-05   -0.18971E-07  7064   0.127E-02    0.109E-03
DAV:  21    -0.420528629064E+01    0.16933E-06   -0.17157E-07  6592   0.711E-03
   1 F= -.42052863E+01 E0= -.42052863E+01  d E =-.207397E-40  mag=     5.0000

Electric field gradients (V/A^2)
---------------------------------------------------------------------
 ion       V_xx      V_yy      V_zz      V_xy      V_xz      V_yz
---------------------------------------------------------------------
   1       9.847     9.847   -19.694     0.000     0.000     0.000
   2       9.847     9.847   -19.694     0.000     0.000     0.000
   3      -2.696    -2.703     5.399    -0.001    -0.001    -0.000
```

In r²SCAN, every nucleus was given a gyromagnetic ratio of 1 MHz/T, so a coupling in MHz, times half of the cell's moment of 5.000 μB, is a field in tesla.

```
Fermi contact (isotropic) hyperfine coupling parameter (MHz)
 -------------------------------------------------------------
  ion      A_pw      A_1PS     A_1AE     A_1c      A_tot
 -------------------------------------------------------------
   1      -0.079    -0.076     4.081    -0.088     4.078
   2      -0.079    -0.076     4.081    -0.088     4.078
   3      23.430    23.431    27.325   -38.846    27.325

Dipolar hyperfine coupling parameters (MHz)
 ---------------------------------------------------------------------
  ion      A_xx      A_yy      A_zz      A_xy      A_xz      A_yz
 ---------------------------------------------------------------------
   1      -0.016    -0.016     0.032     0.000    -0.000     0.000
   2      -0.016    -0.016     0.032     0.000    -0.000     0.000
   3       0.111     0.111    -0.223    -0.000     0.000    -0.000
```

In LAK, every nucleus was given a gyromagnetic ratio of 1 MHz/T, so a coupling in MHz, times half of the cell's moment of 5.000 μB, is a field in tesla.

```
Fermi contact (isotropic) hyperfine coupling parameter (MHz)
 -------------------------------------------------------------
  ion      A_pw      A_1PS     A_1AE     A_1c      A_tot
 -------------------------------------------------------------
   1      -0.087    -0.088     4.564    -0.106     4.565
   2      -0.087    -0.088     4.564    -0.106     4.565
   3      23.599    23.590    30.292   -38.936    30.301

Dipolar hyperfine coupling parameters (MHz)
 ---------------------------------------------------------------------
  ion      A_xx      A_yy      A_zz      A_xy      A_xz      A_yz
 ---------------------------------------------------------------------
   1       0.019     0.019    -0.038     0.000     0.000     0.000
   2       0.019     0.019    -0.038     0.000     0.000     0.000
   3       0.129     0.129    -0.258    -0.000     0.000    -0.000
```

At Mn1, atom 3 of the table, the tensor's principal values are -3.68, -3.69 and 7.38 V/Å². As 1 V/Å² is 10²⁰ V/m², Vzz = 0.738×10²¹ V/m², and η = |-0.368 − (-0.369)|/0.738 = 0.00. Its coupling is C_Q = eQVzz/h = 0.02418 × (330) × (0.738) = 5.886 MHz.

| Site | Atoms | Vzz (10²¹ V/m²) | η |
| --- | --- | --- | --- |
| Cl1 | 2 | -2.038 ± 0.068 | 0.00 ± <0.01 |
| Mn1 | 1 | +0.738 ± 0.198 | 0.00 ± <0.01 |

| Site | Nucleus | C_Q (MHz) | Lines with no applied or hyperfine field (MHz) |
| --- | --- | --- | --- |
| Cl1 | ³⁵Cl | +4.03 ± 0.14 | 2.01 |
| Mn1 | ⁵⁵Mn | +5.89 ± 1.58 | 0.88, 1.77 |

A contact field is the valence coupling A_tot and the core's A_1c together. The table's values are r²SCAN's, but for its last column. At Mn1 the field is (27.325 + (-38.846)) × 2.500 = -28.80 T. A negative field opposes the cell's net magnetic moment. Moments are those inside a sphere round each atom.

| Site | Moment (μB) | Valence part (T) | Core part (T) | Contact field (T) | Largest dipolar part (T) | Contact field in LAK (T) |
| --- | --- | --- | --- | --- | --- | --- |
| Cl1 | +0.084 | +10.20 | -0.22 | +9.98 ± 1.17 | +0.08 | +11.15 |
| Mn1 | +4.507 | +68.31 | -97.11 | -28.80 ± 7.21 | -0.56 | -21.59 |

### CuCl2, a competing phase

Within 0.02 Å its space group is C2/m, and its cell of 3 atoms has these vectors in Å, which fix x, y and z: a₁ = (0.0000, -3.3002, 0.0000); a₂ = (-3.3645, 1.6501, -0.0175); a₃ = (-0.2568, 1.6501, -5.7148). Each atom's number in VASP's tables for this cell (a supercell has its own), its site and its fractional coordinates are:

```
  1 Cl1   0.27402 0.28555 0.26249
  2 Cl1   0.72598 0.71446 0.73751
  3 Cu1   0.00000 0.50000 0.50000
```

| Site | Atoms in the cell | Neighbours (within 1.2 times either atom's nearest, as they are or scaled by covalent radii, with no atom but hydrogen between; a cation among anions lists only those) |
| --- | --- | --- |
| Cl1 | 2 | 2 Cu at 2.28 Å |
| Cu1 | 1 | 4 Cl at 2.28 Å |

The main run is in r²SCAN+U, on a 8×7×4 mesh of k-points. Its settings, its last cycles and its gradients are:

```
ENCUT = 600
LASPH = True
EDIFF = 6e-07
ISMEAR = 0
SIGMA = 0.03
ISPIN = 2
LDAU = True
LDAUL = -1 2
LDAUU = 0.0 3.3
METAGGA = R2SCAN
LEFG = True
LHYPERFINE = True
NGYROMAG = 1 1

       N       E                     dE             d eps       ncg     rms          rms(c)
DAV:  18    -0.240723572827E+02    0.64599E-05   -0.34159E-06 16056   0.111E-01    0.431E-03
DAV:  19    -0.240723549131E+02    0.23697E-05   -0.37273E-07  8136   0.187E-02    0.231E-03
DAV:  20    -0.240723554342E+02   -0.52114E-06   -0.13036E-07  7976   0.156E-02
   1 F= -.24072355E+02 E0= -.24072355E+02  d E =-.369993E-17  mag=     1.0000

Electric field gradients (V/A^2)
---------------------------------------------------------------------
 ion       V_xx      V_yy      V_zz      V_xy      V_xz      V_yz
---------------------------------------------------------------------
   1     -56.449    65.656    -9.207     0.000    53.383     0.000
   2     -56.449    65.656    -9.207     0.000    53.383     0.000
   3     -92.573    71.784    20.789    -0.007    97.320    -0.010
```

For an error bar it is repeated in LAK+U, on a 8×7×4 mesh of k-points. Its settings, its last cycles and its gradients are:

```
ENCUT = 600
LASPH = True
EDIFF = 6e-07
ISMEAR = 0
SIGMA = 0.03
ISPIN = 2
LDAU = True
LDAUL = -1 2
LDAUU = 0.0 3.3
METAGGA = LAK
LEFG = True
LHYPERFINE = True
NGYROMAG = 1 1

       N       E                     dE             d eps       ncg     rms          rms(c)
DAV:  18     0.111063071986E+02    0.24977E-04   -0.34599E-06 16176   0.643E-02    0.863E-03
DAV:  19     0.111063140254E+02    0.68268E-05   -0.70908E-07  9528   0.475E-02    0.611E-03
DAV:  20     0.111063144483E+02    0.42294E-06   -0.21072E-07  8576   0.248E-02
   1 F= 0.11106314E+02 E0= 0.11106314E+02  d E =-.194398E-16  mag=     1.0000

Electric field gradients (V/A^2)
---------------------------------------------------------------------
 ion       V_xx      V_yy      V_zz      V_xy      V_xz      V_yz
---------------------------------------------------------------------
   1     -51.058    61.391   -10.333     0.000    47.728     0.000
   2     -51.058    61.391   -10.333     0.000    47.728     0.000
   3    -101.190    79.069    22.121    -0.006   106.114    -0.010
```

In r²SCAN, every nucleus was given a gyromagnetic ratio of 1 MHz/T, so a coupling in MHz, times half of the cell's moment of 1.000 μB, is a field in tesla.

```
Fermi contact (isotropic) hyperfine coupling parameter (MHz)
 -------------------------------------------------------------
  ion      A_pw      A_1PS     A_1AE     A_1c      A_tot
 -------------------------------------------------------------
   1      -0.804    -0.750    13.325    -1.128    13.272
   2      -0.804    -0.750    13.325    -1.128    13.272
   3      23.984    23.970    16.857   -47.422    16.871

Dipolar hyperfine coupling parameters (MHz)
 ---------------------------------------------------------------------
  ion      A_xx      A_yy      A_zz      A_xy      A_xz      A_yz
 ---------------------------------------------------------------------
   1      -5.300     4.291     1.008    -0.000     5.589    -0.000
   2      -5.300     4.291     1.008    -0.000     5.589    -0.000
   3     -28.267    22.650     5.618    -0.000    29.251    -0.000
```

In LAK, every nucleus was given a gyromagnetic ratio of 1 MHz/T, so a coupling in MHz, times half of the cell's moment of 1.000 μB, is a field in tesla.

```
Fermi contact (isotropic) hyperfine coupling parameter (MHz)
 -------------------------------------------------------------
  ion      A_pw      A_1PS     A_1AE     A_1c      A_tot
 -------------------------------------------------------------
   1      -0.701    -0.672    16.272    -0.995    16.242
   2      -0.701    -0.672    16.272    -0.995    16.242
   3      25.851    25.831    13.245   -51.278    13.265

Dipolar hyperfine coupling parameters (MHz)
 ---------------------------------------------------------------------
  ion      A_xx      A_yy      A_zz      A_xy      A_xz      A_yz
 ---------------------------------------------------------------------
   1      -4.693     4.045     0.648     0.000     4.777     0.000
   2      -4.693     4.045     0.648     0.000     4.777     0.000
   3     -29.136    23.273     5.863    -0.000    30.014    -0.000
```

At Cu1, atom 3 of the table, the tensor's principal values are 71.78, 76.73 and -148.51 V/Å². As 1 V/Å² is 10²⁰ V/m², Vzz = -14.851×10²¹ V/m², and η = |7.178 − (7.673)|/14.851 = 0.03. Its coupling is C_Q = eQVzz/h = 0.02418 × (-220) × (-14.851) = 79.004 MHz.

| Site | Atoms | Vzz (10²¹ V/m²) | η |
| --- | --- | --- | --- |
| Cl1 | 2 | -9.120 ± 0.862 | 0.44 ± 0.05 |
| Cu1 | 1 | -14.851 ± 1.375 | 0.03 ± 0.01 |

| Site | Nucleus | C_Q (MHz) | Lines with no applied or hyperfine field (MHz) |
| --- | --- | --- | --- |
| Cl1 | ³⁵Cl | +18.02 ± 1.70 | 9.29 |
| Cu1 | ⁶³Cu | +79.0 ± 7.3 | 39.5 |

A contact field is the valence coupling A_tot and the core's A_1c together. The table's values are r²SCAN's, but for its last column. At Cu1 the field is (16.871 + (-47.422)) × 0.500 = -15.28 T. A negative field opposes the cell's net magnetic moment. Moments are those inside a sphere round each atom.

| Site | Moment (μB) | Valence part (T) | Core part (T) | Contact field (T) | Largest dipolar part (T) | Contact field in LAK (T) |
| --- | --- | --- | --- | --- | --- | --- |
| Cl1 | +0.141 | +6.64 | -0.56 | +6.07 ± 1.55 | -4.28 | +7.62 |
| Cu1 | +0.658 | +8.44 | -23.71 | -15.28 ± 3.73 | -22.56 | -19.01 |

### NiCl2, a competing phase

Within 0.02 Å its space group is P-3m1, and its cell of 3 atoms has these vectors in Å, which fix x, y and z: a₁ = (3.4497, 0.0000, 0.0000); a₂ = (-1.7248, 2.9875, 0.0000); a₃ = (0.0000, 0.0000, 5.7124). Each atom's number in VASP's tables for this cell (a supercell has its own), its site and its fractional coordinates are:

```
  1 Cl1   0.66667 0.33333 0.76905
  2 Cl1   0.33333 0.66667 0.23095
  3 Ni1   0.00000 0.00000 0.00000
```

| Site | Atoms in the cell | Neighbours (within 1.2 times either atom's nearest, as they are or scaled by covalent radii, with no atom but hydrogen between; a cation among anions lists only those) |
| --- | --- | --- |
| Cl1 | 2 | 3 Ni at 2.39 Å |
| Ni1 | 1 | 6 Cl at 2.39 Å |

The main run is in r²SCAN+U, on a 8×8×4 mesh of k-points. Its settings, its last cycles and its gradients are:

```
ENCUT = 600
LASPH = True
EDIFF = 6e-07
ISMEAR = 0
SIGMA = 0.03
ISPIN = 2
LDAU = True
LDAUL = -1 2
LDAUU = 0.0 2.3
METAGGA = R2SCAN
LEFG = True
LHYPERFINE = True
NGYROMAG = 1 1

       N       E                     dE             d eps       ncg     rms          rms(c)
DAV:  19    -0.272746653598E+02   -0.14618E-05   -0.42247E-07  2544   0.153E-02    0.216E-03
DAV:  20    -0.272746667381E+02   -0.13783E-05   -0.24148E-07  2328   0.191E-02    0.760E-04
DAV:  21    -0.272746667746E+02   -0.36561E-07   -0.12895E-07  2192   0.142E-02
   1 F= -.27274667E+02 E0= -.27274667E+02  d E =-.535945E-87  mag=     2.0000

Electric field gradients (V/A^2)
---------------------------------------------------------------------
 ion       V_xx      V_yy      V_zz      V_xy      V_xz      V_yz
---------------------------------------------------------------------
   1      15.644    15.645   -31.289     0.000    -0.000    -0.000
   2      15.644    15.645   -31.289     0.000    -0.000    -0.000
   3      -1.364    -1.364     2.727    -0.000     0.000     0.000
```

For an error bar it is repeated in LAK+U, on a 8×8×4 mesh of k-points. Its settings, its last cycles and its gradients are:

```
ENCUT = 600
LASPH = True
EDIFF = 6e-07
ISMEAR = 0
SIGMA = 0.03
ISPIN = 2
LDAU = True
LDAUL = -1 2
LDAUU = 0.0 2.3
METAGGA = LAK
LEFG = True
LHYPERFINE = True
NGYROMAG = 1 1

       N       E                     dE             d eps       ncg     rms          rms(c)
DAV:  19     0.624955251935E+01   -0.33051E-05   -0.40497E-07  2464   0.169E-02    0.419E-03
DAV:  20     0.624954862873E+01   -0.38906E-05   -0.44812E-07  2768   0.464E-02    0.215E-03
DAV:  21     0.624954884506E+01    0.21633E-06   -0.32960E-07  2344   0.124E-02
   1 F= 0.62495488E+01 E0= 0.62495488E+01  d E =-.403007E-86  mag=     2.0000

Electric field gradients (V/A^2)
---------------------------------------------------------------------
 ion       V_xx      V_yy      V_zz      V_xy      V_xz      V_yz
---------------------------------------------------------------------
   1      14.302    14.303   -28.605     0.000    -0.000    -0.000
   2      14.302    14.303   -28.605     0.000    -0.000    -0.000
   3      -0.806    -0.806     1.612    -0.000     0.000     0.000
```

In r²SCAN, every nucleus was given a gyromagnetic ratio of 1 MHz/T, so a coupling in MHz, times half of the cell's moment of 2.000 μB, is a field in tesla.

```
Fermi contact (isotropic) hyperfine coupling parameter (MHz)
 -------------------------------------------------------------
  ion      A_pw      A_1PS     A_1AE     A_1c      A_tot
 -------------------------------------------------------------
   1      -0.366    -0.342    10.027    -0.473    10.002
   2      -0.366    -0.342    10.027    -0.473    10.002
   3      32.416    32.428    32.796   -51.969    32.784

Dipolar hyperfine coupling parameters (MHz)
 ---------------------------------------------------------------------
  ion      A_xx      A_yy      A_zz      A_xy      A_xz      A_yz
 ---------------------------------------------------------------------
   1       0.356     0.356    -0.711    -0.000     0.000     0.000
   2       0.356     0.356    -0.711    -0.000     0.000     0.000
   3       0.205     0.205    -0.411    -0.000    -0.000    -0.000
```

In LAK, every nucleus was given a gyromagnetic ratio of 1 MHz/T, so a coupling in MHz, times half of the cell's moment of 2.000 μB, is a field in tesla.

```
Fermi contact (isotropic) hyperfine coupling parameter (MHz)
 -------------------------------------------------------------
  ion      A_pw      A_1PS     A_1AE     A_1c      A_tot
 -------------------------------------------------------------
   1      -0.335    -0.324    11.266    -0.445    11.255
   2      -0.335    -0.324    11.266    -0.445    11.255
   3      33.384    33.379    27.452   -53.670    27.456

Dipolar hyperfine coupling parameters (MHz)
 ---------------------------------------------------------------------
  ion      A_xx      A_yy      A_zz      A_xy      A_xz      A_yz
 ---------------------------------------------------------------------
   1       0.359     0.359    -0.719    -0.000     0.000     0.000
   2       0.359     0.359    -0.719    -0.000     0.000     0.000
   3       0.200     0.200    -0.399    -0.000    -0.000    -0.000
```

At Cl1, atom 1 of the table, the tensor's principal values are 15.64, 15.64 and -31.29 V/Å². As 1 V/Å² is 10²⁰ V/m², Vzz = -3.129×10²¹ V/m², and η = |1.564 − (1.565)|/3.129 = 0.00. Its coupling is C_Q = eQVzz/h = 0.02418 × (-81.7) × (-3.129) = 6.181 MHz.

| Site | Atoms | Vzz (10²¹ V/m²) | η |
| --- | --- | --- | --- |
| Cl1 | 2 | -3.129 ± 0.268 | 0.00 ± <0.01 |
| Ni1 | 1 | +0.273 ± 0.111 | 0.00 ± <0.01 |

| Site | Nucleus | C_Q (MHz) | Lines with no applied or hyperfine field (MHz) |
| --- | --- | --- | --- |
| Cl1 | ³⁵Cl | +6.18 ± 0.53 | 3.09 |
| Ni1 | ⁶¹Ni | +1.07 ± 0.44 | 0.53 |

A contact field is the valence coupling A_tot and the core's A_1c together. The table's values are r²SCAN's, but for its last column. At Ni1 the field is (32.784 + (-51.969)) × 1.000 = -19.18 T. A negative field opposes the cell's net magnetic moment. Moments are those inside a sphere round each atom.

| Site | Moment (μB) | Valence part (T) | Core part (T) | Contact field (T) | Largest dipolar part (T) | Contact field in LAK (T) |
| --- | --- | --- | --- | --- | --- | --- |
| Cl1 | +0.133 | +10.00 | -0.47 | +9.53 ± 1.28 | -0.71 | +10.81 |
| Ni1 | +1.679 | +32.78 | -51.97 | -19.18 ± 7.03 | -0.41 | -26.21 |

### Mössbauer parameters from our DFT code

A Mössbauer spectrum senses three things at a nucleus. The electrons' density there moves the centre of the lines, which is the isomer shift. An electric field gradient splits them through the nucleus's quadrupole moment, and a magnetic field splits them through its magnetic moment.

The VASP runs don't give the electrons' total density at a nucleus, so a second plane-wave program, our DFT code, was given the same cell and atomic positions for S469, ZnCl2 and NiCl2. It was set to use r²SCAN and HSE06, a cutoff of 500 eV, Gaussian smearing and no spin–orbit coupling, with the atoms held still. Its PAW datasets are its own defaults, not VASP's. It was given no Hubbard U, since a value found for VASP doesn't carry over to it, so for S469 and NiCl2 the two programs also differ in that. Spins in S469 and NiCl2 were collinear and started from the same moments as in VASP's runs for the field gradients.

Our DFT code returns values at every nucleus. Those at Ni and Zn, which this study treats as Mössbauer elements, are listed below, rounded and with the atoms numbered as in VASP's tables. The column 'density' is the electrons' density at the nucleus in e/Å³. The column 'spin' is the density of spin-up minus spin-down electrons there, inner shells included, in the same unit, and 'moment' is the atom's spin moment in μB. The last six columns are the Cartesian components of the electric field gradient in 10²¹ V/m².

```
S469, r²SCAN, 3×2×1 k-points, smearing of 0.03 eV
warnings on these values: stability_check_not_made
atom site       density      spin  moment       xx       yy       zz       xy       xz       yz
  41 Ni1     130262.835   -1.6069   1.601    0.783   -0.641   -0.142    0.524   -0.824   -0.242
  42 Ni2     130262.569   -1.1484   1.613    0.310   -0.199   -0.112    0.208   -0.111    0.246
  43 Ni3     130263.392    1.7370  -1.594    2.059   -1.398   -0.661    1.120   -2.236   -0.883
  44 Ni4     130263.010    1.7508  -1.596    0.984   -0.773   -0.211    0.626   -1.135   -0.441
  49 Zn1     166432.439   -0.0688  -0.001    0.547   -0.698    0.152    0.604   -1.250   -0.935
  50 Zn2     166431.871    0.3196   0.003    0.045   -0.428    0.383    0.254   -0.340   -0.397
  51 Zn3     166432.000   -0.0140   0.000   -0.337   -0.261    0.598    0.428   -0.522   -0.362
  52 Zn4     166432.201    0.4228   0.004   -0.049   -0.356    0.405    0.484   -0.846   -0.612
  53 Zn5     166431.894    0.5026   0.004    0.026   -0.385    0.359    0.236   -0.288   -0.377
  54 Zn6     166433.032    0.0829   0.001    2.255   -1.599   -0.655    1.082   -2.252   -1.199

S469, HSE06, 2×1×1 k-points, smearing of 0.03 eV
warnings on these values: stability_check_not_made
atom site       density      spin  moment       xx       yy       zz       xy       xz       yz
  41 Ni1     130243.064   -2.8645   1.683    0.903   -0.680   -0.223    0.507   -0.812   -0.193
  42 Ni2     130242.803   -2.4580   1.692    0.336   -0.211   -0.126    0.220   -0.092    0.248
  43 Ni3     130243.553    2.9310  -1.675    2.132   -1.390   -0.742    1.110   -2.226   -0.802
  44 Ni4     130243.249    2.9609  -1.679    1.175   -0.807   -0.368    0.612   -1.142   -0.339
  49 Zn1     166391.401   -0.0467   0.000    0.532   -0.726    0.194    0.617   -1.284   -0.999
  50 Zn2     166390.910    0.2615   0.003    0.039   -0.459    0.420    0.258   -0.344   -0.432
  51 Zn3     166390.982    0.0039   0.000   -0.369   -0.282    0.651    0.444   -0.544   -0.405
  52 Zn4     166391.136    0.3006   0.003   -0.062   -0.383    0.445    0.506   -0.885   -0.665
  53 Zn5     166390.930    0.3884   0.004    0.019   -0.415    0.396    0.245   -0.297   -0.416
  54 Zn6     166391.985    0.0577   0.001    2.328   -1.680   -0.648    1.122   -2.334   -1.283
```

```
ZnCl2, r²SCAN, 5×5×2 k-points, smearing of 0.03 eV
warnings on these values: none
atom site       density       xx       yy       zz       xy       xz       yz
   5 Zn1     166439.237   -0.239   -0.239    0.478    0.000    0.000    0.000
   6 Zn1     166439.237   -0.239   -0.239    0.478    0.000    0.000    0.000

ZnCl2, HSE06, 5×5×2 k-points, smearing of 0.03 eV
warnings on these values: none
atom site       density       xx       yy       zz       xy       xz       yz
   5 Zn1     166398.803   -0.203   -0.203    0.406    0.000    0.000    0.000
   6 Zn1     166398.803   -0.203   -0.203    0.406    0.000    0.000    0.000
```

```
NiCl2, r²SCAN, 6×6×3 k-points, smearing of 0.03 eV
warnings on these values: stability_check_not_made
atom site       density      spin  moment       xx       yy       zz       xy       xz       yz
   3 Ni1     130263.571   -1.9079   1.591   -0.161   -0.161    0.321    0.000    0.000    0.000

NiCl2, HSE06, 6×6×3 k-points, smearing of 0.03 eV
warnings on these values: stability_check_not_made
atom site       density      spin  moment       xx       yy       zz       xy       xz       yz
   3 Ni1     130243.780   -3.0730   1.672   -0.067   -0.067    0.133    0.000    0.000    0.000
```

The warning stability_check_not_made means that the run didn't test whether a lower electronic state lies close to the one that it found.

Where a site has several atoms, its value is their mean. Where r²SCAN gives a and HSE06 gives b, the result is (a + b)/2 ± |a − b|/2. That ± shows how much the choice of functional matters, together with the k-mesh where the two runs' meshes differ. It leaves out any error that both runs share, such as from the structure or from the atoms' vibrations.

The isomer shift between two sites of one isotope is δ = α Δρ, where Δρ is the difference between the electrons' densities at their nuclei. The factor α depends on how the nucleus's size changes when it is excited, and can have either sign. These runs don't give α, so no shift is stated in mm/s, and whether a spectrometer would resolve two sites is left open. The ratios between one element's differences in density are still those between its differences in isomer shift. A measured line also moves with the atoms' vibrations (the second-order Doppler shift), which isn't included.

Nearly all of the density at a nucleus comes from the innermost shells, which bonding hardly changes, and its total depends on the functional. So a difference is only taken within one functional, from a calculated site that serves as the element's zero. The zero for Ni is Ni1 of NiCl2. There r²SCAN's total minus HSE06's is 130263.571 − 130243.780 = +19.791 e/Å³. The zero for Zn is Zn1 of ZnCl2. There r²SCAN's total minus HSE06's is 166439.237 − 166398.803 = +40.434 e/Å³.

| Phase | Site | Atoms | r²SCAN | HSE06 | Density difference Δρ (e/Å³) |
| --- | --- | --- | --- | --- | --- |
| S469 | Ni1 | 1 | 130262.835 − 130263.571 = -0.736 | 130243.064 − 130243.780 = -0.716 | -0.73 ± 0.01 |
| S469 | Ni2 | 1 | 130262.569 − 130263.571 = -1.002 | 130242.803 − 130243.780 = -0.977 | -0.99 ± 0.01 |
| S469 | Ni3 | 1 | 130263.392 − 130263.571 = -0.179 | 130243.553 − 130243.780 = -0.227 | -0.20 ± 0.02 |
| S469 | Ni4 | 1 | 130263.010 − 130263.571 = -0.561 | 130243.249 − 130243.780 = -0.531 | -0.55 ± 0.02 |
| NiCl2 | Ni1 | 1 | 130263.571 − 130263.571 = +0.000 | 130243.780 − 130243.780 = +0.000 | 0 (by definition) |
| S469 | Zn1 | 1 | 166432.439 − 166439.237 = -6.798 | 166391.401 − 166398.803 = -7.402 | -7.10 ± 0.30 |
| S469 | Zn2 | 1 | 166431.871 − 166439.237 = -7.366 | 166390.910 − 166398.803 = -7.893 | -7.63 ± 0.26 |
| S469 | Zn3 | 1 | 166432.000 − 166439.237 = -7.237 | 166390.982 − 166398.803 = -7.821 | -7.53 ± 0.29 |
| S469 | Zn4 | 1 | 166432.201 − 166439.237 = -7.036 | 166391.136 − 166398.803 = -7.667 | -7.35 ± 0.32 |
| S469 | Zn5 | 1 | 166431.894 − 166439.237 = -7.343 | 166390.930 − 166398.803 = -7.873 | -7.61 ± 0.27 |
| S469 | Zn6 | 1 | 166433.032 − 166439.237 = -6.205 | 166391.985 − 166398.803 = -6.818 | -6.51 ± 0.31 |
| ZnCl2 | Zn1 | 2 | 166439.237 − 166439.237 = +0.000 | 166398.803 − 166398.803 = +0.000 | 0 (by definition) |

Among the sites of Ni in S469, Ni2 and Ni3 lie farthest apart in density, and so in isomer shift. Their difference is 130262.569 − 130263.392 = -0.823 e/Å³ in r²SCAN and 130242.803 − 130243.553 = -0.750 e/Å³ in HSE06, or -0.79 ± 0.04 e/Å³. Between S469 and a competing phase, the two sites of Ni in the table that an isomer shift would separate least are Ni3 of S469 and Ni1 of NiCl2. Their difference is 130263.392 − 130263.571 = -0.179 e/Å³ in r²SCAN and 130243.553 − 130243.780 = -0.227 e/Å³ in HSE06, or -0.20 ± 0.02 e/Å³.

Among the sites of Zn in S469, Zn2 and Zn6 lie farthest apart in density, and so in isomer shift. Their difference is 166431.871 − 166433.032 = -1.161 e/Å³ in r²SCAN and 166390.910 − 166391.985 = -1.075 e/Å³ in HSE06, or -1.12 ± 0.04 e/Å³. Between S469 and a competing phase, the two sites of Zn in the table that an isomer shift would separate least are Zn6 of S469 and Zn1 of ZnCl2. Their difference is 166433.032 − 166439.237 = -6.205 e/Å³ in r²SCAN and 166391.985 − 166398.803 = -6.818 e/Å³ in HSE06, or -6.51 ± 0.31 e/Å³.

The field gradient sets the quadrupole splitting, and our DFT code's is a second program's value to set beside VASP's. Each atom's tensor above is diagonalised by itself, and the site's eigenvalues are named so that |Vzz| ≥ |Vyy| ≥ |Vxx|. The asymmetry is η = (Vxx − Vyy)/Vzz. The eigenvalues are in 10²¹ V/m².

| Phase | Site | Functional | Vxx | Vyy | Vzz | η |
| --- | --- | --- | --- | --- | --- | --- |
| S469 | Ni1 | r²SCAN | -0.609 | -0.816 | +1.425 | (-0.609 − (-0.816))/1.425 = 0.145 |
| S469 | Ni1 | HSE06 | -0.628 | -0.836 | +1.464 | (-0.628 − (-0.836))/1.464 = 0.142 |
| S469 | Ni2 | r²SCAN | +0.087 | +0.385 | -0.474 | (0.087 − 0.385)/(-0.474) = 0.629 |
| S469 | Ni2 | HSE06 | +0.069 | +0.414 | -0.484 | (0.069 − 0.414)/(-0.484) = 0.713 |
| S469 | Ni3 | r²SCAN | -1.630 | -2.076 | +3.706 | (-1.630 − (-2.076))/3.706 = 0.120 |
| S469 | Ni3 | HSE06 | -1.658 | -2.049 | +3.707 | (-1.658 − (-2.049))/3.707 = 0.105 |
| S469 | Ni4 | r²SCAN | -0.874 | -1.015 | +1.888 | (-0.874 − (-1.015))/1.888 = 0.075 |
| S469 | Ni4 | HSE06 | -0.967 | -0.992 | +1.959 | (-0.967 − (-0.992))/1.959 = 0.013 |
| NiCl2 | Ni1 | r²SCAN | -0.161 | -0.161 | +0.321 | (-0.161 − (-0.161))/0.321 = 0.000 |
| NiCl2 | Ni1 | HSE06 | -0.067 | -0.067 | +0.133 | (-0.067 − (-0.067))/0.133 = 0.000 |
| S469 | Zn1 | r²SCAN | -0.706 | -1.330 | +2.036 | (-0.706 − (-1.330))/2.036 = 0.306 |
| S469 | Zn1 | HSE06 | -0.714 | -1.395 | +2.109 | (-0.714 − (-1.395))/2.109 = 0.323 |
| S469 | Zn2 | r²SCAN | -0.166 | -0.612 | +0.778 | (-0.166 − (-0.612))/0.778 = 0.573 |
| S469 | Zn2 | HSE06 | -0.164 | -0.657 | +0.821 | (-0.164 − (-0.657))/0.821 = 0.600 |
| S469 | Zn3 | r²SCAN | -0.284 | -0.750 | +1.034 | (-0.284 − (-0.750))/1.034 = 0.451 |
| S469 | Zn3 | HSE06 | -0.319 | -0.790 | +1.108 | (-0.319 − (-0.790))/1.108 = 0.425 |
| S469 | Zn4 | r²SCAN | -0.689 | -0.711 | +1.400 | (-0.689 − (-0.711))/1.400 = 0.016 |
| S469 | Zn4 | HSE06 | -0.729 | -0.757 | +1.486 | (-0.729 − (-0.757))/1.486 = 0.019 |
| S469 | Zn5 | r²SCAN | -0.140 | -0.567 | +0.706 | (-0.140 − (-0.567))/0.706 = 0.605 |
| S469 | Zn5 | HSE06 | -0.144 | -0.614 | +0.758 | (-0.144 − (-0.614))/0.758 = 0.620 |
| S469 | Zn6 | r²SCAN | -1.432 | -2.473 | +3.907 | (-1.432 − (-2.473))/3.907 = 0.266 |
| S469 | Zn6 | HSE06 | -1.457 | -2.602 | +4.059 | (-1.457 − (-2.602))/4.059 = 0.282 |
| ZnCl2 | Zn1 | r²SCAN | -0.239 | -0.239 | +0.478 | (-0.239 − (-0.239))/0.478 = 0.000 |
| ZnCl2 | Zn1 | HSE06 | -0.203 | -0.203 | +0.406 | (-0.203 − (-0.203))/0.406 = 0.000 |

Taken together, the runs give these gradients.

| Phase | Site | Atoms | Vzz (10²¹ V/m²) | η |
| --- | --- | --- | --- | --- |
| S469 | Ni1 | 1 | +1.44 ± 0.02 | 0.14 ± <0.01 |
| S469 | Ni2 | 1 | -0.48 ± 0.01 | 0.67 ± 0.04 |
| S469 | Ni3 | 1 | +3.71 ± <0.01 | 0.11 ± 0.01 |
| S469 | Ni4 | 1 | +1.92 ± 0.04 | 0.04 ± 0.03 |
| NiCl2 | Ni1 | 1 | +0.23 ± 0.09 | 0.00 ± <0.01 |
| S469 | Zn1 | 1 | +2.07 ± 0.04 | 0.31 ± 0.01 |
| S469 | Zn2 | 1 | +0.80 ± 0.02 | 0.59 ± 0.01 |
| S469 | Zn3 | 1 | +1.07 ± 0.04 | 0.44 ± 0.01 |
| S469 | Zn4 | 1 | +1.44 ± 0.04 | 0.02 ± <0.01 |
| S469 | Zn5 | 1 | +0.73 ± 0.03 | 0.61 ± 0.01 |
| S469 | Zn6 | 1 | +3.98 ± 0.08 | 0.27 ± 0.01 |
| ZnCl2 | Zn1 | 2 | +0.44 ± 0.04 | 0.00 ± <0.01 |

A spin density s at the nucleus makes the Fermi contact field B = (2/3) μ₀ μB s, which splits the lines magnetically while the spins are ordered. With SciPy's physical constants, 1 e/Å³ gives (2/3) × 1.25664×10⁻⁶ T m/A × 9.27401×10⁻²⁴ A m² × 10³⁰ m⁻³ = 7.769 T. Where a site's atoms have moments of at least 0.5 μB in every run, s is multiplied by the sign of the atom's moment, so that a negative field opposes that moment. At other sites only the size of s is used, and the field is written with no sign.

| Phase | Site | Atoms | Cell's starting spins | r²SCAN | HSE06 | Contact field (T) |
| --- | --- | --- | --- | --- | --- | --- |
| S469 | Ni1 | 1 | opposed | 7.769 × (-1.6069) = -12.48 | 7.769 × (-2.8645) = -22.25 | -17.4 ± 4.9 |
| S469 | Ni2 | 1 | opposed | 7.769 × (-1.1484) = -8.92 | 7.769 × (-2.4580) = -19.10 | -14.0 ± 5.1 |
| S469 | Ni3 | 1 | opposed | 7.769 × (-1.7370) = -13.49 | 7.769 × (-2.9310) = -22.77 | -18.1 ± 4.6 |
| S469 | Ni4 | 1 | opposed | 7.769 × (-1.7508) = -13.60 | 7.769 × (-2.9609) = -23.00 | -18.3 ± 4.7 |
| NiCl2 | Ni1 | 1 | parallel | 7.769 × (-1.9079) = -14.82 | 7.769 × (-3.0730) = -23.87 | -19.3 ± 4.5 |
| S469 | Zn1 | 1 | opposed | 7.769 × 0.0688 = 0.53 | 7.769 × 0.0467 = 0.36 | 0.4 ± 0.1 |
| S469 | Zn2 | 1 | opposed | 7.769 × 0.3196 = 2.48 | 7.769 × 0.2615 = 2.03 | 2.3 ± 0.2 |
| S469 | Zn3 | 1 | opposed | 7.769 × 0.0140 = 0.11 | 7.769 × 0.0039 = 0.03 | 0.1 ± <0.1 |
| S469 | Zn4 | 1 | opposed | 7.769 × 0.4228 = 3.28 | 7.769 × 0.3006 = 2.34 | 2.8 ± 0.5 |
| S469 | Zn5 | 1 | opposed | 7.769 × 0.5026 = 3.90 | 7.769 × 0.3884 = 3.02 | 3.5 ± 0.4 |
| S469 | Zn6 | 1 | opposed | 7.769 × 0.0829 = 0.64 | 7.769 × 0.0577 = 0.45 | 0.5 ± 0.1 |

This is only the contact part of the hyperfine field. A measured splitting also holds the orbital and dipolar parts, which aren't included here. For S469 our DFT code started from opposed spins, whereas VASP's hyperfine runs started from parallel ones, so the two programs' fields can differ in what an atom's neighbours add. There is no row for ZnCl2, which ran without spin.

### Pictures

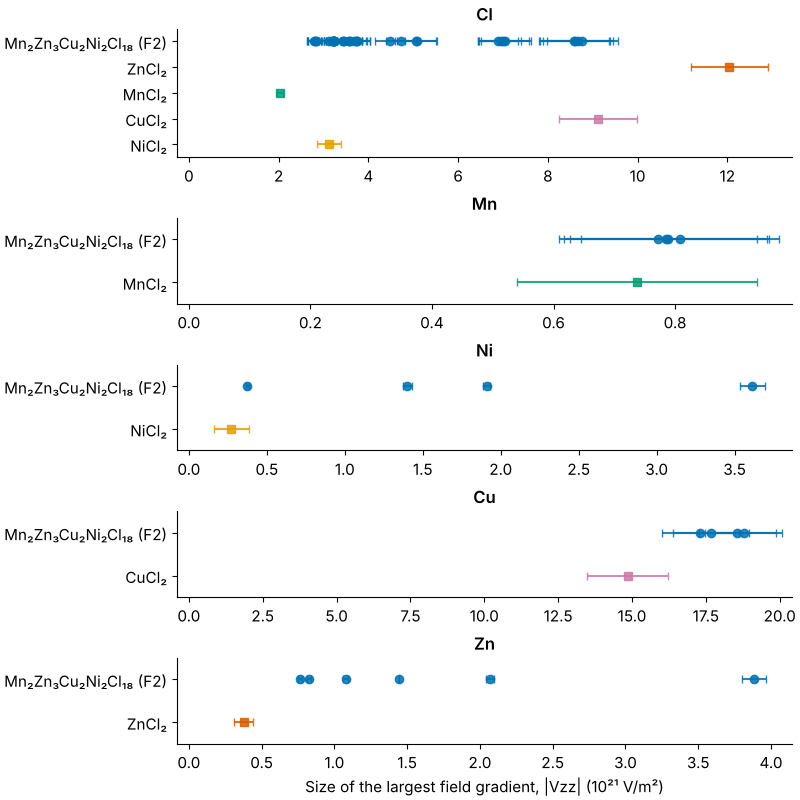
The size of the largest principal field gradient, |Vzz|, at each site of Mn2Zn3Cu2Ni2Cl18 (F2), as circles, and of its competing phases, as squares, in VASP's r²SCAN+U. A bar is the change to LAK. Each element has its own scale.


Each is the whole time from the start to the converged result. Like runs can differ several times over from one machine to another.

```
Our DFT code, r²SCAN, densities at the nuclei, Mn2Zn3Cu2Ni2Cl18 (S469), 54 atoms, 500 eV, 3×2×1 k-points: 2.4 min on 16 virtual CPU cores (Intel(R) Xeon(R) Processor @ 2.30GHz)
Our DFT code, HSE06, densities at the nuclei, Mn2Zn3Cu2Ni2Cl18 (S469), 54 atoms, 500 eV, 2×1×1 k-points: 12.1 min on 16 virtual CPU cores (Intel(R) Xeon(R) Processor @ 2.30GHz)
Our DFT code, r²SCAN, densities at the nuclei, ZnCl2, 6 atoms, 500 eV, 5×5×2 k-points: 0.03 min on 16 virtual CPU cores (Intel(R) Xeon(R) Processor @ 2.70GHz)
Our DFT code, HSE06, densities at the nuclei, ZnCl2, 6 atoms, 500 eV, 5×5×2 k-points: 0.23 min on 16 virtual CPU cores (Intel(R) Xeon(R) Processor @ 2.50GHz)
Our DFT code, r²SCAN, densities at the nuclei, NiCl2, 3 atoms, 500 eV, 6×6×3 k-points: 0.05 min on 16 virtual CPU cores (Intel(R) Xeon(R) Processor @ 2.70GHz)
Our DFT code, HSE06, densities at the nuclei, NiCl2, 3 atoms, 500 eV, 6×6×3 k-points: 0.25 min on 16 virtual CPU cores (Intel(R) Xeon(R) Processor)
```

Further known sources of error: the PAW files or their frozen cores.

## Valence photoemission of Mn2Zn3Cu2Ni2Cl18, polymorph F2

An X-ray ejects a valence electron from close to a nucleus, where its orbital is much as in the free atom. So the spectrum is the density of filled states, with each element's s, p, d and f parts weighted by that atomic shell's cross-section: I(E) = Σ (σ/s) × D(E), with s the share that is explained below. The weights fall at different rates as the photons harden, so two photon energies tell the orbitals apart.

The states are from r²SCAN+U, at a cutoff of 500 eV, on the structure that r²SCAN+rVV10 relaxed, and are repeated in LAK, a meta-GGA of another design, for an error bar. Their energies are Kohn–Sham levels, which put localised bands at too small a binding energy. Spin–orbit splitting, satellites, lifetimes and the angle of emission are left out. Spectra are broadened to 0.6 eV at half height.

A cross-section is for a whole electron, while D(E) counts only the part of each state that lies inside the atoms' spheres. So each cross-section is divided by the share of the free atom's orbital that lies inside the same sphere. That is rough where the share is small, as for a cation's empty outer shells.

Nothing bound by more than 34 eV is shown.

Ordering of polymorph F2: S469, P1, 54 atoms, standing for orderings with 75% of the polymorph's weight at 300 K.

Spins in S469 are collinear and opposed, the lowest order found in this cell; in MnCl2 are parallel (ferromagnetic), as relaxed, which need not be the lowest order; in CuCl2 are parallel (ferromagnetic), as relaxed, which need not be the lowest order; in NiCl2 are parallel (ferromagnetic), as relaxed, which need not be the lowest order. The atoms of S469 stay where they were relaxed with parallel spins, and ± leaves out relaxing them again. U − J is 1.7 eV on Mn (set by half of HSE06's gap), 2.3 eV on Ni (set by HSE06's moment) and 3.3 eV on Cu (set by HSE06's moment), in r²SCAN and LAK alike. The orbitals' filling isn't controlled, so a shell that can be filled in several ways need not be in the lowest, or in the same one in every run.

For reference, ZnCl2, MnCl2, CuCl2 and NiCl2 are relaxed in the same way and put through the same calculation. They made up the lowest mixture of competing phases at 0 K in the learned potential of the structure search. DFT may favour another mixture, so a sample that split could hold other phases, with other spectra.

The cross-sections are calculated for free atoms in their ground configurations, in the Hartree–Fock–Slater model, without relativity. For each electron of a shell l they are σ = (4π²αω/3)[l R(l − 1)² + (l + 1) R(l + 1)²]/(2l + 1), with R the radial dipole integral to the continuum. Each orbital is given the cross-section of the element's outermost shell of that kind. Where the filled s or p shell beneath is in the valence too, states within 6 eV of that deep band's peak are given the deep shell's cross-section instead. A d or f part with no such shell in the valence is mostly the neighbours' tails, and gets no weight.

| Shell | Level in the free atom (eV) | Barns per electron at 1.5 keV | Barns per electron at 6 keV | Radius set for the sphere (Å) | Share inside it |
| --- | --- | --- | --- | --- | --- |
| Cl 3s | -24.7 | 1230 | 44.4 | 1.1 | 0.851 |
| Cl 3p | -12.3 | 378 | 3.89 | 1.1 | 0.719 |
| Mn 4s | -7.2 | 308 | 14.9 | 1.39 | 0.402 |
| Mn 4p | -3.6 | 81 | 1.36 | 1.39 | 0.135 |
| Mn 3d | -12.1 | 278 | 1.03 | 1.39 | 0.973 |
| Ni 4s | -7.9 | 370 | 19.3 | 1.24 | 0.391 |
| Ni 4p | -3.7 | 98.6 | 1.93 | 1.24 | 0.119 |
| Ni 3d | -15.2 | 661 | 2.87 | 1.24 | 0.979 |
| Cu 4s | -6.9 | 288 | 15.4 | 1.32 | 0.382 |
| Cu 4p | -3.4 | 62.2 | 1.28 | 1.32 | 0.0978 |
| Cu 3d | -10.2 | 784 | 3.57 | 1.32 | 0.975 |
| Zn 4s | -8.4 | 408 | 22.3 | 1.22 | 0.432 |
| Zn 4p | -3.8 | 107 | 2.31 | 1.22 | 0.129 |
| Zn 3d | -17.1 | 1080 | 5.15 | 1.22 | 0.985 |

### Mn2Zn3Cu2Ni2Cl18, polymorph F2, ordering S469

In r²SCAN+U, on a 5×3×2 mesh, the highest filled level is at 2.2072 eV. The settings and the last cycles are below, and then, as a sample of VASP's projections, those of the highest filled band of spin up at the first k-point. The atoms are 36 Cl, 4 Mn, 4 Ni, 4 Cu, 6 Zn, in that order.

```
ENCUT = 500
ISMEAR = 0
SIGMA = 0.03
ISPIN = 2
LDAU = True
LDAUL = -1 2 2 2 -1
LDAUU = 0.0 1.7 2.3 3.3 0.0
METAGGA = R2SCAN
LORBIT = 1
RWIGS = 1.1 1.39 1.24 1.32 1.22

       N       E                     dE             d eps       ncg     rms          rms(c)
DAV:  23    -0.486095708222E+03   -0.11378E-03   -0.61554E-04 27624   0.213E-01    0.315E-02
DAV:  24    -0.486095713748E+03   -0.55261E-05   -0.11664E-04 17288   0.147E-01
   1 F= -.48609571E+03 E0= -.48609571E+03  d E =-.217980-112  mag=    15.9997

band   274 # energy    2.20679229 # occ.  1.00000000
ion      s     py     pz     px    dxy    dyz    dz2    dxz  x2-y2  fy3x2   fxyz   fyz2    fz3   fxz2   fzx2    fx3    tot
    1  0.000  0.000  0.000  0.000  0.000  0.000  0.000  0.000  0.000  0.000  0.000  0.000  0.000  0.000  0.000  0.000  0.000
    2  0.000  0.002  0.000  0.003  0.000  0.000  0.000  0.000  0.000  0.000  0.000  0.000  0.000  0.000  0.000  0.000  0.005
    3  0.000  0.000  0.000  0.000  0.000  0.000  0.000  0.000  0.000  0.000  0.000  0.000  0.000  0.000  0.000  0.000  0.001
    4  0.000  0.002  0.000  0.000  0.000  0.000  0.000  0.000  0.000  0.000  0.000  0.000  0.000  0.000  0.000  0.000  0.002
    5  0.000  0.000  0.000  0.000  0.000  0.000  0.000  0.000  0.000  0.000  0.000  0.000  0.000  0.000  0.000  0.000  0.000
    6  0.000  0.005  0.001  0.015  0.000  0.000  0.000  0.000  0.000  0.000  0.000  0.000  0.000  0.000  0.000  0.000  0.021
    7  0.000  0.000  0.000  0.001  0.000  0.000  0.000  0.000  0.000  0.000  0.000  0.000  0.000  0.000  0.000  0.000  0.001
    8  0.000  0.004  0.006  0.031  0.000  0.000  0.000  0.000  0.000  0.000  0.000  0.000  0.000  0.000  0.000  0.000  0.041
    9  0.000  0.004  0.006  0.030  0.000  0.000  0.000  0.000  0.000  0.000  0.000  0.000  0.000  0.000  0.000  0.000  0.040
   10  0.000  0.000  0.000  0.000  0.000  0.000  0.000  0.000  0.000  0.000  0.000  0.000  0.000  0.000  0.000  0.000  0.000
   11  0.000  0.001  0.009  0.048  0.000  0.000  0.000  0.000  0.000  0.000  0.000  0.000  0.000  0.000  0.000  0.000  0.059
   12  0.000  0.001  0.006  0.050  0.000  0.000  0.000  0.000  0.000  0.000  0.000  0.000  0.000  0.000  0.000  0.000  0.059
   13  0.000  0.006  0.001  0.015  0.000  0.000  0.000  0.000  0.000  0.000  0.000  0.000  0.000  0.000  0.000  0.000  0.021
   14  0.000  0.001  0.000  0.002  0.000  0.000  0.000  0.000  0.000  0.000  0.000  0.000  0.000  0.000  0.000  0.000  0.003
   15  0.000  0.002  0.000  0.003  0.000  0.000  0.000  0.000  0.000  0.000  0.000  0.000  0.000  0.000  0.000  0.000  0.005
   16  0.000  0.001  0.009  0.049  0.000  0.000  0.000  0.000  0.000  0.000  0.000  0.000  0.000  0.000  0.000  0.000  0.059
   17  0.000  0.002  0.002  0.014  0.000  0.000  0.000  0.000  0.000  0.000  0.000  0.000  0.000  0.000  0.000  0.000  0.017
   18  0.000  0.000  0.000  0.000  0.000  0.000  0.000  0.000  0.000  0.000  0.000  0.000  0.000  0.000  0.000  0.000  0.000
   19  0.000  0.000  0.000  0.000  0.000  0.000  0.000  0.000  0.000  0.000  0.000  0.000  0.000  0.000  0.000  0.000  0.001
   20  0.000  0.000  0.000  0.000  0.000  0.000  0.000  0.000  0.000  0.000  0.000  0.000  0.000  0.000  0.000  0.000  0.000
   21  0.000  0.001  0.000  0.003  0.000  0.000  0.000  0.000  0.000  0.000  0.000  0.000  0.000  0.000  0.000  0.000  0.003
   22  0.000  0.000  0.000  0.000  0.000  0.000  0.000  0.000  0.000  0.000  0.000  0.000  0.000  0.000  0.000  0.000  0.000
   23  0.000  0.002  0.000  0.000  0.000  0.000  0.000  0.000  0.000  0.000  0.000  0.000  0.000  0.000  0.000  0.000  0.002
   24  0.000  0.000  0.000  0.000  0.000  0.000  0.000  0.000  0.000  0.000  0.000  0.000  0.000  0.000  0.000  0.000  0.000
   25  0.000  0.001  0.006  0.050  0.000  0.000  0.000  0.000  0.000  0.000  0.000  0.000  0.000  0.000  0.000  0.000  0.058
   26  0.000  0.000  0.000  0.000  0.000  0.000  0.000  0.000  0.000  0.000  0.000  0.000  0.000  0.000  0.000  0.000  0.000
   27  0.000  0.000  0.000  0.000  0.000  0.000  0.000  0.000  0.000  0.000  0.000  0.000  0.000  0.000  0.000  0.000  0.000
   28  0.000  0.002  0.002  0.014  0.000  0.000  0.000  0.000  0.000  0.000  0.000  0.000  0.000  0.000  0.000  0.000  0.018
   29  0.000  0.000  0.000  0.000  0.000  0.000  0.000  0.000  0.000  0.000  0.000  0.000  0.000  0.000  0.000  0.000  0.000
   30  0.000  0.000  0.000  0.001  0.000  0.000  0.000  0.000  0.000  0.000  0.000  0.000  0.000  0.000  0.000  0.000  0.001
   31  0.000  0.000  0.000  0.000  0.000  0.000  0.000  0.000  0.000  0.000  0.000  0.000  0.000  0.000  0.000  0.000  0.000
   32  0.000  0.000  0.000  0.000  0.000  0.000  0.000  0.000  0.000  0.000  0.000  0.000  0.000  0.000  0.000  0.000  0.000
   33  0.000  0.000  0.000  0.000  0.000  0.000  0.000  0.000  0.000  0.000  0.000  0.000  0.000  0.000  0.000  0.000  0.000
   34  0.000  0.000  0.000  0.000  0.000  0.000  0.000  0.000  0.000  0.000  0.000  0.000  0.000  0.000  0.000  0.000  0.000
   35  0.000  0.000  0.000  0.000  0.000  0.000  0.000  0.000  0.000  0.000  0.000  0.000  0.000  0.000  0.000  0.000  0.000
   36  0.000  0.000  0.000  0.000  0.000  0.000  0.000  0.000  0.000  0.000  0.000  0.000  0.000  0.000  0.000  0.000  0.000
   37  0.000  0.000  0.000  0.000  0.003  0.000  0.001  0.005  0.014  0.000  0.000  0.000  0.000  0.000  0.000  0.000  0.024
   38  0.000  0.000  0.000  0.000  0.023  0.016  0.002  0.062  0.072  0.000  0.000  0.000  0.000  0.000  0.000  0.000  0.175
   39  0.000  0.000  0.000  0.000  0.024  0.015  0.002  0.062  0.074  0.000  0.000  0.000  0.000  0.000  0.000  0.000  0.177
   40  0.000  0.000  0.000  0.000  0.003  0.000  0.001  0.005  0.013  0.000  0.000  0.000  0.000  0.000  0.000  0.000  0.023
   41  0.000  0.000  0.000  0.000  0.000  0.000  0.000  0.000  0.000  0.000  0.000  0.000  0.000  0.000  0.000  0.000  0.000
   42  0.000  0.000  0.000  0.000  0.000  0.000  0.001  0.000  0.005  0.000  0.000  0.000  0.000  0.000  0.000  0.000  0.007
   43  0.000  0.000  0.000  0.000  0.000  0.000  0.000  0.000  0.000  0.000  0.000  0.000  0.000  0.000  0.000  0.000  0.000
   44  0.000  0.000  0.000  0.000  0.000  0.000  0.000  0.000  0.000  0.000  0.000  0.000  0.000  0.000  0.000  0.000  0.000
   45  0.000  0.000  0.000  0.000  0.000  0.000  0.000  0.000  0.000  0.000  0.000  0.000  0.000  0.000  0.000  0.000  0.000
   46  0.000  0.000  0.000  0.000  0.000  0.000  0.000  0.000  0.000  0.000  0.000  0.000  0.000  0.000  0.000  0.000  0.000
   47  0.000  0.000  0.000  0.000  0.000  0.000  0.000  0.000  0.000  0.000  0.000  0.000  0.000  0.000  0.000  0.000  0.000
   48  0.000  0.000  0.000  0.000  0.000  0.000  0.000  0.000  0.000  0.000  0.000  0.000  0.000  0.000  0.000  0.000  0.000
   49  0.000  0.000  0.000  0.000  0.000  0.000  0.000  0.000  0.000  0.000  0.000  0.000  0.000  0.000  0.000  0.000  0.000
   50  0.000  0.000  0.000  0.000  0.000  0.000  0.000  0.000  0.001  0.000  0.000  0.000  0.000  0.000  0.000  0.000  0.001
   51  0.000  0.000  0.000  0.000  0.000  0.000  0.000  0.000  0.000  0.000  0.000  0.000  0.000  0.000  0.000  0.000  0.000
   52  0.000  0.000  0.000  0.000  0.000  0.000  0.000  0.000  0.000  0.000  0.000  0.000  0.000  0.000  0.000  0.000  0.000
   53  0.000  0.000  0.000  0.000  0.000  0.000  0.000  0.000  0.001  0.000  0.000  0.000  0.000  0.000  0.000  0.000  0.001
   54  0.000  0.000  0.000  0.000  0.000  0.000  0.000  0.000  0.000  0.000  0.000  0.000  0.000  0.000  0.000  0.000  0.000
tot    0.001  0.037  0.049  0.330  0.054  0.033  0.007  0.135  0.180  0.000  0.000  0.000  0.000  0.000  0.000  0.000  0.828
```

In LAK+U, on a 5×3×2 mesh, the highest filled level is at 2.2068 eV. The settings and the last cycles are below, and then, as a sample of VASP's projections, those of the highest filled band of spin up at the first k-point. The atoms are 36 Cl, 4 Mn, 4 Ni, 4 Cu, 6 Zn, in that order.

```
ENCUT = 500
ISMEAR = 0
SIGMA = 0.03
ISPIN = 2
LDAU = True
LDAUL = -1 2 2 2 -1
LDAUU = 0.0 1.7 2.3 3.3 0.0
METAGGA = LAK
LORBIT = 1
RWIGS = 1.1 1.39 1.24 1.32 1.22

       N       E                     dE             d eps       ncg     rms          rms(c)
DAV:  22     0.123913484001E+03   -0.37020E-03   -0.12764E-03 30224   0.360E-01    0.681E-02
DAV:  23     0.123913452444E+03   -0.31557E-04   -0.29087E-04 18720   0.345E-01
   1 F= 0.12391345E+03 E0= 0.12391345E+03  d E =-.246984E-16  mag=    15.9979

band   274 # energy    2.20301774 # occ.  1.00000000
ion      s     py     pz     px    dxy    dyz    dz2    dxz  x2-y2  fy3x2   fxyz   fyz2    fz3   fxz2   fzx2    fx3    tot
    1  0.000  0.000  0.000  0.000  0.000  0.000  0.000  0.000  0.000  0.000  0.000  0.000  0.000  0.000  0.000  0.000  0.000
    2  0.000  0.002  0.000  0.003  0.000  0.000  0.000  0.000  0.000  0.000  0.000  0.000  0.000  0.000  0.000  0.000  0.006
    3  0.000  0.000  0.000  0.000  0.000  0.000  0.000  0.000  0.000  0.000  0.000  0.000  0.000  0.000  0.000  0.000  0.001
    4  0.000  0.002  0.000  0.000  0.000  0.000  0.000  0.000  0.000  0.000  0.000  0.000  0.000  0.000  0.000  0.000  0.002
    5  0.000  0.000  0.000  0.000  0.000  0.000  0.000  0.000  0.000  0.000  0.000  0.000  0.000  0.000  0.000  0.000  0.000
    6  0.000  0.005  0.001  0.015  0.000  0.000  0.000  0.000  0.000  0.000  0.000  0.000  0.000  0.000  0.000  0.000  0.021
    7  0.000  0.000  0.000  0.000  0.000  0.000  0.000  0.000  0.000  0.000  0.000  0.000  0.000  0.000  0.000  0.000  0.001
    8  0.000  0.004  0.006  0.031  0.000  0.000  0.000  0.000  0.000  0.000  0.000  0.000  0.000  0.000  0.000  0.000  0.041
    9  0.000  0.004  0.006  0.030  0.000  0.000  0.000  0.000  0.000  0.000  0.000  0.000  0.000  0.000  0.000  0.000  0.040
   10  0.000  0.000  0.000  0.000  0.000  0.000  0.000  0.000  0.000  0.000  0.000  0.000  0.000  0.000  0.000  0.000  0.000
   11  0.000  0.001  0.009  0.047  0.000  0.000  0.000  0.000  0.000  0.000  0.000  0.000  0.000  0.000  0.000  0.000  0.057
   12  0.000  0.001  0.006  0.050  0.000  0.000  0.000  0.000  0.000  0.000  0.000  0.000  0.000  0.000  0.000  0.000  0.057
   13  0.000  0.005  0.001  0.015  0.000  0.000  0.000  0.000  0.000  0.000  0.000  0.000  0.000  0.000  0.000  0.000  0.021
   14  0.000  0.001  0.000  0.002  0.000  0.000  0.000  0.000  0.000  0.000  0.000  0.000  0.000  0.000  0.000  0.000  0.003
   15  0.000  0.002  0.000  0.003  0.000  0.000  0.000  0.000  0.000  0.000  0.000  0.000  0.000  0.000  0.000  0.000  0.006
   16  0.000  0.001  0.009  0.047  0.000  0.000  0.000  0.000  0.000  0.000  0.000  0.000  0.000  0.000  0.000  0.000  0.057
   17  0.000  0.002  0.001  0.014  0.000  0.000  0.000  0.000  0.000  0.000  0.000  0.000  0.000  0.000  0.000  0.000  0.017
   18  0.000  0.000  0.000  0.000  0.000  0.000  0.000  0.000  0.000  0.000  0.000  0.000  0.000  0.000  0.000  0.000  0.000
   19  0.000  0.000  0.000  0.000  0.000  0.000  0.000  0.000  0.000  0.000  0.000  0.000  0.000  0.000  0.000  0.000  0.001
   20  0.000  0.000  0.000  0.000  0.000  0.000  0.000  0.000  0.000  0.000  0.000  0.000  0.000  0.000  0.000  0.000  0.000
   21  0.000  0.001  0.000  0.002  0.000  0.000  0.000  0.000  0.000  0.000  0.000  0.000  0.000  0.000  0.000  0.000  0.003
   22  0.000  0.000  0.000  0.000  0.000  0.000  0.000  0.000  0.000  0.000  0.000  0.000  0.000  0.000  0.000  0.000  0.000
   23  0.000  0.002  0.000  0.000  0.000  0.000  0.000  0.000  0.000  0.000  0.000  0.000  0.000  0.000  0.000  0.000  0.002
   24  0.000  0.000  0.000  0.000  0.000  0.000  0.000  0.000  0.000  0.000  0.000  0.000  0.000  0.000  0.000  0.000  0.000
   25  0.000  0.001  0.006  0.050  0.000  0.000  0.000  0.000  0.000  0.000  0.000  0.000  0.000  0.000  0.000  0.000  0.057
   26  0.000  0.000  0.000  0.000  0.000  0.000  0.000  0.000  0.000  0.000  0.000  0.000  0.000  0.000  0.000  0.000  0.000
   27  0.000  0.000  0.000  0.000  0.000  0.000  0.000  0.000  0.000  0.000  0.000  0.000  0.000  0.000  0.000  0.000  0.000
   28  0.000  0.002  0.001  0.015  0.000  0.000  0.000  0.000  0.000  0.000  0.000  0.000  0.000  0.000  0.000  0.000  0.018
   29  0.000  0.000  0.000  0.000  0.000  0.000  0.000  0.000  0.000  0.000  0.000  0.000  0.000  0.000  0.000  0.000  0.000
   30  0.000  0.000  0.000  0.001  0.000  0.000  0.000  0.000  0.000  0.000  0.000  0.000  0.000  0.000  0.000  0.000  0.001
   31  0.000  0.000  0.000  0.000  0.000  0.000  0.000  0.000  0.000  0.000  0.000  0.000  0.000  0.000  0.000  0.000  0.000
   32  0.000  0.000  0.000  0.000  0.000  0.000  0.000  0.000  0.000  0.000  0.000  0.000  0.000  0.000  0.000  0.000  0.000
   33  0.000  0.000  0.000  0.000  0.000  0.000  0.000  0.000  0.000  0.000  0.000  0.000  0.000  0.000  0.000  0.000  0.000
   34  0.000  0.000  0.000  0.000  0.000  0.000  0.000  0.000  0.000  0.000  0.000  0.000  0.000  0.000  0.000  0.000  0.000
   35  0.000  0.000  0.000  0.000  0.000  0.000  0.000  0.000  0.000  0.000  0.000  0.000  0.000  0.000  0.000  0.000  0.000
   36  0.000  0.000  0.000  0.000  0.000  0.000  0.000  0.000  0.000  0.000  0.000  0.000  0.000  0.000  0.000  0.000  0.000
   37  0.000  0.000  0.000  0.000  0.004  0.000  0.001  0.006  0.016  0.000  0.000  0.000  0.000  0.000  0.000  0.000  0.027
   38  0.000  0.000  0.000  0.000  0.023  0.016  0.002  0.062  0.072  0.000  0.000  0.000  0.000  0.000  0.000  0.000  0.176
   39  0.000  0.000  0.000  0.000  0.024  0.015  0.002  0.062  0.074  0.000  0.000  0.000  0.000  0.000  0.000  0.000  0.177
   40  0.000  0.000  0.000  0.000  0.004  0.000  0.001  0.005  0.015  0.000  0.000  0.000  0.000  0.000  0.000  0.000  0.026
   41  0.000  0.000  0.000  0.000  0.000  0.000  0.000  0.000  0.000  0.000  0.000  0.000  0.000  0.000  0.000  0.000  0.000
   42  0.000  0.000  0.000  0.000  0.000  0.000  0.001  0.000  0.005  0.000  0.000  0.000  0.000  0.000  0.000  0.000  0.007
   43  0.000  0.000  0.000  0.000  0.000  0.000  0.000  0.000  0.000  0.000  0.000  0.000  0.000  0.000  0.000  0.000  0.000
   44  0.000  0.000  0.000  0.000  0.000  0.000  0.000  0.000  0.000  0.000  0.000  0.000  0.000  0.000  0.000  0.000  0.000
   45  0.000  0.000  0.000  0.000  0.000  0.000  0.000  0.000  0.000  0.000  0.000  0.000  0.000  0.000  0.000  0.000  0.000
   46  0.000  0.000  0.000  0.000  0.000  0.000  0.000  0.000  0.000  0.000  0.000  0.000  0.000  0.000  0.000  0.000  0.000
   47  0.000  0.000  0.000  0.000  0.000  0.000  0.000  0.000  0.000  0.000  0.000  0.000  0.000  0.000  0.000  0.000  0.000
   48  0.000  0.000  0.000  0.000  0.000  0.000  0.000  0.000  0.000  0.000  0.000  0.000  0.000  0.000  0.000  0.000  0.000
   49  0.000  0.000  0.000  0.000  0.000  0.000  0.000  0.000  0.000  0.000  0.000  0.000  0.000  0.000  0.000  0.000  0.000
   50  0.000  0.000  0.000  0.000  0.000  0.000  0.000  0.000  0.001  0.000  0.000  0.000  0.000  0.000  0.000  0.000  0.001
   51  0.000  0.000  0.000  0.000  0.000  0.000  0.000  0.000  0.000  0.000  0.000  0.000  0.000  0.000  0.000  0.000  0.000
   52  0.000  0.000  0.000  0.000  0.000  0.000  0.000  0.000  0.000  0.000  0.000  0.000  0.000  0.000  0.000  0.000  0.000
   53  0.000  0.000  0.000  0.000  0.000  0.000  0.000  0.000  0.001  0.000  0.000  0.000  0.000  0.000  0.000  0.000  0.001
   54  0.000  0.000  0.000  0.000  0.000  0.000  0.000  0.000  0.000  0.000  0.000  0.000  0.000  0.000  0.000  0.000  0.000
tot    0.001  0.035  0.047  0.328  0.057  0.033  0.007  0.136  0.184  0.000  0.000  0.000  0.000  0.000  0.000  0.000  0.829
```

The filled states of r²SCAN+U, per eV and atom, summed from VASP's projections with a Gaussian of standard deviation 0.15 eV, and the two spectra in barns per eV and atom, are below. Rows with next to no filled states are left out.

| Binding energy (eV) | Cl s | Cl p | Mn s | Mn p | Mn d | Ni s | Ni p | Ni d | Cu s | Cu p | Cu d | Zn s | Zn p | Zn d | At 1.5 keV | At 6 keV |
| --- | --- | --- | --- | --- | --- | --- | --- | --- | --- | --- | --- | --- | --- | --- | --- | --- |
| -0.4 | 0.000 | 0.001 | 0.000 | 0.000 | 0.001 | 0.000 | 0.000 | 0.000 | 0.000 | 0.000 | 0.000 | 0.000 | 0.000 | 0.000 | 9.86 | 0.0806 |
| -0.2 | 0.000 | 0.020 | 0.000 | 0.000 | 0.021 | 0.000 | 0.000 | 0.000 | 0.000 | 0.000 | 0.000 | 0.000 | 0.000 | 0.000 | 34.1 | 0.279 |
| 0.0 | 0.001 | 0.094 | 0.000 | 0.000 | 0.098 | 0.000 | 0.000 | 0.001 | 0.000 | 0.000 | 0.001 | 0.000 | 0.000 | 0.000 | 73.6 | 0.604 |
| 0.2 | 0.001 | 0.136 | 0.000 | 0.000 | 0.132 | 0.000 | 0.000 | 0.003 | 0.000 | 0.000 | 0.007 | 0.000 | 0.000 | 0.001 | 115 | 0.949 |
| 0.4 | 0.001 | 0.154 | 0.000 | 0.000 | 0.054 | 0.000 | 0.000 | 0.010 | 0.000 | 0.000 | 0.036 | 0.000 | 0.000 | 0.002 | 164 | 1.37 |
| 0.6 | 0.001 | 0.270 | 0.000 | 0.000 | 0.009 | 0.000 | 0.000 | 0.024 | 0.001 | 0.000 | 0.074 | 0.000 | 0.000 | 0.006 | 237 | 2.02 |
| 0.8 | 0.001 | 0.421 | 0.000 | 0.000 | 0.009 | 0.000 | 0.000 | 0.049 | 0.001 | 0.001 | 0.068 | 0.000 | 0.000 | 0.017 | 329 | 2.85 |
| 1.0 | 0.001 | 0.564 | 0.000 | 0.000 | 0.015 | 0.000 | 0.001 | 0.058 | 0.001 | 0.001 | 0.046 | 0.000 | 0.001 | 0.042 | 415 | 3.66 |
| 1.2 | 0.002 | 0.673 | 0.000 | 0.001 | 0.025 | 0.000 | 0.001 | 0.058 | 0.001 | 0.003 | 0.035 | 0.000 | 0.002 | 0.066 | 472 | 4.2 |
| 1.4 | 0.002 | 0.642 | 0.000 | 0.003 | 0.047 | 0.000 | 0.003 | 0.079 | 0.001 | 0.005 | 0.029 | 0.000 | 0.003 | 0.052 | 492 | 4.37 |
| 1.6 | 0.002 | 0.554 | 0.000 | 0.005 | 0.098 | 0.000 | 0.004 | 0.132 | 0.001 | 0.006 | 0.026 | 0.000 | 0.005 | 0.022 | 503 | 4.43 |
| 1.8 | 0.003 | 0.571 | 0.001 | 0.005 | 0.148 | 0.000 | 0.005 | 0.191 | 0.001 | 0.008 | 0.034 | 0.001 | 0.007 | 0.013 | 535 | 4.66 |
| 2.0 | 0.004 | 0.614 | 0.001 | 0.006 | 0.166 | 0.001 | 0.005 | 0.200 | 0.001 | 0.009 | 0.049 | 0.001 | 0.008 | 0.013 | 570 | 4.99 |
| 2.2 | 0.004 | 0.619 | 0.002 | 0.007 | 0.167 | 0.001 | 0.005 | 0.171 | 0.001 | 0.008 | 0.065 | 0.001 | 0.008 | 0.013 | 596 | 5.26 |
| 2.4 | 0.005 | 0.643 | 0.002 | 0.009 | 0.125 | 0.001 | 0.006 | 0.166 | 0.003 | 0.008 | 0.108 | 0.002 | 0.010 | 0.015 | 614 | 5.43 |
| 2.6 | 0.005 | 0.594 | 0.002 | 0.009 | 0.083 | 0.001 | 0.007 | 0.166 | 0.004 | 0.008 | 0.164 | 0.002 | 0.010 | 0.015 | 619 | 5.4 |
| 2.8 | 0.005 | 0.493 | 0.002 | 0.007 | 0.069 | 0.001 | 0.007 | 0.170 | 0.004 | 0.008 | 0.193 | 0.002 | 0.010 | 0.016 | 607 | 5.18 |
| 3.0 | 0.005 | 0.412 | 0.003 | 0.006 | 0.061 | 0.002 | 0.006 | 0.188 | 0.005 | 0.008 | 0.215 | 0.003 | 0.009 | 0.017 | 587 | 4.89 |
| 3.2 | 0.005 | 0.346 | 0.003 | 0.004 | 0.054 | 0.002 | 0.005 | 0.173 | 0.006 | 0.007 | 0.251 | 0.003 | 0.007 | 0.017 | 561 | 4.59 |
| 3.4 | 0.005 | 0.297 | 0.003 | 0.004 | 0.061 | 0.002 | 0.004 | 0.125 | 0.004 | 0.005 | 0.259 | 0.003 | 0.006 | 0.018 | 538 | 4.4 |
| 3.6 | 0.007 | 0.313 | 0.004 | 0.005 | 0.086 | 0.002 | 0.004 | 0.091 | 0.004 | 0.004 | 0.263 | 0.003 | 0.007 | 0.023 | 535 | 4.53 |
| 3.8 | 0.009 | 0.362 | 0.008 | 0.005 | 0.093 | 0.003 | 0.005 | 0.071 | 0.005 | 0.005 | 0.269 | 0.003 | 0.008 | 0.031 | 548 | 4.95 |
| 4.0 | 0.011 | 0.399 | 0.010 | 0.005 | 0.074 | 0.005 | 0.005 | 0.064 | 0.005 | 0.007 | 0.242 | 0.004 | 0.009 | 0.039 | 550 | 5.42 |
| 4.2 | 0.014 | 0.422 | 0.011 | 0.005 | 0.054 | 0.009 | 0.005 | 0.061 | 0.005 | 0.008 | 0.198 | 0.007 | 0.009 | 0.044 | 515 | 5.64 |
| 4.4 | 0.014 | 0.348 | 0.009 | 0.003 | 0.038 | 0.011 | 0.004 | 0.051 | 0.007 | 0.006 | 0.126 | 0.011 | 0.007 | 0.040 | 440 | 5.44 |
| 4.6 | 0.013 | 0.241 | 0.007 | 0.001 | 0.019 | 0.012 | 0.002 | 0.043 | 0.009 | 0.002 | 0.062 | 0.019 | 0.002 | 0.041 | 367 | 5.07 |
| 4.8 | 0.011 | 0.201 | 0.005 | 0.000 | 0.010 | 0.009 | 0.000 | 0.052 | 0.011 | 0.001 | 0.055 | 0.028 | 0.001 | 0.055 | 346 | 4.81 |
| 5.0 | 0.009 | 0.191 | 0.003 | 0.000 | 0.008 | 0.007 | 0.000 | 0.113 | 0.011 | 0.001 | 0.078 | 0.026 | 0.000 | 0.072 | 380 | 4.54 |
| 5.2 | 0.006 | 0.159 | 0.001 | 0.000 | 0.005 | 0.005 | 0.000 | 0.209 | 0.011 | 0.001 | 0.071 | 0.015 | 0.000 | 0.087 | 480 | 4.31 |
| 5.4 | 0.003 | 0.086 | 0.000 | 0.000 | 0.002 | 0.002 | 0.000 | 0.144 | 0.006 | 0.000 | 0.043 | 0.005 | 0.000 | 0.278 | 752 | 4.92 |
| 5.6 | 0.004 | 0.073 | 0.001 | 0.000 | 0.001 | 0.001 | 0.000 | 0.034 | 0.003 | 0.000 | 0.063 | 0.004 | 0.001 | 1.064 | 1210 | 6.83 |
| 5.8 | 0.008 | 0.134 | 0.001 | 0.000 | 0.001 | 0.002 | 0.001 | 0.016 | 0.002 | 0.000 | 0.093 | 0.007 | 0.001 | 1.620 | 1500 | 8.21 |
| 6.0 | 0.006 | 0.131 | 0.001 | 0.000 | 0.001 | 0.002 | 0.001 | 0.009 | 0.001 | 0.000 | 0.093 | 0.006 | 0.000 | 1.263 | 1260 | 6.89 |
| 6.2 | 0.001 | 0.040 | 0.000 | 0.000 | 0.000 | 0.001 | 0.000 | 0.002 | 0.000 | 0.000 | 0.034 | 0.001 | 0.000 | 0.367 | 680 | 3.71 |
| 6.4 | 0.000 | 0.003 | 0.000 | 0.000 | 0.000 | 0.000 | 0.000 | 0.000 | 0.000 | 0.000 | 0.003 | 0.000 | 0.000 | 0.026 | 224 | 1.22 |
| 14.0 | 0.003 | 0.000 | 0.000 | 0.000 | 0.000 | 0.000 | 0.000 | 0.000 | 0.000 | 0.000 | 0.000 | 0.000 | 0.000 | 0.000 | 49.2 | 1.75 |
| 14.2 | 0.048 | 0.000 | 0.000 | 0.000 | 0.000 | 0.000 | 0.000 | 0.000 | 0.000 | 0.000 | 0.001 | 0.000 | 0.000 | 0.000 | 208 | 7.43 |
| 14.4 | 0.262 | 0.000 | 0.000 | 0.000 | 0.001 | 0.000 | 0.000 | 0.001 | 0.000 | 0.002 | 0.003 | 0.000 | 0.000 | 0.001 | 603 | 21.5 |
| 14.6 | 0.868 | 0.001 | 0.000 | 0.002 | 0.003 | 0.000 | 0.001 | 0.003 | 0.001 | 0.004 | 0.005 | 0.000 | 0.002 | 0.005 | 1170 | 41.9 |
| 14.8 | 1.383 | 0.002 | 0.001 | 0.004 | 0.004 | 0.001 | 0.003 | 0.004 | 0.002 | 0.005 | 0.004 | 0.001 | 0.004 | 0.007 | 1530 | 54.6 |
| 15.0 | 1.017 | 0.002 | 0.002 | 0.003 | 0.002 | 0.001 | 0.003 | 0.002 | 0.002 | 0.004 | 0.002 | 0.002 | 0.004 | 0.003 | 1370 | 49 |
| 15.2 | 0.534 | 0.002 | 0.002 | 0.002 | 0.000 | 0.002 | 0.002 | 0.001 | 0.003 | 0.002 | 0.001 | 0.003 | 0.002 | 0.000 | 938 | 33.7 |
| 15.4 | 0.343 | 0.002 | 0.002 | 0.001 | 0.000 | 0.002 | 0.001 | 0.000 | 0.003 | 0.001 | 0.001 | 0.003 | 0.001 | 0.000 | 585 | 21.1 |
| 15.6 | 0.238 | 0.001 | 0.002 | 0.000 | 0.000 | 0.002 | 0.000 | 0.000 | 0.003 | 0.000 | 0.000 | 0.003 | 0.000 | 0.000 | 364 | 13.2 |
| 15.8 | 0.126 | 0.001 | 0.001 | 0.000 | 0.000 | 0.002 | 0.000 | 0.000 | 0.002 | 0.000 | 0.000 | 0.002 | 0.000 | 0.000 | 206 | 7.47 |
| 16.0 | 0.034 | 0.000 | 0.000 | 0.000 | 0.000 | 0.001 | 0.000 | 0.000 | 0.001 | 0.000 | 0.000 | 0.000 | 0.000 | 0.000 | 90.1 | 3.28 |
| 16.2 | 0.003 | 0.000 | 0.000 | 0.000 | 0.000 | 0.000 | 0.000 | 0.000 | 0.000 | 0.000 | 0.000 | 0.000 | 0.000 | 0.000 | 27.2 | 0.992 |

The peaks at 1.5 keV are below. A peak's place in LAK is the energy that has the same share of the electrons above it.

| Phase | Binding energy (eV) | In LAK (eV) | Height (b/eV per atom) | Made of |
| --- | --- | --- | --- | --- |
| S469 | 2.6 ± <0.1 | 2.6 | 619 | Cl p 48%, Cu d 20%, Ni d 18% |
| S469 | 5.8 ± 0.1 | 5.7 | 1500 | Zn d 89% |
| S469 | 14.8 ± 0.2 | 15.0 | 1530 | Cl s 98% |

### ZnCl2, a competing phase

In r²SCAN, on a 8×8×3 mesh, the highest filled level is at 0.2881 eV. The settings and the last cycles are below, and then, as a sample of VASP's projections, those of the highest filled band at the first k-point. The atoms are 4 Cl, 2 Zn, in that order.

```
ENCUT = 500
ISMEAR = 0
SIGMA = 0.03
METAGGA = R2SCAN
LORBIT = 1
RWIGS = 1.1 1.22

       N       E                     dE             d eps       ncg     rms          rms(c)
DAV:   7    -0.501496303558E+02   -0.11978E-04   -0.51445E-06  1712   0.144E-01    0.996E-03
DAV:   8    -0.501496294350E+02    0.92088E-06   -0.58030E-06  1704   0.524E-02
   1 F= -.50149629E+02 E0= -.50149629E+02  d E =-.393010E-13

band    26 # energy    0.28812427 # occ.  2.00000000
ion      s     py     pz     px    dxy    dyz    dz2    dxz  x2-y2    tot
    1  0.000  0.017  0.000  0.082  0.000  0.000  0.000  0.000  0.000  0.099
    2  0.000  0.017  0.000  0.082  0.000  0.000  0.000  0.000  0.000  0.099
    3  0.000  0.006  0.000  0.215  0.000  0.000  0.000  0.000  0.000  0.222
    4  0.000  0.006  0.000  0.215  0.000  0.000  0.000  0.000  0.000  0.222
    5  0.000  0.000  0.000  0.001  0.000  0.003  0.000  0.039  0.000  0.043
    6  0.000  0.000  0.000  0.001  0.000  0.003  0.000  0.039  0.000  0.043
tot    0.000  0.047  0.000  0.596  0.000  0.006  0.000  0.078  0.000  0.727
```

In LAK, on a 8×8×3 mesh, the highest filled level is at 0.2757 eV. The settings and the last cycles are below, and then, as a sample of VASP's projections, those of the highest filled band at the first k-point. The atoms are 4 Cl, 2 Zn, in that order.

```
ENCUT = 500
ISMEAR = 0
SIGMA = 0.03
METAGGA = LAK
LORBIT = 1
RWIGS = 1.1 1.22

       N       E                     dE             d eps       ncg     rms          rms(c)
DAV:   7     0.230662835306E+02   -0.61011E-04   -0.19372E-05  2656   0.843E-02    0.148E-02
DAV:   8     0.230662861109E+02    0.25803E-05   -0.38906E-06  1472   0.576E-02
   1 F= 0.23066286E+02 E0= 0.23066286E+02  d E =-.101508E-14

band    26 # energy    0.27567835 # occ.  2.00000000
ion      s     py     pz     px    dxy    dyz    dz2    dxz  x2-y2    tot
    1  0.000  0.002  0.000  0.086  0.000  0.000  0.000  0.000  0.000  0.088
    2  0.000  0.002  0.000  0.086  0.000  0.000  0.000  0.000  0.000  0.088
    3  0.000  0.001  0.000  0.231  0.000  0.000  0.000  0.000  0.000  0.231
    4  0.000  0.001  0.000  0.231  0.000  0.000  0.000  0.000  0.000  0.231
    5  0.000  0.000  0.000  0.001  0.000  0.000  0.000  0.043  0.000  0.044
    6  0.000  0.000  0.000  0.001  0.000  0.000  0.000  0.043  0.000  0.044
tot    0.000  0.004  0.000  0.635  0.000  0.001  0.000  0.087  0.000  0.727
```

The filled states of r²SCAN, per eV and atom, summed from VASP's projections with a Gaussian of standard deviation 0.15 eV, and the two spectra in barns per eV and atom, are below. Rows with next to no filled states are left out.

| Binding energy (eV) | Cl s | Cl p | Cl d | Zn s | Zn p | Zn d | At 1.5 keV | At 6 keV |
| --- | --- | --- | --- | --- | --- | --- | --- | --- |
| -0.4 | 0.000 | 0.001 | 0.000 | 0.000 | 0.000 | 0.000 | 16.8 | 0.158 |
| -0.2 | 0.000 | 0.033 | 0.000 | 0.000 | 0.000 | 0.004 | 72.7 | 0.684 |
| 0.0 | 0.000 | 0.237 | 0.000 | 0.000 | 0.001 | 0.025 | 199 | 1.89 |
| 0.2 | 0.001 | 0.630 | 0.000 | 0.000 | 0.003 | 0.067 | 369 | 3.51 |
| 0.4 | 0.002 | 0.846 | 0.000 | 0.001 | 0.008 | 0.095 | 504 | 4.85 |
| 0.6 | 0.003 | 0.850 | 0.001 | 0.002 | 0.015 | 0.102 | 580 | 5.64 |
| 0.8 | 0.003 | 0.911 | 0.001 | 0.002 | 0.023 | 0.120 | 628 | 6.15 |
| 1.0 | 0.003 | 0.951 | 0.002 | 0.002 | 0.034 | 0.138 | 656 | 6.46 |
| 1.2 | 0.003 | 0.867 | 0.002 | 0.003 | 0.044 | 0.145 | 652 | 6.47 |
| 1.4 | 0.003 | 0.805 | 0.002 | 0.005 | 0.051 | 0.159 | 614 | 6.16 |
| 1.6 | 0.003 | 0.693 | 0.002 | 0.004 | 0.050 | 0.137 | 531 | 5.42 |
| 1.8 | 0.003 | 0.470 | 0.002 | 0.003 | 0.040 | 0.087 | 427 | 4.46 |
| 2.0 | 0.004 | 0.420 | 0.002 | 0.003 | 0.039 | 0.076 | 347 | 3.73 |
| 2.2 | 0.004 | 0.319 | 0.001 | 0.002 | 0.031 | 0.056 | 308 | 3.4 |
| 2.4 | 0.005 | 0.383 | 0.001 | 0.003 | 0.038 | 0.063 | 306 | 3.48 |
| 2.6 | 0.006 | 0.435 | 0.001 | 0.006 | 0.044 | 0.071 | 288 | 3.47 |
| 2.8 | 0.006 | 0.235 | 0.001 | 0.011 | 0.020 | 0.035 | 225 | 3.13 |
| 3.0 | 0.008 | 0.112 | 0.001 | 0.024 | 0.004 | 0.027 | 175 | 3.06 |
| 3.2 | 0.012 | 0.135 | 0.001 | 0.042 | 0.001 | 0.042 | 171 | 3.51 |
| 3.4 | 0.012 | 0.144 | 0.001 | 0.048 | 0.001 | 0.048 | 187 | 3.98 |
| 3.6 | 0.010 | 0.129 | 0.001 | 0.045 | 0.002 | 0.051 | 216 | 4.51 |
| 3.8 | 0.011 | 0.174 | 0.002 | 0.066 | 0.004 | 0.086 | 264 | 5.36 |
| 4.0 | 0.012 | 0.229 | 0.003 | 0.089 | 0.006 | 0.126 | 293 | 5.79 |
| 4.2 | 0.008 | 0.177 | 0.002 | 0.066 | 0.005 | 0.086 | 301 | 5 |
| 4.4 | 0.003 | 0.070 | 0.001 | 0.025 | 0.003 | 0.053 | 538 | 4.68 |
| 4.6 | 0.004 | 0.020 | 0.001 | 0.004 | 0.001 | 0.670 | 1410 | 7.96 |
| 4.8 | 0.015 | 0.065 | 0.005 | 0.003 | 0.001 | 3.001 | 2730 | 14.3 |
| 5.0 | 0.020 | 0.153 | 0.007 | 0.011 | 0.003 | 3.780 | 3530 | 18.7 |
| 5.2 | 0.010 | 0.269 | 0.008 | 0.025 | 0.008 | 2.990 | 3410 | 18.5 |
| 5.4 | 0.002 | 0.332 | 0.009 | 0.030 | 0.011 | 2.740 | 2620 | 14.5 |
| 5.6 | 0.000 | 0.121 | 0.004 | 0.010 | 0.004 | 0.977 | 1470 | 8.18 |
| 5.8 | 0.000 | 0.009 | 0.000 | 0.001 | 0.000 | 0.074 | 519 | 2.89 |
| 6.0 | 0.000 | 0.000 | 0.000 | 0.000 | 0.000 | 0.001 | 107 | 0.595 |
| 13.6 | 0.020 | 0.000 | 0.000 | 0.000 | 0.000 | 0.000 | 290 | 10.3 |
| 13.8 | 0.372 | 0.001 | 0.000 | 0.001 | 0.006 | 0.008 | 908 | 32.2 |
| 14.0 | 1.495 | 0.005 | 0.001 | 0.007 | 0.023 | 0.030 | 1660 | 58.9 |
| 14.2 | 1.625 | 0.006 | 0.001 | 0.018 | 0.022 | 0.028 | 1840 | 65.7 |
| 14.4 | 0.838 | 0.004 | 0.000 | 0.021 | 0.008 | 0.009 | 1350 | 48.2 |
| 14.6 | 0.372 | 0.002 | 0.000 | 0.015 | 0.002 | 0.002 | 713 | 25.7 |
| 14.8 | 0.107 | 0.000 | 0.000 | 0.005 | 0.000 | 0.000 | 288 | 10.4 |
| 15.0 | 0.011 | 0.000 | 0.000 | 0.001 | 0.000 | 0.000 | 85.7 | 3.11 |

The peaks at 1.5 keV are below. A peak's place in LAK is the energy that has the same share of the electrons above it.

| Phase | Binding energy (eV) | In LAK (eV) | Height (b/eV per atom) | Made of |
| --- | --- | --- | --- | --- |
| ZnCl2 | 1.1 ± <0.1 | 1.1 | 658 | Cl p 71%, Zn d 23% |
| ZnCl2 | 5.1 ± 0.1 | 5.0 | 3570 | Zn d 96% |
| ZnCl2 | 14.1 ± 0.2 | 14.3 | 1850 | Cl s 97% |

### MnCl2, a competing phase

In r²SCAN+U, on a 9×9×5 mesh, the highest filled level is at 2.2066 eV. The settings and the last cycles are below, and then, as a sample of VASP's projections, those of the highest filled band of spin up at the first k-point. The atoms are 2 Cl, 1 Mn, in that order.

```
ENCUT = 500
ISMEAR = 0
SIGMA = 0.03
ISPIN = 2
LDAU = True
LDAUL = -1 2
LDAUU = 0.0 1.7
METAGGA = R2SCAN
LORBIT = 1
RWIGS = 1.1 1.39

       N       E                     dE             d eps       ncg     rms          rms(c)
DAV:  17    -0.328936850077E+02    0.21560E-04   -0.25299E-06  8744   0.423E-02    0.415E-03
DAV:  18    -0.328936831137E+02    0.18940E-05   -0.62343E-07  7368   0.300E-02
   1 F= -.32893683E+02 E0= -.32893683E+02  d E =-.860357E-83  mag=     5.0000

band    17 # energy    2.13915658 # occ.  1.00000000
ion      s     py     pz     px    dxy    dyz    dz2    dxz  x2-y2  fy3x2   fxyz   fyz2    fz3   fxz2   fzx2    fx3    tot
    1  0.000  0.003  0.000  0.205  0.000  0.000  0.000  0.001  0.000  0.000  0.000  0.000  0.000  0.000  0.000  0.000  0.209
    2  0.000  0.003  0.000  0.205  0.000  0.000  0.000  0.001  0.000  0.000  0.000  0.000  0.000  0.000  0.000  0.000  0.209
    3 -0.000  0.000  0.000  0.000  0.262  0.002  0.000  0.145  0.004  0.000  0.000  0.000  0.000  0.000  0.000  0.000  0.414
tot   -0.000  0.006  0.000  0.410  0.263  0.002  0.000  0.147  0.004  0.000  0.000  0.000  0.000  0.000  0.000  0.000  0.831
```

In LAK+U, on a 9×9×5 mesh, the highest filled level is at 2.1797 eV. The settings and the last cycles are below, and then, as a sample of VASP's projections, those of the highest filled band of spin up at the first k-point. The atoms are 2 Cl, 1 Mn, in that order.

```
ENCUT = 500
ISMEAR = 0
SIGMA = 0.03
ISPIN = 2
LDAU = True
LDAUL = -1 2
LDAUU = 0.0 1.7
METAGGA = LAK
LORBIT = 1
RWIGS = 1.1 1.39

       N       E                     dE             d eps       ncg     rms          rms(c)
DAV:  17    -0.418668610054E+01   -0.30536E-05   -0.34915E-06 12536   0.545E-02    0.735E-03
DAV:  18    -0.418668588894E+01    0.21160E-06   -0.18585E-06  7640   0.173E-02
   1 F= -.41866859E+01 E0= -.41866859E+01  d E =-.286515E-90  mag=     5.0000

band    17 # energy    2.11287942 # occ.  1.00000000
ion      s     py     pz     px    dxy    dyz    dz2    dxz  x2-y2  fy3x2   fxyz   fyz2    fz3   fxz2   fzx2    fx3    tot
    1  0.000  0.005  0.000  0.200  0.000  0.000  0.000  0.001  0.000  0.000  0.000  0.000  0.000  0.000  0.000  0.000  0.206
    2  0.000  0.005  0.000  0.200  0.000  0.000  0.000  0.001  0.000  0.000  0.000  0.000  0.000  0.000  0.000  0.000  0.206
    3  0.000  0.000  0.000  0.000  0.263  0.004  0.000  0.148  0.007  0.000  0.000  0.000  0.000  0.000  0.000  0.000  0.421
tot    0.000  0.010  0.000  0.400  0.263  0.004  0.000  0.149  0.007  0.000  0.000  0.000  0.000  0.000  0.000  0.000  0.833
```

The filled states of r²SCAN+U, per eV and atom, summed from VASP's projections with a Gaussian of standard deviation 0.15 eV, and the two spectra in barns per eV and atom, are below. Rows with next to no filled states are left out.

| Binding energy (eV) | Cl s | Cl p | Cl d | Mn s | Mn p | Mn d | Mn f | At 1.5 keV | At 6 keV |
| --- | --- | --- | --- | --- | --- | --- | --- | --- | --- |
| -0.4 | 0.000 | 0.001 | 0.000 | 0.000 | 0.000 | 0.001 | 0.000 | 15 | 0.122 |
| -0.2 | 0.000 | 0.022 | 0.000 | 0.000 | 0.000 | 0.022 | 0.000 | 64.3 | 0.523 |
| 0.0 | 0.001 | 0.175 | 0.001 | 0.000 | 0.000 | 0.180 | 0.000 | 165 | 1.35 |
| 0.2 | 0.003 | 0.409 | 0.002 | 0.000 | 0.001 | 0.447 | 0.001 | 263 | 2.15 |
| 0.4 | 0.004 | 0.373 | 0.002 | 0.000 | 0.001 | 0.458 | 0.001 | 271 | 2.23 |
| 0.6 | 0.004 | 0.195 | 0.001 | 0.000 | 0.001 | 0.275 | 0.001 | 188 | 1.56 |
| 0.8 | 0.002 | 0.053 | 0.000 | 0.000 | 0.000 | 0.084 | 0.000 | 93 | 0.783 |
| 1.0 | 0.000 | 0.012 | 0.000 | 0.000 | 0.000 | 0.010 | 0.000 | 48.9 | 0.442 |
| 1.2 | 0.000 | 0.057 | 0.000 | 0.000 | 0.001 | 0.012 | 0.001 | 80.4 | 0.77 |
| 1.4 | 0.001 | 0.226 | 0.000 | 0.000 | 0.007 | 0.084 | 0.003 | 191 | 1.79 |
| 1.6 | 0.002 | 0.511 | 0.001 | 0.001 | 0.019 | 0.277 | 0.006 | 354 | 3.25 |
| 1.8 | 0.003 | 0.724 | 0.002 | 0.003 | 0.027 | 0.532 | 0.008 | 511 | 4.61 |
| 2.0 | 0.004 | 0.773 | 0.002 | 0.006 | 0.026 | 0.680 | 0.006 | 624 | 5.58 |
| 2.2 | 0.006 | 0.826 | 0.003 | 0.011 | 0.026 | 0.931 | 0.006 | 688 | 6.17 |
| 2.4 | 0.006 | 0.891 | 0.004 | 0.012 | 0.028 | 0.861 | 0.005 | 672 | 6.16 |
| 2.6 | 0.004 | 0.795 | 0.004 | 0.006 | 0.032 | 0.421 | 0.005 | 572 | 5.41 |
| 2.8 | 0.003 | 0.605 | 0.003 | 0.004 | 0.032 | 0.291 | 0.004 | 447 | 4.36 |
| 3.0 | 0.002 | 0.432 | 0.003 | 0.005 | 0.025 | 0.238 | 0.003 | 354 | 3.54 |
| 3.2 | 0.003 | 0.381 | 0.003 | 0.009 | 0.023 | 0.228 | 0.002 | 311 | 3.21 |
| 3.4 | 0.007 | 0.357 | 0.002 | 0.008 | 0.021 | 0.255 | 0.002 | 321 | 3.44 |
| 3.6 | 0.010 | 0.444 | 0.003 | 0.011 | 0.025 | 0.301 | 0.001 | 379 | 4.25 |
| 3.8 | 0.012 | 0.620 | 0.004 | 0.026 | 0.033 | 0.343 | 0.002 | 458 | 5.36 |
| 4.0 | 0.013 | 0.688 | 0.005 | 0.043 | 0.027 | 0.459 | 0.001 | 497 | 6.05 |
| 4.2 | 0.011 | 0.587 | 0.004 | 0.047 | 0.022 | 0.371 | 0.001 | 461 | 5.89 |
| 4.4 | 0.010 | 0.486 | 0.003 | 0.046 | 0.021 | 0.243 | 0.001 | 373 | 5.08 |
| 4.6 | 0.007 | 0.310 | 0.002 | 0.043 | 0.009 | 0.141 | 0.000 | 265 | 3.94 |
| 4.8 | 0.004 | 0.187 | 0.001 | 0.036 | 0.003 | 0.075 | 0.000 | 169 | 2.73 |
| 5.0 | 0.002 | 0.100 | 0.001 | 0.023 | 0.001 | 0.036 | 0.000 | 94.7 | 1.64 |
| 5.2 | 0.000 | 0.037 | 0.000 | 0.009 | 0.000 | 0.013 | 0.000 | 43.9 | 0.793 |
| 5.4 | 0.000 | 0.006 | 0.000 | 0.001 | 0.000 | 0.002 | 0.000 | 15.2 | 0.28 |
| 14.2 | 0.002 | 0.000 | 0.000 | 0.000 | 0.000 | 0.000 | 0.000 | 101 | 3.63 |
| 14.4 | 0.084 | 0.000 | 0.000 | 0.000 | 0.001 | 0.001 | 0.000 | 428 | 15.3 |
| 14.6 | 0.670 | 0.001 | 0.000 | 0.001 | 0.006 | 0.009 | 0.001 | 1070 | 38.5 |
| 14.8 | 1.537 | 0.003 | 0.000 | 0.003 | 0.016 | 0.020 | 0.003 | 1650 | 59.3 |
| 15.0 | 1.358 | 0.004 | 0.000 | 0.007 | 0.017 | 0.014 | 0.003 | 1640 | 58.9 |
| 15.2 | 0.674 | 0.003 | 0.000 | 0.010 | 0.008 | 0.003 | 0.001 | 1140 | 41.1 |
| 15.4 | 0.358 | 0.002 | 0.000 | 0.011 | 0.003 | 0.001 | 0.000 | 636 | 22.9 |
| 15.6 | 0.166 | 0.001 | 0.000 | 0.006 | 0.001 | 0.000 | 0.000 | 307 | 11.1 |
| 15.8 | 0.039 | 0.000 | 0.000 | 0.002 | 0.000 | 0.000 | 0.000 | 120 | 4.34 |
| 16.0 | 0.003 | 0.000 | 0.000 | 0.000 | 0.000 | 0.000 | 0.000 | 33.3 | 1.21 |

The peaks at 1.5 keV are below. A peak's place in LAK is the energy that has the same share of the electrons above it.

| Phase | Binding energy (eV) | In LAK (eV) | Height (b/eV per atom) | Made of |
| --- | --- | --- | --- | --- |
| MnCl2 | 0.3 ± <0.1 | 0.3 | 281 | Cl p 60%, Mn d 38% |
| MnCl2 | 2.3 ± <0.1 | 2.3 | 692 | Cl p 63%, Mn d 32% |
| MnCl2 | 4.0 ± 0.1 | 3.9 | 497 | Cl p 65%, Mn d 22% |
| MnCl2 | 14.9 ± 0.2 | 15.1 | 1730 | Cl s 99% |

### CuCl2, a competing phase

In r²SCAN+U, on a 9×8×5 mesh, the highest filled level is at 1.6834 eV. The settings and the last cycles are below, and then, as a sample of VASP's projections, those of the highest filled band of spin up at the first k-point. The atoms are 2 Cl, 1 Cu, in that order.

```
ENCUT = 500
ISMEAR = 0
SIGMA = 0.03
ISPIN = 2
LDAU = True
LDAUL = -1 2
LDAUU = 0.0 3.3
METAGGA = R2SCAN
LORBIT = 1
RWIGS = 1.1 1.32

       N       E                     dE             d eps       ncg     rms          rms(c)
DAV:  18    -0.240642911290E+02    0.86004E-05   -0.33472E-06 12896   0.113E-01    0.426E-03
DAV:  19    -0.240642913158E+02   -0.18678E-06   -0.11574E-06 11672   0.189E-02
   1 F= -.24064291E+02 E0= -.24064291E+02  d E =-.187436E-11  mag=     1.0000

band    17 # energy    1.61818936 # occ.  1.00000000
ion      s     py     pz     px    dxy    dyz    dz2    dxz  x2-y2  fy3x2   fxyz   fyz2    fz3   fxz2   fzx2    fx3    tot
    1  0.000  0.300  0.000  0.000  0.000  0.000  0.000  0.000  0.000  0.000  0.000  0.000  0.000  0.000  0.000  0.000  0.300
    2  0.000  0.300  0.000  0.000  0.000  0.000  0.000  0.000  0.000  0.000  0.000  0.000  0.000  0.000  0.000  0.000  0.300
    3  0.000  0.000  0.000  0.000  0.066  0.123  0.000  0.000  0.000  0.000  0.000  0.000  0.000  0.000  0.000  0.000  0.189
tot    0.000  0.599  0.000  0.000  0.066  0.123  0.000  0.000  0.000  0.000  0.000  0.000  0.000  0.000  0.000  0.000  0.789
```

In LAK+U, on a 9×8×5 mesh, the highest filled level is at 1.6756 eV. The settings and the last cycles are below, and then, as a sample of VASP's projections, those of the highest filled band of spin up at the first k-point. The atoms are 2 Cl, 1 Cu, in that order.

```
ENCUT = 500
ISMEAR = 0
SIGMA = 0.03
ISPIN = 2
LDAU = True
LDAUL = -1 2
LDAUU = 0.0 3.3
METAGGA = LAK
LORBIT = 1
RWIGS = 1.1 1.32

       N       E                     dE             d eps       ncg     rms          rms(c)
DAV:  18     0.111214381345E+02    0.35112E-04   -0.25703E-06 13864   0.856E-02    0.795E-03
DAV:  19     0.111214388741E+02    0.73958E-06   -0.21882E-06 13024   0.290E-02
   1 F= 0.11121439E+02 E0= 0.11121439E+02  d E =-.439864E-12  mag=     1.0000

band    17 # energy    1.60978552 # occ.  1.00000000
ion      s     py     pz     px    dxy    dyz    dz2    dxz  x2-y2  fy3x2   fxyz   fyz2    fz3   fxz2   fzx2    fx3    tot
    1  0.000  0.301  0.000  0.000  0.000  0.000  0.000  0.000  0.000  0.000  0.000  0.000  0.000  0.000  0.000  0.000  0.301
    2  0.000  0.301  0.000  0.000  0.000  0.000  0.000  0.000  0.000  0.000  0.000  0.000  0.000  0.000  0.000  0.000  0.301
    3  0.000  0.000  0.000  0.000  0.063  0.121  0.000  0.000  0.000  0.000  0.000  0.000  0.000  0.000  0.000  0.000  0.184
tot    0.000  0.602  0.000  0.000  0.063  0.121  0.000  0.000  0.000  0.000  0.000  0.000  0.000  0.000  0.000  0.000  0.786
```

The filled states of r²SCAN+U, per eV and atom, summed from VASP's projections with a Gaussian of standard deviation 0.15 eV, and the two spectra in barns per eV and atom, are below. Rows with next to no filled states are left out.

| Binding energy (eV) | Cl s | Cl p | Cl d | Cu s | Cu p | Cu d | Cu f | At 1.5 keV | At 6 keV |
| --- | --- | --- | --- | --- | --- | --- | --- | --- | --- |
| -0.4 | 0.000 | 0.001 | 0.000 | 0.000 | 0.000 | 0.000 | 0.000 | 7.3 | 0.0621 |
| -0.2 | 0.000 | 0.015 | 0.000 | 0.000 | 0.000 | 0.005 | 0.000 | 28.6 | 0.244 |
| 0.0 | 0.000 | 0.075 | 0.000 | 0.000 | 0.000 | 0.023 | 0.000 | 79.1 | 0.677 |
| 0.2 | 0.001 | 0.172 | 0.000 | 0.000 | 0.000 | 0.056 | 0.000 | 173 | 1.48 |
| 0.4 | 0.001 | 0.353 | 0.001 | 0.002 | 0.001 | 0.136 | 0.001 | 312 | 2.67 |
| 0.6 | 0.002 | 0.562 | 0.001 | 0.005 | 0.002 | 0.246 | 0.002 | 458 | 3.93 |
| 0.8 | 0.002 | 0.684 | 0.001 | 0.007 | 0.004 | 0.295 | 0.003 | 546 | 4.73 |
| 1.0 | 0.002 | 0.677 | 0.001 | 0.006 | 0.009 | 0.253 | 0.004 | 554 | 4.91 |
| 1.2 | 0.002 | 0.642 | 0.001 | 0.005 | 0.017 | 0.196 | 0.006 | 522 | 4.79 |
| 1.4 | 0.003 | 0.618 | 0.001 | 0.004 | 0.028 | 0.159 | 0.007 | 494 | 4.7 |
| 1.6 | 0.003 | 0.613 | 0.002 | 0.004 | 0.038 | 0.152 | 0.008 | 493 | 4.77 |
| 1.8 | 0.004 | 0.613 | 0.002 | 0.005 | 0.045 | 0.190 | 0.007 | 518 | 4.94 |
| 2.0 | 0.005 | 0.548 | 0.002 | 0.006 | 0.044 | 0.263 | 0.006 | 576 | 5.19 |
| 2.2 | 0.006 | 0.450 | 0.002 | 0.014 | 0.034 | 0.465 | 0.004 | 677 | 5.62 |
| 2.4 | 0.006 | 0.382 | 0.002 | 0.024 | 0.029 | 0.744 | 0.003 | 800 | 6.18 |
| 2.6 | 0.005 | 0.366 | 0.003 | 0.021 | 0.030 | 0.798 | 0.002 | 919 | 6.84 |
| 2.8 | 0.007 | 0.405 | 0.004 | 0.028 | 0.031 | 0.961 | 0.002 | 1050 | 7.72 |
| 3.0 | 0.010 | 0.456 | 0.004 | 0.039 | 0.033 | 1.223 | 0.002 | 1160 | 8.37 |
| 3.2 | 0.009 | 0.403 | 0.004 | 0.024 | 0.031 | 1.113 | 0.002 | 1190 | 8.24 |
| 3.4 | 0.006 | 0.330 | 0.004 | 0.015 | 0.024 | 1.183 | 0.001 | 1210 | 7.97 |
| 3.6 | 0.007 | 0.368 | 0.005 | 0.016 | 0.026 | 1.415 | 0.002 | 1220 | 7.96 |
| 3.8 | 0.008 | 0.406 | 0.005 | 0.019 | 0.031 | 1.079 | 0.002 | 1120 | 7.71 |
| 4.0 | 0.011 | 0.417 | 0.005 | 0.028 | 0.032 | 0.842 | 0.002 | 912 | 6.9 |
| 4.2 | 0.011 | 0.307 | 0.004 | 0.029 | 0.022 | 0.570 | 0.001 | 658 | 5.46 |
| 4.4 | 0.007 | 0.149 | 0.002 | 0.018 | 0.011 | 0.244 | 0.001 | 436 | 4.02 |
| 4.6 | 0.007 | 0.133 | 0.002 | 0.023 | 0.007 | 0.216 | 0.000 | 351 | 3.62 |
| 4.8 | 0.010 | 0.207 | 0.004 | 0.041 | 0.007 | 0.308 | 0.001 | 375 | 4.17 |
| 5.0 | 0.011 | 0.225 | 0.004 | 0.048 | 0.005 | 0.310 | 0.000 | 404 | 4.65 |
| 5.2 | 0.010 | 0.219 | 0.003 | 0.053 | 0.002 | 0.301 | 0.000 | 398 | 4.52 |
| 5.4 | 0.008 | 0.164 | 0.002 | 0.038 | 0.002 | 0.298 | 0.000 | 372 | 3.78 |
| 5.6 | 0.005 | 0.091 | 0.002 | 0.012 | 0.002 | 0.319 | 0.000 | 353 | 2.84 |
| 5.8 | 0.003 | 0.078 | 0.003 | 0.001 | 0.002 | 0.452 | 0.000 | 317 | 2.03 |
| 6.0 | 0.001 | 0.039 | 0.002 | 0.000 | 0.001 | 0.253 | 0.000 | 215 | 1.22 |
| 6.2 | 0.000 | 0.004 | 0.000 | 0.000 | 0.000 | 0.030 | 0.000 | 91 | 0.492 |
| 6.4 | 0.000 | 0.000 | 0.000 | 0.000 | 0.000 | 0.001 | 0.000 | 22.3 | 0.118 |
| 13.8 | 0.004 | 0.000 | 0.000 | 0.000 | 0.000 | 0.000 | 0.000 | 68.9 | 2.44 |
| 14.0 | 0.078 | 0.000 | 0.000 | 0.000 | 0.000 | 0.003 | 0.000 | 254 | 8.99 |
| 14.2 | 0.371 | 0.001 | 0.000 | 0.000 | 0.004 | 0.012 | 0.001 | 616 | 21.8 |
| 14.4 | 0.758 | 0.002 | 0.000 | 0.001 | 0.014 | 0.018 | 0.002 | 1060 | 37.7 |
| 14.6 | 1.104 | 0.004 | 0.000 | 0.004 | 0.024 | 0.023 | 0.004 | 1360 | 48.2 |
| 14.8 | 0.999 | 0.004 | 0.000 | 0.010 | 0.024 | 0.014 | 0.004 | 1310 | 46.8 |
| 15.0 | 0.649 | 0.004 | 0.000 | 0.016 | 0.014 | 0.007 | 0.002 | 1020 | 36.5 |
| 15.2 | 0.436 | 0.003 | 0.000 | 0.019 | 0.006 | 0.005 | 0.001 | 701 | 25.2 |
| 15.4 | 0.287 | 0.002 | 0.000 | 0.016 | 0.002 | 0.003 | 0.000 | 445 | 16.1 |
| 15.6 | 0.139 | 0.001 | 0.000 | 0.009 | 0.001 | 0.002 | 0.000 | 243 | 8.81 |
| 15.8 | 0.036 | 0.000 | 0.000 | 0.002 | 0.000 | 0.000 | 0.000 | 102 | 3.71 |
| 16.0 | 0.003 | 0.000 | 0.000 | 0.000 | 0.000 | 0.000 | 0.000 | 30.1 | 1.09 |

The peaks at 1.5 keV are below. A peak's place in LAK is the energy that has the same share of the electrons above it.

| Phase | Binding energy (eV) | In LAK (eV) | Height (b/eV per atom) | Made of |
| --- | --- | --- | --- | --- |
| CuCl2 | 3.5 ± 0.1 | 3.6 | 1230 | Cu d 81%, Cl p 16% |
| CuCl2 | 14.7 ± 0.2 | 14.9 | 1380 | Cl s 98% |

### NiCl2, a competing phase

In r²SCAN+U, on a 9×9×5 mesh, the highest filled level is at 2.2639 eV. The settings and the last cycles are below, and then, as a sample of VASP's projections, those of the highest filled band of spin up at the first k-point. The atoms are 2 Cl, 1 Ni, in that order.

```
ENCUT = 500
ISMEAR = 0
SIGMA = 0.03
ISPIN = 2
LDAU = True
LDAUL = -1 2
LDAUU = 0.0 2.3
METAGGA = R2SCAN
LORBIT = 1
RWIGS = 1.1 1.24

       N       E                     dE             d eps       ncg     rms          rms(c)
DAV:  17    -0.272449482010E+02    0.48790E-05   -0.36452E-06  4256   0.121E-01    0.538E-03
DAV:  18    -0.272449472736E+02    0.92734E-06   -0.18229E-06  3432   0.104E-01
   1 F= -.27244947E+02 E0= -.27244947E+02  d E =-.175466E-17  mag=     2.0000

band    17 # energy    2.18748089 # occ.  1.00000000
ion      s     py     pz     px    dxy    dyz    dz2    dxz  x2-y2  fy3x2   fxyz   fyz2    fz3   fxz2   fzx2    fx3    tot
    1  0.000  0.071  0.000  0.205  0.000  0.000  0.000  0.000  0.000  0.000  0.000  0.000  0.000  0.000  0.000  0.000  0.277
    2  0.000  0.071  0.000  0.205  0.000  0.000  0.000  0.000  0.000  0.000  0.000  0.000  0.000  0.000  0.000  0.000  0.277
    3 -0.000  0.000  0.000  0.000  0.138  0.013  0.000  0.038  0.048  0.000  0.000  0.000  0.000  0.000  0.000  0.000  0.238
tot   -0.000  0.143  0.000  0.411  0.139  0.013  0.000  0.038  0.048  0.000  0.000  0.000  0.000  0.000  0.000  0.000  0.792
```

In LAK+U, on a 9×9×5 mesh, the highest filled level is at 2.2693 eV. The settings and the last cycles are below, and then, as a sample of VASP's projections, those of the highest filled band of spin up at the first k-point. The atoms are 2 Cl, 1 Ni, in that order.

```
ENCUT = 500
ISMEAR = 0
SIGMA = 0.03
ISPIN = 2
LDAU = True
LDAUL = -1 2
LDAUU = 0.0 2.3
METAGGA = LAK
LORBIT = 1
RWIGS = 1.1 1.24

       N       E                     dE             d eps       ncg     rms          rms(c)
DAV:  16     0.628158720779E+01    0.78177E-04   -0.67739E-05  7920   0.407E-01    0.169E-02
DAV:  17     0.628158628914E+01   -0.91865E-06   -0.30529E-06  4392   0.436E-02
   1 F= 0.62815863E+01 E0= 0.62815863E+01  d E =-.114499E-16  mag=     2.0000

band    17 # energy    2.19283409 # occ.  1.00000000
ion      s     py     pz     px    dxy    dyz    dz2    dxz  x2-y2  fy3x2   fxyz   fyz2    fz3   fxz2   fzx2    fx3    tot
    1  0.000  0.208  0.000  0.068  0.000  0.000  0.000  0.000  0.000  0.000  0.000  0.000  0.000  0.000  0.000  0.000  0.276
    2  0.000  0.208  0.000  0.068  0.000  0.000  0.000  0.000  0.000  0.000  0.000  0.000  0.000  0.000  0.000  0.000  0.276
    3  0.000  0.000  0.000  0.000  0.044  0.044  0.000  0.015  0.134  0.000  0.000  0.000  0.000  0.000  0.000  0.000  0.237
tot    0.000  0.416  0.000  0.136  0.044  0.045  0.000  0.015  0.134  0.000  0.000  0.000  0.000  0.000  0.000  0.000  0.790
```

The filled states of r²SCAN+U, per eV and atom, summed from VASP's projections with a Gaussian of standard deviation 0.15 eV, and the two spectra in barns per eV and atom, are below. Rows with next to no filled states are left out.

| Binding energy (eV) | Cl s | Cl p | Cl d | Ni s | Ni p | Ni d | At 1.5 keV | At 6 keV |
| --- | --- | --- | --- | --- | --- | --- | --- | --- |
| -0.4 | 0.000 | 0.001 | 0.000 | 0.000 | 0.000 | 0.000 | 10.4 | 0.0867 |
| -0.2 | 0.000 | 0.015 | 0.000 | 0.000 | 0.000 | 0.006 | 48.5 | 0.408 |
| 0.0 | 0.000 | 0.120 | 0.000 | 0.000 | 0.000 | 0.046 | 145 | 1.22 |
| 0.2 | 0.001 | 0.395 | 0.001 | 0.000 | 0.000 | 0.153 | 286 | 2.42 |
| 0.4 | 0.002 | 0.583 | 0.001 | 0.000 | 0.002 | 0.232 | 398 | 3.38 |
| 0.6 | 0.002 | 0.513 | 0.001 | 0.001 | 0.006 | 0.219 | 459 | 3.87 |
| 0.8 | 0.003 | 0.531 | 0.001 | 0.001 | 0.014 | 0.296 | 535 | 4.33 |
| 1.0 | 0.003 | 0.558 | 0.002 | 0.001 | 0.018 | 0.487 | 666 | 5.05 |
| 1.2 | 0.004 | 0.566 | 0.002 | 0.003 | 0.020 | 0.786 | 814 | 5.83 |
| 1.4 | 0.004 | 0.571 | 0.003 | 0.005 | 0.019 | 0.990 | 892 | 6.27 |
| 1.6 | 0.005 | 0.522 | 0.003 | 0.007 | 0.018 | 0.839 | 866 | 6.21 |
| 1.8 | 0.005 | 0.560 | 0.003 | 0.006 | 0.022 | 0.655 | 806 | 6.04 |
| 2.0 | 0.005 | 0.591 | 0.003 | 0.004 | 0.026 | 0.585 | 797 | 6.16 |
| 2.2 | 0.005 | 0.667 | 0.004 | 0.008 | 0.029 | 0.693 | 849 | 6.59 |
| 2.4 | 0.006 | 0.607 | 0.005 | 0.016 | 0.025 | 0.863 | 892 | 6.79 |
| 2.6 | 0.006 | 0.463 | 0.005 | 0.017 | 0.021 | 0.965 | 847 | 6.22 |
| 2.8 | 0.003 | 0.339 | 0.004 | 0.008 | 0.019 | 0.723 | 706 | 5.02 |
| 3.0 | 0.002 | 0.242 | 0.004 | 0.005 | 0.014 | 0.539 | 549 | 3.87 |
| 3.2 | 0.002 | 0.223 | 0.004 | 0.007 | 0.012 | 0.424 | 431 | 3.21 |
| 3.4 | 0.003 | 0.212 | 0.003 | 0.008 | 0.014 | 0.276 | 359 | 3 |
| 3.6 | 0.005 | 0.248 | 0.003 | 0.007 | 0.019 | 0.213 | 344 | 3.32 |
| 3.8 | 0.011 | 0.358 | 0.003 | 0.009 | 0.029 | 0.216 | 379 | 4.18 |
| 4.0 | 0.018 | 0.439 | 0.003 | 0.022 | 0.032 | 0.211 | 416 | 5.2 |
| 4.2 | 0.022 | 0.384 | 0.003 | 0.041 | 0.018 | 0.206 | 434 | 5.87 |
| 4.4 | 0.022 | 0.311 | 0.003 | 0.050 | 0.006 | 0.267 | 462 | 6.15 |
| 4.6 | 0.016 | 0.316 | 0.003 | 0.050 | 0.005 | 0.370 | 541 | 6.26 |
| 4.8 | 0.010 | 0.351 | 0.005 | 0.041 | 0.007 | 0.690 | 633 | 6.16 |
| 5.0 | 0.005 | 0.339 | 0.006 | 0.033 | 0.006 | 0.840 | 596 | 5.26 |
| 5.2 | 0.002 | 0.176 | 0.003 | 0.023 | 0.002 | 0.338 | 384 | 3.39 |
| 5.4 | 0.000 | 0.041 | 0.000 | 0.008 | 0.000 | 0.041 | 158 | 1.5 |
| 5.6 | 0.000 | 0.003 | 0.000 | 0.001 | 0.000 | 0.002 | 40.3 | 0.434 |
| 13.8 | 0.003 | 0.000 | 0.000 | 0.000 | 0.000 | 0.000 | 89.3 | 3.19 |
| 14.0 | 0.091 | 0.000 | 0.000 | 0.000 | 0.001 | 0.002 | 343 | 12.3 |
| 14.2 | 0.538 | 0.001 | 0.000 | 0.001 | 0.004 | 0.008 | 820 | 29.3 |
| 14.4 | 1.042 | 0.003 | 0.000 | 0.002 | 0.011 | 0.016 | 1300 | 46.4 |
| 14.6 | 1.224 | 0.004 | 0.000 | 0.004 | 0.015 | 0.018 | 1440 | 51.5 |
| 14.8 | 0.811 | 0.003 | 0.000 | 0.006 | 0.011 | 0.008 | 1170 | 42 |
| 15.0 | 0.429 | 0.003 | 0.000 | 0.008 | 0.006 | 0.002 | 777 | 27.9 |
| 15.2 | 0.296 | 0.002 | 0.000 | 0.009 | 0.003 | 0.001 | 500 | 18 |
| 15.4 | 0.227 | 0.002 | 0.000 | 0.010 | 0.002 | 0.000 | 338 | 12.2 |
| 15.6 | 0.140 | 0.001 | 0.000 | 0.007 | 0.001 | 0.000 | 212 | 7.69 |
| 15.8 | 0.049 | 0.000 | 0.000 | 0.003 | 0.000 | 0.000 | 104 | 3.8 |
| 16.0 | 0.007 | 0.000 | 0.000 | 0.000 | 0.000 | 0.000 | 36.2 | 1.32 |

The peaks at 1.5 keV are below. A peak's place in LAK is the energy that has the same share of the electrons above it.

| Phase | Binding energy (eV) | In LAK (eV) | Height (b/eV per atom) | Made of |
| --- | --- | --- | --- | --- |
| NiCl2 | 1.4 ± <0.1 | 1.4 | 892 | Ni d 64%, Cl p 33% |
| NiCl2 | 2.4 ± 0.1 | 2.5 | 892 | Ni d 62%, Cl p 33% |
| NiCl2 | 4.9 ± <0.1 | 4.9 | 639 | Ni d 66%, Cl p 26% |
| NiCl2 | 14.6 ± 0.2 | 14.8 | 1440 | Cl s 98% |

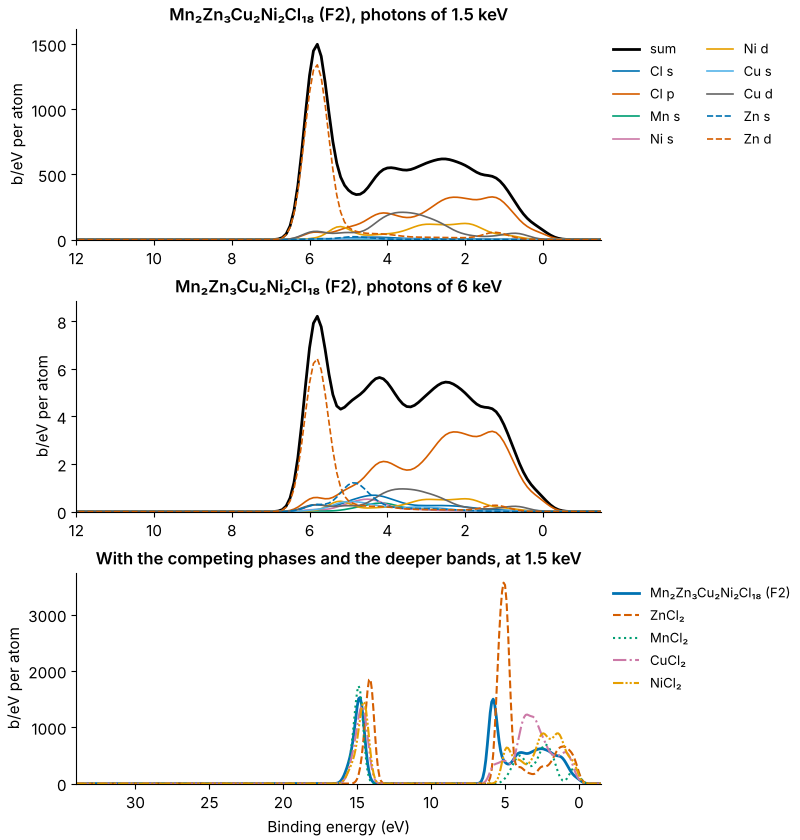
The valence photoemission of Mn2Zn3Cu2Ni2Cl18 (F2) in r²SCAN+U without spin–orbit coupling, by orbital at two photon energies, and beside its competing phases. Each crystal's energies are counted from its own valence top, or Fermi level if it has no gap, and lines are drawn 0.6 eV wide. The first two panels are scaled to the upper band, so a deeper peak may run off them.


Each is the whole time from the start to the converged result. Like runs can differ several times over from one machine to another.

```
```

## Surface energies, cleavage and equilibrium shape of Mn₂Zn₃Cu₂Ni₂Cl₁₈, polymorph F2

### Set-up

The slabs are cut from S469, the ordering of polymorph F2 that stands for the most weight at 300 K, 75%. Some spins start up and the others down, as in the crystal's lowest order. No other order or filling of the orbitals was tried in the slabs. U is 1.7 eV on Mn, 2.3 eV on Ni and 3.3 eV on Cu, as calculated for this crystal. The crystal's cell and atoms were relaxed without U, and are kept. Miller indices refer to the conventional P1 cell with a = 6.228, b = 12.157 and c = 15.694 Å, α = 75.9°, β = 84.2° and γ = 79.0°.

A face's energy γ is what it costs to make a unit of its area, found from a slab with two faces: γ = (E_slab − N e_crystal)/2A, where the slab has N atoms and A is the area of one side. It sets which faces a crystal shows, where it cleaves, and how much small particles or thin films pay for their surface.

The many faces and cuts are ranked first in PET-OMat, an open machine-learned potential trained on PBE and PBE+U, with the D3 dispersion correction added. The faces tried are the lattice's densest planes and those whose planes of atoms lie furthest apart. Each is cut between every two planes of atoms, through a plane whose atoms can be shared between the two sides, and along the path that breaks the weakest bonds, which needn't be flat. Every slab has the crystal's own composition. The lowest cuts are relaxed with their middle held, first in their own symmetry and then after a random shake of 0.1 Å.

### The ranking in PET-OMat

| Face | Spacing of lattice planes (Å) | Widest empty space between planes of atoms (Å) | Faces of its kind, with their opposites |
| --- | --- | --- | --- |
| (001) | 15.20 | 0.41 | 2 |
| (010) | 11.61 | 0.57 | 2 |
| (011) | 10.46 | 1.43 | 2 |
| (0 1 −1) | 8.35 | 0.37 | 2 |
| (012) | 7.15 | 0.34 | 2 |
| (100) | 6.10 | 0.47 | 2 |
| (021) | 5.89 | 0.38 | 2 |
| (110) | 5.83 | 0.30 | 2 |
| (111) | 5.79 | 0.26 | 2 |
| (0 1 −2) | 5.78 | 2.96 | 2 |
| (1 1 −1) | 5.16 | 2.25 | 2 |
| (1 −4 0) | 2.46 | 2.06 | 2 |
| (126) | 2.47 | 2.03 | 2 |

(1 −4 0) and (126) gave no usable slab, being too large or rejected as below.

For the cuts that were relaxed the program returned the following, with energies in J/m². Each relaxation has at most 90 steps, and a shake is kept only if it gains over 0.02 J/m² and 4%. A result is rejected if an atom moves over 3 Å, atoms come too close, the slab swells by 2.4 Å or its surface energy falls below −0.03 J/m², which may also drop a real reconstruction. Broken bonds are counted for one surface cell, whose area is given. A bond's cutoff is put in the widest gap among that pair's distances in the crystal, between 1.15 and 1.4 times the shortest, which gives 3.20 Å for Mn–Cl, 2.97 Å for Cu–Cl, 2.99 Å for Ni–Cl and 3.03 Å for Zn–Cl.

| Face | Atoms | Area (Å²) | Like sides | Broken bonds | Largest move (Å) | As cut | Relaxed | Shaken |
| --- | --- | --- | --- | --- | --- | --- | --- | --- |
| (0 1 −2) | 108 | 195.4 | no | none | 0.02 | 0.121 | 0.120 | 0.120 |
| (0 1 −1) | 108 | 135.2 | no | 4 Zn–Cl | 0.50 | 0.268 | 0.181 | 0.181 |
| (0 1 −1) | 108 | 135.2 | no | 4 Mn–Cl | 0.42 | 0.274 | 0.220 | 0.220 |
| (0 1 −1) | 108 | 135.2 | no | 4 Mn–Cl | 0.44 | 0.276 | 0.221 | 0.222 |
| (001) | 54 | 74.3 | no | 4 Zn–Cl | 0.47 | 0.381 | 0.224 | 0.224 |
| (001) | 54 | 74.3 | no | 4 Zn–Cl | 0.49 | 0.386 | 0.229 | 0.229 |
| (1 1 −1) | 108 | 218.8 | no | 4 Ni–Cl, 6 Zn–Cl, 4 Mn–Cl, 4 Cu–Cl | 0.50 | 0.374 | 0.253 | 0.253 |
| (1 1 −1) | 108 | 218.8 | no | 4 Mn–Cl, 4 Ni–Cl, 4 Cu–Cl, 6 Zn–Cl | 0.48 | 0.373 | 0.253 | 0.253 |
| (001) | 108 | 148.6 | no | 12 Cu–Cl | 0.69 | 0.509 | 0.270 | 0.270 |
| (001) | 54 | 74.3 | no | 6 Cu–Cl | 0.69 | 0.509 | 0.270 | 0.270 |
| (001) | 54 | 74.3 | no | 4 Mn–Cl | 0.33 | 0.389 | 0.288 | 0.288 |
| (110) | 108 | 193.6 | no | 9 Zn–Cl, 4 Cu–Cl, 4 Mn–Cl, 3 Ni–Cl | 0.59 | 0.480 | 0.300 | 0.300 |
| (110) | 108 | 193.6 | no | 9 Zn–Cl, 4 Cu–Cl, 3 Ni–Cl, 4 Mn–Cl | 0.57 | 0.484 | 0.309 | 0.309 |
| (100) | 108 | 185.1 | no | 9 Zn–Cl, 3 Ni–Cl, 4 Mn–Cl, 4 Cu–Cl | 0.68 | 0.494 | 0.310 | 0.310 |
| (010) | 54 | 97.2 | no | 8 Zn–Cl | 0.64 | 0.507 | 0.312 | 0.312 |
| (110) | 108 | 193.6 | no | 6 Zn–Cl, 7 Mn–Cl, 3 Ni–Cl, 4 Cu–Cl | 0.54 | 0.486 | 0.323 | 0.323 |
| (100) | 108 | 185.1 | no | 6 Mn–Cl, 8 Zn–Cl, 2 Ni–Cl, 4 Cu–Cl | 0.79 | 0.503 | 0.326 | 0.326 |
| (010) | 54 | 97.2 | no | 4 Zn–Cl, 4 Mn–Cl | 0.53 | 0.534 | 0.344 | 0.344 |
| (100) | 108 | 185.1 | no | 3 Ni–Cl, 6 Zn–Cl, 4 Cu–Cl, 7 Mn–Cl | 0.75 | 0.514 | 0.348 | 0.348 |
| (111) | 108 | 195.2 | no | 4 Cu–Cl, 6 Zn–Cl, 4 Ni–Cl, 8 Mn–Cl | 0.64 | 0.565 | 0.370 | 0.370 |
| (0 1 −1) | 108 | 135.2 | no | 11 Cu–Cl, 1 Ni–Cl, 3 Zn–Cl | 2.21 | 0.908 | 0.377 | 0.377 |
| (111) | 108 | 195.2 | no | 10 Zn–Cl, 4 Cu–Cl, 4 Ni–Cl, 4 Mn–Cl | 0.67 | 0.543 | 0.380 | 0.380 |
| (010) | 108 | 194.5 | no | 4 Mn–Cl, 6 Ni–Cl, 12 Cu–Cl | 1.18 | 0.748 | 0.392 | 0.392 |
| (010) | 54 | 97.2 | no | 2 Mn–Cl, 3 Ni–Cl, 6 Cu–Cl | 1.18 | 0.748 | 0.392 | 0.392 |
| (111) | 108 | 195.2 | no | 7 Zn–Cl, 6 Ni–Cl, 6 Cu–Cl, 4 Mn–Cl | 1.75 | 0.663 | 0.400 | 0.400 |
| (010) | 54 | 97.2 | no | 5 Cu–Cl, 1 Zn–Cl, 3 Ni–Cl, 2 Mn–Cl | 1.21 | 0.756 | 0.403 | 0.403 |
| (111) | 108 | 195.2 | no | 6 Zn–Cl, 4 Ni–Cl, 4 Cu–Cl, 8 Mn–Cl | 0.64 | 0.555 | 0.411 | 0.411 |
| (011) | 54 | 108.0 | no | 8 Zn–Cl, 4 Mn–Cl | 0.43 | 0.659 | 0.416 | 0.416 |
| (021) | 108 | 191.7 | no | 4 Zn–Cl, 6 Ni–Cl, 6 Mn–Cl, 5 Cu–Cl | 1.43 | 0.735 | 0.421 | 0.421 |
| (012) | 108 | 157.9 | no | 6 Mn–Cl, 7 Zn–Cl, 4 Cu–Cl, 1 Ni–Cl | 1.39 | 0.787 | 0.436 (cut to 15 steps, as more were rejected) | rejected |
| (021) | 108 | 191.7 | no | 2 Zn–Cl, 8 Mn–Cl, 6 Ni–Cl, 5 Cu–Cl | 1.29 | 0.705 | 0.436 | 0.436 |
| (011) | 108 | 216.1 | no | 10 Ni–Cl, 10 Zn–Cl, 4 Mn–Cl | 0.59 | 0.669 | 0.437 | 0.437 |
| (011) | 54 | 108.0 | no | 12 Zn–Cl | 0.47 | 0.671 | 0.478 | 0.478 |
| (100) | 108 | 185.1 | no | 7 Zn–Cl, 5 Mn–Cl, 7 Ni–Cl, 4 Cu–Cl | 1.99 | 0.829 | 0.483 (cut to 40 steps, as more were rejected) | rejected |
| (012) | 108 | 157.9 | no | 6 Zn–Cl, 6 Mn–Cl, 2 Ni–Cl, 4 Cu–Cl | 1.08 | 0.785 | 0.503 | 0.503 |

A face's best cut is its lowest, though a tie within 5% goes to one with like sides, and then to the one with fewest atoms.

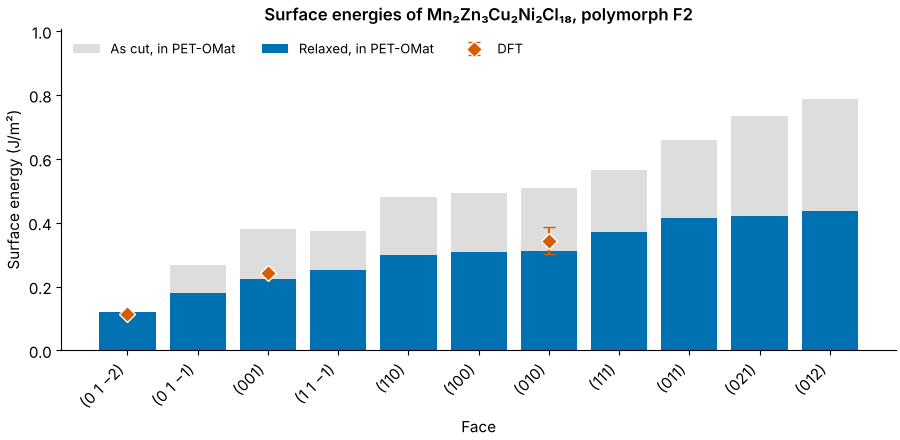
The energy of each face's best cut, before and after relaxing in PET-OMat, and in DFT for the faces that were run there, with their numerical errors where those are larger than the markers.

### The equilibrium shape

By Wulff's construction, the shape of least surface energy for its volume has each face at a distance from the centre in proportion to its γ. A face whose plane lies outside the others' doesn't appear. Where a slab's sides differ, both get their mean energy.

| Face | γ (J/m²) | Share of the area |
| --- | --- | --- |
| (0 1 −2) | 0.120 | 39% |
| (0 1 −1) | 0.181 | 7% |
| (001) | 0.224 | 15% |
| (1 1 −1) | 0.253 | 9% |
| (110) | 0.300 | 8% |
| (100) | 0.310 | 10% |
| (010) | 0.312 | 9% |
| (111) | 0.370 | 1% |
| (011) | 0.416 | 2% |
| (021) | 0.421 | none |
| (012) | 0.436 | none |

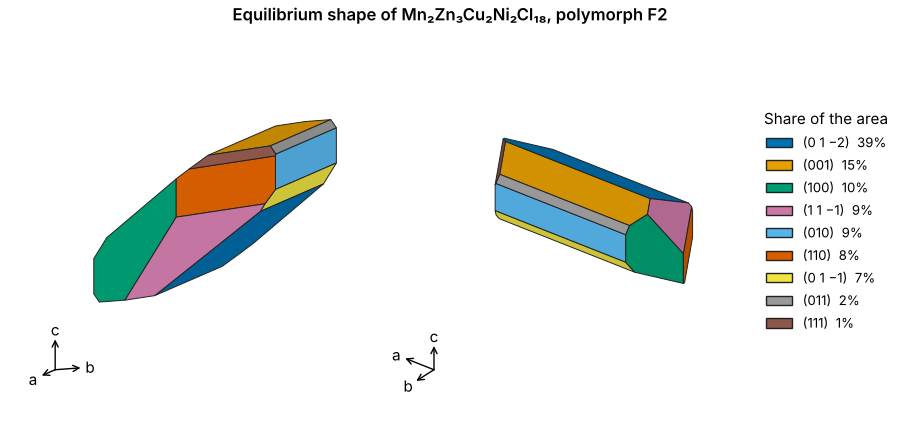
The equilibrium shape by Wulff's construction from PET-OMat's surface energies, seen from two directions. Faces that symmetry makes equal share a colour with their opposites, and the arrows are the cell's edges. It lacks (1 −4 0), (126), which gave no usable slab.

The mean over the area is Σ share × γ = 0.211 J/m², and the faces' spread about it is 40% of that. With the distances in units of γ, the shape has an area of 1.32 and a volume of 0.093, so its shape factor A/V^(2/3) is 6.43, against (36π)^(1/3) = 4.84 for a sphere. The crystal has 20.92 Å³ an atom, so a particle whose volume is that of a cube of side L has a surface energy per atom of 13.19 meV/Å² × 6.43 × 20.92 Å³/L, which is 35 meV for 5 nm, 9 meV for 20 nm and 2 meV for 100 nm.

### Slabs in DFT

The faces (0 1 −2), (001) and (010) are calculated in r²SCAN+rVV10+U, in VASP with a 600 eV cutoff. Each run starts from PET-OMat's slab. After each DFT point, the next geometry is the least of PET-OMat's energy with its slope corrected to DFT's forces, within 0.2 Å.

#### The (0 1 −2) face

The slab has 108 atoms in 2 repeats of the crystal, and as cut is 8.6 Å thick between its outermost atoms, with 14.3 Å of vacuum. Its surface cell is 6.228 by 31.366 Å at 90.0°, with an area of 195.36 Å², and its k-mesh is 3×1×1. The cut breaks no bond of the crystal's first shells. For speed the projectors are applied in real space, here and in the crystal's run. Its two sides differ, so a dipole correction is applied, and the energy is the mean of the two. The 36 atoms nearest the middle are held.

The crystal itself is calculated first, in a cell with the same surface vectors and a 3×1×3 mesh, so that errors of the mesh cancel. VASP printed:

```
  FREE ENERGIE OF THE ION-ELECTRON SYSTEM (eV)
  ---------------------------------------------------
  free  energy   TOTEN  =      -469.97955070 eV

  energy  without entropy=     -469.97955070  energy(sigma->0) =     -469.97955070

 POSITION                                       TOTAL-FORCE (eV/Angst)
 -----------------------------------------------------------------------------------
      7.51334     -7.11037      4.21377         0.080471      0.003498      0.049805
      3.33871      7.17514      1.50533         0.021010      0.037728     -0.030334
      4.47095     22.55225      4.21060        -0.035244     -0.073252      0.049961
      4.45398     -5.39572      4.22224        -0.038025      0.060599      0.054459
      3.43049     24.25818      1.54269        -0.079517     -0.000170     -0.048145
      6.41198      5.39999      1.48822        -0.021187      0.031082     -0.059934
      4.63984     19.02533      4.29879        -0.065856      0.067320      0.033998
      6.55698      1.77764      1.51310        -0.025719     -0.000407     -0.104304
      4.29934      1.77739      4.26511         0.029427     -0.002174      0.093669
      7.63845     20.74028      4.22364        -0.029412      0.043288      0.031904
      3.30014      3.48750      1.51453         0.014271      0.021602     -0.110160
      3.32552      0.06848      1.51683         0.015327     -0.025636     -0.109234
      4.45377     -1.85229      4.28066         0.020326     -0.035886      0.052666
      3.39977     27.74329      1.52070         0.018219     -0.037067     -0.024922
      7.53297     -3.61916      4.26488        -0.024740     -0.042677      0.023937
      7.56274      0.06904      4.26191        -0.011372     -0.030533      0.096535
      6.45970     -1.85270      1.50860        -0.024514     -0.039847     -0.059479
      6.48892     25.98151      1.55521         0.041693      0.060167     -0.054908
      4.38498      8.94335      4.21420        -0.039962     -0.068229      0.061934
      6.45323     22.54914      1.54107         0.038374     -0.070510     -0.046473
      7.45672      7.17561      4.24292        -0.018382      0.041599      0.026513
      7.46164     10.67192      4.19555         0.041704     -0.062999      0.111352
      6.41682      8.94470      1.53344         0.037689     -0.076384     -0.062833
      3.27073     20.73550      1.55282         0.030528      0.047551     -0.029311
      7.53590      3.48746      4.25956        -0.016740      0.022897      0.097772
      3.08279     17.40963      1.51274         0.102644      0.000439     -0.082940
      7.78989     17.39928      4.25371        -0.105188     -0.005093      0.090083
      4.40350      5.41567      4.26265         0.023598      0.030452      0.053846
      6.25560     19.03529      1.48259         0.066147      0.062983     -0.025974
      6.17781     15.72421      1.49899         0.106530      0.001091     -0.080249
      7.72388     14.08184      4.25922        -0.109343      0.028835      0.106160
      6.41342     12.37887      1.60546        -0.021973      0.022843     -0.154729
      4.40263     12.37854      4.15129         0.021302      0.021951      0.165731
      4.66636     15.71574      4.25070        -0.103361      0.000734      0.090887
      3.10633     14.07959      1.48551         0.106976      0.032676     -0.097391
      3.34342     10.67195      1.55865        -0.040716     -0.069623     -0.107651
      2.29245      5.34896      2.88222         0.005752      0.016651      0.003809
      5.41483      3.55939      2.88921         0.013483      0.018121      0.004311
      5.44396     -0.00262      2.89228        -0.004153     -0.025137     -0.004058
      2.34395     -1.79475      2.88830        -0.004523     -0.022306     -0.006137
      5.46237     24.26550      2.87613         0.020120      0.028482     -0.014647
      2.31582      1.77994      2.88878        -0.006244      0.003678     -0.009425
      2.29512     12.36786      2.87696         0.000857      0.008736     -0.003366
      5.40395     10.63543      2.87646        -0.010234     -0.027892      0.026352
      2.32991     19.07649      2.88861        -0.020110     -0.009493      0.013800
      5.43496     17.40365      2.88242         0.007012     -0.006607     -0.010604
      2.31002     15.72085      2.87448         0.008934      0.032610     -0.002775
      5.41595     14.04929      2.87485         0.026150      0.002616      0.003807
      2.34370     22.54056      2.87239        -0.002199     -0.009875     -0.000851
      5.47192     -3.61228      2.89835        -0.024951     -0.010939     -0.011205
      2.34866     26.01956      2.88318        -0.001685     -0.013737     -0.015147
      2.29008      8.90478      2.88189         0.000407      0.019307      0.003130
      5.40415      7.16244      2.86545         0.006943      0.000634      0.018633
      5.45716     20.77458      2.89479        -0.020545     -0.003701      0.002133
 -----------------------------------------------------------------------------------
    total drift:                               -0.015140     -0.004387      0.023309
```

Its 54 atoms have −469.9796 eV, or −8.70333 eV each, and its largest force is 0.169 eV/Å. Those leftover forces are taken off the slab's, and the work that they do is added back to its energy, so that only the face moves the atoms.

The slab's point 1:

```
       N       E                     dE             d eps       ncg     rms          rms(c)
DAV:   1    -0.936765752863E+03   -0.93677E+03   -0.26357E+01  9255   0.367E+01    0.693E+00
DAV:   2    -0.936988337893E+03   -0.22259E+00   -0.34528E+00  9345   0.202E+01    0.552E+00
DAV:   3    -0.937103218173E+03   -0.11488E+00   -0.13175E+00 10020   0.135E+01    0.377E+00
DAV:   4    -0.937139180927E+03   -0.35963E-01   -0.57108E-01  9210   0.959E+00    0.162E+00
DAV:   5    -0.937169179851E+03   -0.29999E-01   -0.34124E-01  9180   0.526E+00    0.854E-01
DAV:   6    -0.937174702537E+03   -0.55227E-02   -0.11655E-01  8670   0.406E+00    0.460E-01
DAV:   7    -0.937175823404E+03   -0.11209E-02   -0.42232E-02 10200   0.168E+00    0.374E-01
DAV:   8    -0.937174766182E+03    0.10572E-02   -0.12133E-02  9585   0.114E+00    0.243E-01
DAV:   9    -0.937175344076E+03   -0.57789E-03   -0.67925E-03  9930   0.552E-01    0.168E-01
DAV:  10    -0.937175282110E+03    0.61965E-04   -0.26271E-03  9495   0.566E-01    0.709E-02
DAV:  11    -0.937175494383E+03   -0.21227E-03   -0.12371E-03  9270   0.264E-01    0.612E-02
DAV:  12    -0.937175492593E+03    0.17897E-05   -0.28958E-04  7305   0.181E-01
   1 F= -.93717549E+03 E0= -.93717549E+03  d E =-.141729E-18  mag=    32.0000

  FREE ENERGIE OF THE ION-ELECTRON SYSTEM (eV)
  ---------------------------------------------------
  free  energy   TOTEN  =      -937.17549259 eV

  energy  without entropy=     -937.17549259  energy(sigma->0) =     -937.17549259

 dipolmoment           0.000000      0.000000      0.009956 electrons x Angstroem

 POSITION                                       TOTAL-FORCE (eV/Angst)
 -----------------------------------------------------------------------------------
      0.02124     19.02573      7.12766         0.058609      0.052387      0.000740
      3.10447     14.08496      7.14054         0.111852      0.010939     -0.089826
      0.18234      5.40388      7.12853        -0.019276      0.053175     -0.001875
      6.17899     15.72315      7.15941         0.101058     -0.011138     -0.084205
      3.33864      7.17808      7.14271         0.025922      0.061355      0.025753
      0.21525     29.51125      7.15232        -0.032742     -0.023292      0.021918
      3.08166     17.40304      7.16748         0.095196      0.000411     -0.083543
      0.32770      1.77801      7.16410        -0.004002      0.025432     -0.056333
      3.30165      3.49287      7.16183         0.016207      0.027072     -0.053644
      3.32770      0.06352      7.16657         0.005246      0.013158     -0.050621
      3.38860     27.74609      7.16670         0.026657     -0.048900      0.053052
      0.19300      8.94500      7.18075         0.034806     -0.047518     -0.019932
      0.22448     22.54604      7.19766         0.032087     -0.093173     -0.007608
      3.42534     24.25905      7.20086        -0.060549     -0.030594     -0.005982
      3.26929     20.72965      7.20263         0.016897      0.021208      0.010134
      0.25632     25.98211      7.20875         0.022176      0.028036     -0.005712
      3.34768     10.67526      7.21328        -0.032808     -0.061794     -0.090504
      0.18734     12.38163      7.25988        -0.015958      0.019078     -0.143213
      4.40263     12.37854      9.80870         0.032619      0.026923      0.156840
      1.23325     10.67192      9.85296         0.046514     -0.062059      0.094147
      4.47095     22.55225      9.86802        -0.036471     -0.110547      0.042815
      1.27045     24.25580      9.87118         0.074645     -0.020425      0.063853
      4.38498      8.94335      9.87161        -0.031508     -0.073688      0.034426
      4.43947     25.97045      9.87965        -0.032588      0.060039      0.063180
      1.41007     20.74028      9.88105        -0.032075      0.002046      0.029261
      1.22834      7.17561      9.90033        -0.019360      0.058648     -0.001372
      4.66636     15.71574      9.90812        -0.108857      0.002308      0.112659
      1.56150     17.39928      9.91113        -0.106154      0.004379      0.099079
      1.49550     14.08184      9.91663        -0.108896      0.023715      0.119291
      1.30752      3.48746      9.91697        -0.003995      0.042316      0.067353
      1.33435      0.06904      9.91933        -0.009484      0.001191      0.100368
      4.40350      5.41567      9.92006         0.021619      0.060626      0.026295
      1.29007     27.74701      9.92230        -0.026938     -0.043110      0.036135
      4.29934      1.77739      9.92252         0.014411      0.029548      0.077638
      4.43926     29.51388      9.93807         0.032949     -0.031060      0.054954
      4.63984     19.02533      9.95620        -0.065114      0.054887      0.033401
      2.35570      8.59809     12.92137         0.057670      0.079526     -0.026204
      5.43480      3.64239     12.92429         0.098807      0.051741     -0.108578
      2.49756     26.32896     12.92701        -0.022614      0.046848     -0.057013
      2.27791      5.28701     12.93777         0.119607      0.008288     -0.108169
      5.65268     28.10411     12.94412         0.028705      0.042088     -0.038397
      2.54528     19.07627     12.94738        -0.020533     -0.078818     -0.048640
      5.41127      6.97243     12.95152         0.109929     -0.002968     -0.108966
      2.64257     22.70661     12.95189        -0.011299     -0.031709     -0.094325
      5.61410     24.41647     12.95332         0.006726      0.001650     -0.111330
      5.63948     20.99745     12.95562         0.005102     -0.046507     -0.081790
      5.72825     17.30609     12.95949         0.016581     -0.055863     -0.007446
      2.50240     29.87367     12.97223         0.034157     -0.063773     -0.072954
      2.55333     12.11194     12.97986         0.020901     -0.078222     -0.008426
      5.75896     13.82098     12.98148        -0.075218     -0.017912     -0.016585
      5.59921     10.29830     12.99161         0.038377      0.057245     -0.015430
      2.58901     15.54431     12.99400         0.032801      0.052269     -0.027458
      5.67190      0.23475     12.99743        -0.043058     -0.050310     -0.124469
      2.51351      1.94168     13.04425        -0.015801      0.047128     -0.161717
      0.49891      1.94640     15.58518         0.031611      0.033209      0.150892
      3.56028      0.23757     15.63620         0.042893     -0.038417      0.075865
      0.56849     12.11123     15.66437        -0.038446     -0.071457      0.014960
      3.59730     13.81662     15.65815         0.063655     -0.012815      0.025141
      0.47225     29.87089     15.65815        -0.022497     -0.031858      0.009420
      0.53527     15.53419     15.66955        -0.035049      0.027225      0.009560
      3.73620     10.29786     15.66606        -0.025807      0.054275      0.013933
      3.55390     28.11112     15.69346        -0.019136      0.046577     -0.041552
      0.76678      5.28604     15.68854        -0.094899     -0.013501      0.083144
      3.88650      6.96640     15.68988        -0.093240     -0.002527      0.092464
      3.82526      3.65237     15.70712        -0.097888      0.028728      0.072498
      3.62163     24.42469     15.70520        -0.005824     -0.007112      0.042104
      3.64559     20.99193     15.70908        -0.003462     -0.035280      0.043010
      0.49579     26.34638     15.71601         0.032370      0.024153     -0.019016
      3.61800     17.30795     15.72409        -0.026249     -0.072836     -0.035184
      0.38953     22.70926     15.71071         0.006041     -0.028493      0.047832
      0.53855     19.07488     15.73678         0.025290     -0.065710     -0.003294
      0.73656      8.58265     15.74414        -0.054916      0.086275      0.010039
      2.29065      5.36034      8.53964        -0.007524     -0.023064     -0.045276
      2.32723     29.57770      8.55504        -0.004204     -0.047954     -0.102302
      5.41729      3.57054      8.54903         0.006490     -0.014898     -0.049183
      5.44423      0.00720      8.55474         0.009714     -0.086584     -0.085509
      4.60987     26.27724     14.31329        -0.006189      0.033349      0.112950
      4.65968     19.12160     14.32648        -0.001693      0.037198      0.060427
      1.50082     24.48174     14.31911         0.001716      0.065720      0.094448
      1.52799     20.91393     14.32719         0.016791      0.021538      0.069926
      5.46331     24.25879      8.53587         0.019113      0.085174     -0.048752
      5.40728     10.63738      8.53287         0.014224     -0.046241     -0.010729
      2.29799     12.37107      8.53513        -0.000444      0.015139     -0.022904
      2.31641      1.78571      8.54327        -0.016499     -0.020874     -0.061188
      1.55977     13.82287     14.31850         0.014695      0.023640     -0.008678
      1.50237      0.20462     14.31407        -0.003688     -0.019946      0.029657
      4.62190      1.93959     14.31527        -0.008492     -0.071834      0.014475
      4.62950     22.70328     14.32899        -0.006530      0.032074      0.065457
      2.30807     15.71997      8.53412         0.032852      0.032378     -0.024151
      5.41373     14.05025      8.53269         0.023654      0.021824     -0.009017
      5.43402     17.40022      8.54072         0.036018     -0.068804     -0.011660
      2.32987     19.06955      8.54446        -0.001738      0.068426     -0.022806
      4.64000      5.28697     14.31301         0.004810      0.028040      0.042113
      1.51710      3.61914     14.31177        -0.020984     -0.018860      0.042341
      1.53766      6.96871     14.31925         0.015012     -0.008997      0.042506
      4.66165      8.63930     14.32557         0.013630     -0.046352      0.044127
      5.40311      7.17065      8.52105        -0.017811     -0.021161     -0.024660
      2.34692     22.52555      8.53774        -0.016301      0.064359     -0.056084
      2.29267      8.91095      8.53774        -0.024092     -0.025469     -0.040452
      2.35140     26.01216      8.55522        -0.023291      0.012539     -0.096304
      5.45938     20.76029      8.55154        -0.032265      0.075939     -0.053249
      5.45696     27.75626      8.56632        -0.027343      0.009295     -0.112049
      1.49061     28.09425     14.29485        -0.002151     -0.014765      0.107588
      4.67093     12.09767     14.31312        -0.014752      0.009477      0.025721
      4.60206     29.84603     14.30948        -0.010120     -0.057520      0.082447
      4.67390     15.57373     14.32143        -0.024336      0.009338      0.029110
      1.55772     10.33353     14.34119        -0.007419      0.005887     -0.009835
      1.55859     17.30791     14.33747        -0.018834      0.039276      0.028655
 -----------------------------------------------------------------------------------
    total drift:                               -0.066823      0.071609     -0.121944
```

The slab's point 2, which is its lowest:

```
       N       E                     dE             d eps       ncg     rms          rms(c)
DAV:   1    -0.937168817188E+03   -0.93717E+03   -0.32895E-05  4125   0.191E-01    0.497E-02
DAV:   2    -0.937168838180E+03   -0.20991E-04   -0.98161E-05  4665   0.104E-01    0.374E-02
DAV:   3    -0.937168879648E+03   -0.41469E-04   -0.36074E-05  3975   0.125E-01    0.198E-02
DAV:   4    -0.937168960754E+03   -0.81105E-04   -0.16431E-04  4875   0.995E-02    0.901E-03
DAV:   5    -0.937169019939E+03   -0.59185E-04   -0.17707E-04  5070   0.820E-02    0.103E-02
DAV:   6    -0.937169023431E+03   -0.34916E-05   -0.61037E-05  4080   0.698E-02
   1 F= -.93716902E+03 E0= -.93716902E+03  d E =-.194536E-99  mag=    32.0000

  FREE ENERGIE OF THE ION-ELECTRON SYSTEM (eV)
  ---------------------------------------------------
  free  energy   TOTEN  =      -937.16902343 eV

  energy  without entropy=     -937.16902343  energy(sigma->0) =     -937.16902343

 dipolmoment           0.000000      0.000000     -0.007879 electrons x Angstroem

 POSITION                                       TOTAL-FORCE (eV/Angst)
 -----------------------------------------------------------------------------------
      0.01647     19.02235      7.13725         0.077266      0.067787     -0.034170
      3.10834     14.08044      7.14121         0.111773      0.028991     -0.103404
      0.17965      5.41045      7.13955        -0.023729      0.025645     -0.063085
      6.17881     15.71786      7.15649         0.110208     -0.001361     -0.080355
      3.33621      7.18061      7.14937         0.021665      0.033066     -0.031711
      0.21540     29.51207      7.15788        -0.021951     -0.043489     -0.064227
      3.07772     17.40707      7.16911         0.108889     -0.003565     -0.089845
      0.33316      1.78310      7.16960        -0.025465     -0.009051     -0.107677
      3.30131      3.49441      7.16897         0.013710      0.015386     -0.114430
      3.32688      0.07246      7.17352         0.018575     -0.031299     -0.117172
      3.39134     27.74293      7.17180         0.019175     -0.035630     -0.028184
      0.18973      8.94982      7.18543         0.045415     -0.086636     -0.067891
      0.21954     22.54675      7.19814         0.040522     -0.064542     -0.044320
      3.42753     24.25734      7.20444        -0.082097      0.004322     -0.054561
      3.26363     20.73422      7.20421         0.038530      0.050354     -0.031603
      0.25083     25.97643      7.21050         0.047363      0.070014     -0.060750
      3.34894     10.67465      7.21789        -0.040668     -0.074467     -0.115296
      0.19040     12.38047      7.26144        -0.025169      0.020640     -0.160375
      4.40263     12.37854      9.80870         0.044331      0.027233      0.151858
      1.23325     10.67192      9.85296         0.054069     -0.072645      0.094496
      4.47095     22.55225      9.86802        -0.047795     -0.091288      0.048001
      1.27045     24.25580      9.87118         0.071861      0.009132      0.070053
      4.38498      8.94335      9.87161        -0.037039     -0.076229      0.031543
      4.43947     25.97045      9.87965        -0.047017      0.088491      0.055095
      1.41007     20.74028      9.88105        -0.032315      0.042112      0.013347
      1.22834      7.17561      9.90033        -0.022157      0.046164      0.000165
      4.66636     15.71574      9.90812        -0.108504     -0.022506      0.128275
      1.56150     17.39928      9.91113        -0.091158      0.012161      0.083201
      1.49550     14.08184      9.91663        -0.095447      0.031318      0.103274
      1.30752      3.48746      9.91697        -0.018172      0.030456      0.084523
      1.33435      0.06904      9.91933        -0.010975     -0.029069      0.086230
      4.40350      5.41567      9.92006         0.009556      0.035985      0.027552
      1.29007     27.74701      9.92230        -0.025693     -0.034492      0.001473
      4.29934      1.77739      9.92252         0.033011     -0.001336      0.071558
      4.43926     29.51388      9.93807         0.030386     -0.033826      0.032759
      4.63984     19.02533      9.95620        -0.055905      0.061836      0.017019
      2.35570      8.59809     12.92137         0.076972      0.038317     -0.017824
      5.43480      3.64239     12.92429         0.107806      0.035710     -0.098787
      2.49756     26.32896     12.92701        -0.018709      0.047012     -0.014513
      2.27791      5.28701     12.93777         0.112087      0.002282     -0.062636
      5.65268     28.10411     12.94412         0.013149      0.018377      0.002198
      2.54528     19.07627     12.94738        -0.009337     -0.034041     -0.028108
      5.41127      6.97243     12.95152         0.115359     -0.026453     -0.067996
      2.64257     22.70661     12.95189        -0.023575      0.003503     -0.060114
      5.61410     24.41647     12.95332         0.007900      0.031233     -0.069901
      5.63948     20.99745     12.95562         0.027444     -0.025031     -0.059476
      5.72825     17.30609     12.95949         0.004097     -0.029728      0.003286
      2.50240     29.87367     12.97223         0.046539     -0.088441     -0.064748
      2.55333     12.11194     12.97986         0.039210     -0.073495     -0.049773
      5.75896     13.82098     12.98148        -0.101619     -0.018343     -0.031062
      5.59921     10.29830     12.99161         0.041732      0.043721     -0.010455
      2.58901     15.54431     12.99400         0.034921      0.057430     -0.040675
      5.67190      0.23475     12.99743        -0.046590     -0.091226     -0.131250
      2.51351      1.94168     13.04425        -0.016335      0.056131     -0.188318
      0.50123      1.94632     15.58360         0.021021      0.020335      0.167314
      3.56148      0.23594     15.62960         0.039879     -0.068639      0.119851
      0.56813     12.10892     15.65585        -0.032165     -0.075639      0.054731
      3.58876     13.81219     15.65513         0.089400      0.004097      0.053833
      0.47654     29.88024     15.65183        -0.041102     -0.078601      0.067893
      0.53390     15.52654     15.65814        -0.037203      0.069202      0.065316
      3.74219     10.29707     15.66280        -0.025546      0.041764      0.038415
      3.54898     28.10816     15.69295        -0.014951      0.046177      0.030244
      0.77455      5.28546     15.69344        -0.106828     -0.005875      0.099623
      3.89865      6.96481     15.70037        -0.103641     -0.008945      0.096387
      3.82970      3.64653     15.69886        -0.109811      0.026335      0.117385
      3.62056     24.41616     15.70291        -0.015193      0.025679      0.107593
      3.64874     20.99223     15.70776        -0.009495     -0.018919      0.104967
      0.49478     26.34870     15.71207         0.023442      0.034067      0.060292
      3.61655     17.30409     15.71441        -0.020679     -0.034839      0.028685
      0.38369     22.70554     15.70876         0.031422      0.005885      0.099367
      0.54168     19.07026     15.72964         0.024712     -0.026562      0.055085
      0.74749      8.59081     15.74238        -0.069955      0.060665      0.043917
      2.28541      5.35309      8.53841         0.015831      0.060850      0.018566
      2.33112     29.57583      8.54340        -0.016082     -0.015693      0.024460
      5.41351      3.56364      8.54511         0.019969      0.042371      0.023834
      5.43379     31.36480      8.54495        -0.010597      0.011984      0.034672
      4.60263     26.27581     14.33018         0.020172      0.019881     -0.038695
      4.66186     19.13267     14.33218        -0.004835     -0.057707     -0.028521
      1.49591     24.49022     14.33141         0.014859     -0.001372     -0.030129
      1.53471     20.92477     14.33695        -0.015279     -0.075492     -0.041752
      5.45912     24.26507      8.53942         0.026033     -0.001120     -0.012660
      5.40938     10.63598      8.53175        -0.014083     -0.014912      0.039363
      2.29766     12.36999      8.53455         0.003526      0.018029      0.003233
      2.31523      1.78415      8.54529        -0.003578      0.021413      0.000373
      1.55610     13.82175     14.31253         0.016631      0.024788     -0.032842
      1.50395      0.20874     14.30626        -0.010428      0.004949      0.011347
      4.62199      1.92678     14.31230        -0.003286      0.075019     -0.010729
      4.62966     22.70591     14.33105        -0.004132     -0.027067     -0.030995
      2.31665     15.71987      8.53327         0.003931      0.033652      0.007697
      5.41127     14.05067      8.52922         0.013828     -0.008965      0.002850
      5.45224     17.39097      8.55245        -0.062179      0.001347     -0.046297
      2.33251     19.08073      8.54434        -0.038045     -0.077804      0.016193
      4.64893      5.28636     14.32203         0.051444      0.046289     -0.009892
      1.50362      3.61791     14.30932         0.027751      0.008269     -0.001059
      1.56105      6.96913     14.33673        -0.039277      0.018979     -0.055901
      4.69154      8.63384     14.34399        -0.073241      0.040595     -0.029350
      5.39235      7.16909      8.52243         0.009419      0.004896      0.025304
      2.33464     22.53836      8.53004         0.012967     -0.044069      0.020920
      2.28228      8.90189      8.53075         0.008874      0.047725      0.026953
      2.34229     26.01598      8.54274        -0.008866     -0.028156     -0.001043
      5.44583     20.77187      8.53990        -0.000529     -0.043451      0.021458
      5.45619     27.75735      8.55571        -0.032305     -0.003830     -0.012646
      1.48546     28.09693     14.30206         0.009631      0.008486      0.020515
      4.67223     12.10146     14.32018        -0.001042     -0.016320     -0.010910
      4.60215     29.83054     14.32308        -0.013633      0.045405     -0.016589
      4.66783     15.57780     14.32767         0.009271     -0.028443     -0.025033
      1.56465     10.33795     14.32463        -0.032431      0.000758      0.003781
      1.55671     17.31702     14.33419        -0.019693     -0.044084     -0.018581
 -----------------------------------------------------------------------------------
    total drift:                               -0.291459      0.122991     -0.031094

 magnetization (x)

# of ion       s       p       d       f       tot
--------------------------------------------------
    1       -0.003  -0.046   0.000   0.000  -0.049
    2       -0.006  -0.078   0.000   0.000  -0.085
    3        0.006   0.031   0.000   0.000   0.036
    4       -0.007  -0.098   0.000   0.000  -0.104
    5        0.003   0.015   0.000   0.000   0.018
    6        0.006   0.031   0.000   0.000   0.037
    7       -0.007  -0.098   0.000   0.000  -0.104
    8        0.009   0.059   0.000   0.000   0.068
    9        0.009   0.059   0.000   0.000   0.068
   10        0.009   0.059   0.000   0.000   0.067
   11        0.003   0.015   0.000   0.000   0.018
   12       -0.003  -0.028   0.000   0.000  -0.031
   13        0.003   0.028   0.000   0.000   0.031
   14        0.003   0.027   0.000   0.000   0.030
   15       -0.003  -0.042   0.000   0.000  -0.045
   16        0.003   0.029   0.000   0.000   0.032
   17       -0.006  -0.055   0.000   0.000  -0.061
   18       -0.009  -0.098   0.000   0.000  -0.107
   19       -0.009  -0.097   0.000   0.000  -0.106
   20       -0.006  -0.056   0.000   0.000  -0.061
   21        0.003   0.029   0.000   0.000   0.032
   22        0.003   0.027   0.000   0.000   0.030
   23       -0.003  -0.028   0.000   0.000  -0.031
   24        0.003   0.029   0.000   0.000   0.032
   25       -0.003  -0.041   0.000   0.000  -0.044
   26        0.003   0.015   0.000   0.000   0.018
   27       -0.006  -0.096   0.000   0.000  -0.103
   28       -0.006  -0.096   0.000   0.000  -0.103
   29       -0.006  -0.078   0.000   0.000  -0.084
   30        0.008   0.059   0.000   0.000   0.067
   31        0.008   0.059   0.000   0.000   0.067
   32        0.005   0.030   0.000   0.000   0.035
   33        0.003   0.015   0.000   0.000   0.018
   34        0.008   0.059   0.000   0.000   0.067
   35        0.006   0.031   0.000   0.000   0.037
   36       -0.003  -0.045   0.000   0.000  -0.048
   37       -0.003  -0.046   0.000   0.000  -0.049
   38       -0.006  -0.077   0.000   0.000  -0.083
   39        0.006   0.031   0.000   0.000   0.037
   40       -0.006  -0.097   0.000   0.000  -0.104
   41        0.003   0.015   0.000   0.000   0.018
   42        0.005   0.031   0.000   0.000   0.036
   43       -0.006  -0.097   0.000   0.000  -0.103
   44        0.008   0.059   0.000   0.000   0.068
   45        0.008   0.059   0.000   0.000   0.068
   46        0.008   0.059   0.000   0.000   0.067
   47        0.003   0.015   0.000   0.000   0.017
   48       -0.003  -0.027   0.000   0.000  -0.030
   49        0.003   0.027   0.000   0.000   0.030
   50        0.003   0.026   0.000   0.000   0.029
   51       -0.003  -0.043   0.000   0.000  -0.046
   52        0.003   0.028   0.000   0.000   0.031
   53       -0.006  -0.054   0.000   0.000  -0.060
   54       -0.009  -0.097   0.000   0.000  -0.106
   55       -0.009  -0.098   0.000   0.000  -0.107
   56       -0.006  -0.055   0.000   0.000  -0.061
   57        0.003   0.028   0.000   0.000   0.031
   58        0.003   0.027   0.000   0.000   0.029
   59       -0.003  -0.028   0.000   0.000  -0.031
   60        0.003   0.029   0.000   0.000   0.032
   61       -0.003  -0.042   0.000   0.000  -0.045
   62        0.003   0.015   0.000   0.000   0.018
   63       -0.007  -0.097   0.000   0.000  -0.104
   64       -0.007  -0.097   0.000   0.000  -0.103
   65       -0.006  -0.078   0.000   0.000  -0.085
   66        0.009   0.059   0.000   0.000   0.067
   67        0.009   0.059   0.000   0.000   0.068
   68        0.006   0.031   0.000   0.000   0.036
   69        0.003   0.015   0.000   0.000   0.018
   70        0.009   0.059   0.000   0.000   0.068
   71        0.006   0.031   0.000   0.000   0.037
   72       -0.003  -0.046   0.000   0.000  -0.049
   73        0.021   0.019   4.398   0.000   4.438
   74        0.021   0.019   4.398   0.000   4.438
   75        0.021   0.019   4.398   0.000   4.438
   76        0.021   0.019   4.398   0.000   4.438
   77        0.021   0.019   4.398   0.000   4.438
   78        0.021   0.019   4.398   0.000   4.438
   79        0.021   0.019   4.399   0.000   4.439
   80        0.021   0.019   4.399   0.000   4.439
   81        0.005   0.003   1.681  -0.000   1.688
   82       -0.004  -0.002  -1.679   0.000  -1.685
   83       -0.004  -0.002  -1.677   0.000  -1.683
   84        0.007   0.004   1.686   0.000   1.697
   85        0.005   0.002   1.681  -0.000   1.688
   86       -0.004  -0.002  -1.678   0.000  -1.684
   87       -0.004  -0.002  -1.677   0.000  -1.682
   88        0.007   0.004   1.687   0.000   1.698
   89        0.004   0.008  -0.677   0.000  -0.665
   90        0.004   0.007  -0.682   0.000  -0.671
   91        0.003   0.007  -0.679   0.000  -0.668
   92        0.003   0.006  -0.682   0.000  -0.673
   93        0.004   0.008  -0.677   0.000  -0.665
   94        0.004   0.007  -0.682   0.000  -0.671
   95        0.003   0.007  -0.679   0.000  -0.668
   96        0.003   0.006  -0.682   0.000  -0.673
   97        0.004   0.001   0.000   0.000   0.005
   98       -0.000  -0.000   0.000   0.000  -0.001
   99        0.003   0.001  -0.000   0.000   0.004
  100        0.000  -0.000   0.000   0.000  -0.000
  101        0.001   0.000  -0.000   0.000   0.001
  102        0.003   0.000   0.000   0.000   0.003
  103        0.004   0.001   0.000   0.000   0.005
  104       -0.000  -0.000  -0.000   0.000  -0.001
  105        0.003   0.001   0.000   0.000   0.004
  106        0.000  -0.001   0.000   0.000  -0.001
  107        0.001   0.000  -0.000   0.000   0.001
  108        0.003   0.000   0.000   0.000   0.003
--------------------------------------------------
tot          0.251  -0.531  29.772   0.004  29.496
```

For each point the relaxation's driver returned the following. Its force is the largest on a free atom, after the crystal's are taken off.

| Point | Energy (eV) | Work added back (eV) | Largest force (eV/Å) | Surface energy (J/m²) | Expected further fall (J/m²) | Electronic cycles |
| --- | --- | --- | --- | --- | --- | --- |
| 1 | −937.1755 | 0.0152 | 0.111 | 0.1148 | 0.0008 | 12 |
| 2 | −937.1690 | −0.0023 | 0.085 | 0.1143 | 0.0004 | 6 |

At the lowest point, γ = (E_slab + W − N e_crystal)/2A = (−937.1690 + (−0.0023) − 108 × (−8.70333))/(2 × 195.36) = 0.00713 eV/Å², or 0.114 J/m². PET-OMat gave 0.120. The largest force on a held atom is 0.20 eV/Å. The relaxation ends here, since a further step is expected to gain under 0.004 J/m².

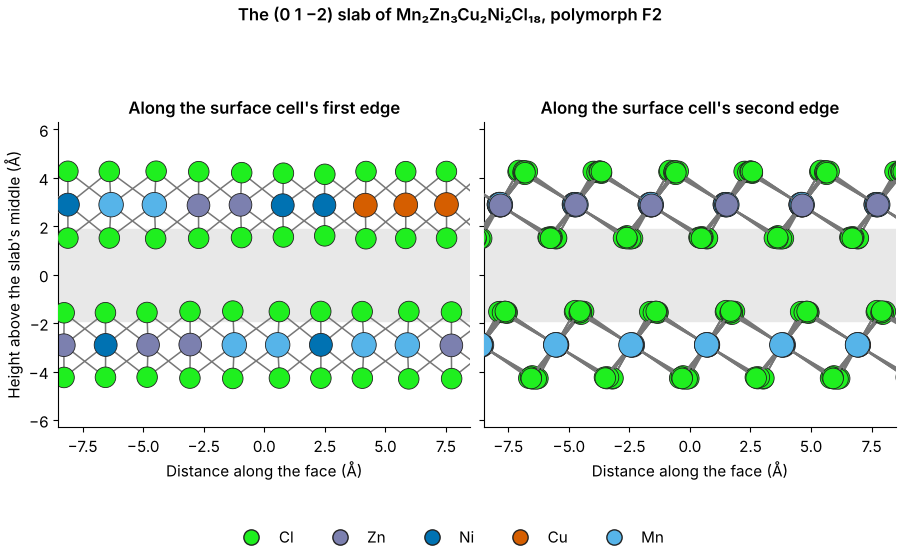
The (0 1 −2) slab at its lowest point in DFT, seen edge on from two directions, with vacuum above and below. The grey band spans the atoms that were held where the crystal has them.

To test the thickness, the same cut is relaxed in PET-OMat with more repeats and a deeper skin of free atoms, in the cut's own symmetry. It returned:

| Atoms | Thickness (Å) | Energy (eV) | Crystal's energy per atom (eV) | γ (J/m²) |
| --- | --- | --- | --- | --- |
| 108 | 8.60 | −404.6068 | −3.773550 | 0.1204 |
| 162 | 14.38 | −608.3839 | −3.773550 | 0.1202 |

Once relaxed it has Cl outermost. The atom that moved most is Cu 96, by 0.04 Å. The atoms are numbered in the order of VASP's output. In the table x and y lie in the face and z is the height above the slab's middle, all in Å. The move is from the atom's place in the crystal, and a positive outward move is away from the middle. Neighbours are counted out to the bonds' cutoffs.

| Atom | x | y | z | Move | Outward | Neighbours in the crystal, as cut and relaxed |
| --- | --- | --- | --- | --- | --- | --- |
| Cl 1 | 0.016 | 19.022 | −4.302 | 0.017 | +0.003 | 3, 3, 3 |
| Cl 2 | 3.108 | 14.080 | −4.298 | 0.003 | +0.002 | 3, 3, 3 |
| Cl 3 | 0.180 | 5.410 | −4.299 | 0.013 | +0.006 | 3, 3, 3 |
| Cl 4 | 6.179 | 15.718 | −4.282 | 0.006 | 0.000 | 3, 3, 3 |
| Cl 5 | 3.336 | 7.181 | −4.289 | 0.015 | +0.013 | 3, 3, 3 |
| Cl 6 | 0.215 | 29.512 | −4.281 | 0.008 | +0.008 | 3, 3, 3 |
| Cl 7 | 3.078 | 17.407 | −4.270 | 0.006 | +0.001 | 3, 3, 3 |
| Cl 8 | 0.333 | 1.783 | −4.269 | 0.007 | +0.001 | 3, 3, 3 |
| Cl 9 | 3.301 | 3.494 | −4.270 | 0.008 | +0.003 | 3, 3, 3 |
| Cl 10 | 3.327 | 0.072 | −4.265 | 0.004 | +0.001 | 3, 3, 3 |
| Cl 11 | 3.391 | 27.743 | −4.267 | 0.011 | +0.006 | 3, 3, 3 |
| Cl 12 | 0.190 | 8.950 | −4.253 | 0.008 | +0.005 | 3, 3, 3 |
| Cl 13 | 0.220 | 22.547 | −4.241 | 0.006 | 0.000 | 3, 3, 3 |
| Cl 14 | 3.428 | 24.257 | −4.234 | 0.005 | −0.004 | 3, 3, 3 |
| Cl 15 | 3.264 | 20.734 | −4.235 | 0.009 | +0.006 | 3, 3, 3 |
| Cl 16 | 0.251 | 25.976 | −4.228 | 0.011 | +0.002 | 3, 3, 3 |
| Cl 17 | 3.349 | 10.675 | −4.221 | 0.006 | −0.002 | 3, 3, 3 |
| Cl 18 | 0.190 | 12.380 | −4.177 | 0.006 | +0.001 | 3, 3, 3 |
| Cl 19 | 4.403 | 12.379 | −1.630 | held |  | 3, 3, 3 |
| Cl 20 | 1.233 | 10.672 | −1.586 | held |  | 3, 3, 3 |
| Cl 21 | 4.471 | 22.552 | −1.571 | held |  | 3, 3, 3 |
| Cl 22 | 1.270 | 24.256 | −1.568 | held |  | 3, 3, 3 |
| Cl 23 | 4.385 | 8.943 | −1.567 | held |  | 3, 3, 3 |
| Cl 24 | 4.439 | 25.970 | −1.559 | held |  | 3, 3, 3 |
| Cl 25 | 1.410 | 20.740 | −1.558 | held |  | 3, 3, 3 |
| Cl 26 | 1.228 | 7.176 | −1.538 | held |  | 3, 3, 3 |
| Cl 27 | 4.666 | 15.716 | −1.531 | held |  | 3, 3, 3 |
| Cl 28 | 1.562 | 17.399 | −1.528 | held |  | 3, 3, 3 |
| Cl 29 | 1.496 | 14.082 | −1.522 | held |  | 3, 3, 3 |
| Cl 30 | 1.308 | 3.487 | −1.522 | held |  | 3, 3, 3 |
| Cl 31 | 1.334 | 0.069 | −1.519 | held |  | 3, 3, 3 |
| Cl 32 | 4.404 | 5.416 | −1.519 | held |  | 3, 3, 3 |
| Cl 33 | 1.290 | 27.747 | −1.516 | held |  | 3, 3, 3 |
| Cl 34 | 4.299 | 1.777 | −1.516 | held |  | 3, 3, 3 |
| Cl 35 | 4.439 | 29.514 | −1.501 | held |  | 3, 3, 3 |
| Cl 36 | 4.640 | 19.025 | −1.483 | held |  | 3, 3, 3 |
| Cl 37 | 2.356 | 8.598 | 1.483 | held |  | 3, 3, 3 |
| Cl 38 | 5.435 | 3.642 | 1.486 | held |  | 3, 3, 3 |
| Cl 39 | 2.498 | 26.329 | 1.488 | held |  | 3, 3, 3 |
| Cl 40 | 2.278 | 5.287 | 1.499 | held |  | 3, 3, 3 |
| Cl 41 | 5.653 | 28.104 | 1.505 | held |  | 3, 3, 3 |
| Cl 42 | 2.545 | 19.076 | 1.509 | held |  | 3, 3, 3 |
| Cl 43 | 5.411 | 6.972 | 1.513 | held |  | 3, 3, 3 |
| Cl 44 | 2.643 | 22.707 | 1.513 | held |  | 3, 3, 3 |
| Cl 45 | 5.614 | 24.416 | 1.515 | held |  | 3, 3, 3 |
| Cl 46 | 5.639 | 20.997 | 1.517 | held |  | 3, 3, 3 |
| Cl 47 | 5.728 | 17.306 | 1.521 | held |  | 3, 3, 3 |
| Cl 48 | 2.502 | 29.874 | 1.533 | held |  | 3, 3, 3 |
| Cl 49 | 2.553 | 12.112 | 1.541 | held |  | 3, 3, 3 |
| Cl 50 | 5.759 | 13.821 | 1.543 | held |  | 3, 3, 3 |
| Cl 51 | 5.599 | 10.298 | 1.553 | held |  | 3, 3, 3 |
| Cl 52 | 2.589 | 15.544 | 1.555 | held |  | 3, 3, 3 |
| Cl 53 | 5.672 | 0.235 | 1.559 | held |  | 3, 3, 3 |
| Cl 54 | 2.514 | 1.942 | 1.605 | held |  | 3, 3, 3 |
| Cl 55 | 0.501 | 1.946 | 4.145 | 0.008 | −0.006 | 3, 3, 3 |
| Cl 56 | 3.561 | 0.236 | 4.191 | 0.005 | −0.005 | 3, 3, 3 |
| Cl 57 | 0.568 | 12.109 | 4.217 | 0.009 | +0.006 | 3, 3, 3 |
| Cl 58 | 3.589 | 13.812 | 4.216 | 0.012 | +0.003 | 3, 3, 3 |
| Cl 59 | 0.477 | 29.880 | 4.213 | 0.010 | −0.001 | 3, 3, 3 |
| Cl 60 | 0.534 | 15.527 | 4.219 | 0.009 | −0.003 | 3, 3, 3 |
| Cl 61 | 3.742 | 10.297 | 4.224 | 0.007 | 0.000 | 3, 3, 3 |
| Cl 62 | 3.549 | 28.108 | 4.254 | 0.014 | +0.011 | 3, 3, 3 |
| Cl 63 | 0.775 | 5.285 | 4.255 | 0.011 | +0.004 | 3, 3, 3 |
| Cl 64 | 3.899 | 6.965 | 4.262 | 0.012 | +0.008 | 3, 3, 3 |
| Cl 65 | 3.830 | 3.647 | 4.260 | 0.006 | +0.001 | 3, 3, 3 |
| Cl 66 | 3.621 | 24.416 | 4.264 | 0.005 | +0.005 | 3, 3, 3 |
| Cl 67 | 3.649 | 20.992 | 4.269 | 0.009 | +0.007 | 3, 3, 3 |
| Cl 68 | 0.495 | 26.349 | 4.273 | 0.013 | +0.011 | 3, 3, 3 |
| Cl 69 | 3.617 | 17.304 | 4.276 | 0.012 | +0.011 | 3, 3, 3 |
| Cl 70 | 0.384 | 22.706 | 4.270 | 0.005 | +0.005 | 3, 3, 3 |
| Cl 71 | 0.542 | 19.070 | 4.291 | 0.012 | +0.010 | 3, 3, 3 |
| Cl 72 | 0.747 | 8.591 | 4.304 | 0.009 | +0.005 | 3, 3, 3 |
| Mn 73 | 2.285 | 5.353 | −2.900 | 0.008 | +0.001 | 6, 6, 6 |
| Mn 74 | 2.331 | 29.576 | −2.895 | 0.005 | +0.002 | 6, 6, 6 |
| Mn 75 | 5.414 | 3.564 | −2.894 | 0.005 | +0.002 | 6, 6, 6 |
| Mn 76 | 5.434 | 31.365 | −2.894 | 0.007 | +0.005 | 6, 6, 6 |
| Mn 77 | 4.603 | 26.276 | 2.891 | 0.010 | +0.009 | 6, 6, 6 |
| Mn 78 | 4.662 | 19.133 | 2.893 | 0.007 | +0.005 | 6, 6, 6 |
| Mn 79 | 1.496 | 24.490 | 2.893 | 0.006 | +0.003 | 6, 6, 6 |
| Mn 80 | 1.535 | 20.925 | 2.898 | 0.008 | +0.006 | 6, 6, 6 |
| Ni 81 | 5.459 | 24.265 | −2.899 | 0.007 | −0.006 | 6, 6, 6 |
| Ni 82 | 5.409 | 10.636 | −2.907 | 0.006 | +0.002 | 6, 6, 6 |
| Ni 83 | 2.298 | 12.370 | −2.904 | 0.003 | 0.000 | 6, 6, 6 |
| Ni 84 | 2.315 | 1.784 | −2.893 | 0.004 | +0.001 | 6, 6, 6 |
| Ni 85 | 1.556 | 13.822 | 2.874 | 0.009 | −0.002 | 6, 6, 6 |
| Ni 86 | 1.504 | 0.209 | 2.867 | 0.014 | −0.009 | 6, 6, 6 |
| Ni 87 | 4.622 | 1.927 | 2.874 | 0.005 | −0.003 | 6, 6, 6 |
| Ni 88 | 4.630 | 22.706 | 2.892 | 0.005 | +0.003 | 6, 6, 6 |
| Cu 89 | 2.317 | 15.720 | −2.906 | 0.007 | −0.001 | 6, 6, 6 |
| Cu 90 | 5.411 | 14.051 | −2.910 | 0.006 | +0.003 | 6, 6, 6 |
| Cu 91 | 5.452 | 17.391 | −2.886 | 0.025 | −0.013 | 6, 6, 6 |
| Cu 92 | 2.333 | 19.081 | −2.894 | 0.005 | +0.002 | 6, 6, 6 |
| Cu 93 | 4.649 | 5.286 | 2.883 | 0.014 | +0.009 | 6, 6, 6 |
| Cu 94 | 1.504 | 3.618 | 2.871 | 0.014 | −0.004 | 6, 6, 6 |
| Cu 95 | 1.561 | 6.969 | 2.898 | 0.030 | +0.016 | 6, 6, 6 |
| Cu 96 | 4.692 | 8.634 | 2.905 | 0.037 | +0.017 | 6, 6, 6 |
| Zn 97 | 5.392 | 7.169 | −2.916 | 0.014 | 0.000 | 6, 6, 6 |
| Zn 98 | 2.335 | 22.538 | −2.909 | 0.009 | 0.000 | 6, 6, 6 |
| Zn 99 | 2.282 | 8.902 | −2.908 | 0.012 | +0.009 | 6, 6, 6 |
| Zn 100 | 2.342 | 26.016 | −2.896 | 0.008 | −0.002 | 6, 6, 6 |
| Zn 101 | 5.446 | 20.772 | −2.899 | 0.017 | +0.012 | 6, 6, 6 |
| Zn 102 | 5.456 | 27.757 | −2.883 | 0.004 | 0.000 | 6, 6, 6 |
| Zn 103 | 1.485 | 28.097 | 2.863 | 0.007 | −0.002 | 6, 6, 6 |
| Zn 104 | 4.672 | 12.101 | 2.881 | 0.009 | +0.009 | 6, 6, 6 |
| Zn 105 | 4.602 | 29.831 | 2.884 | 0.004 | +0.002 | 6, 6, 6 |
| Zn 106 | 4.668 | 15.578 | 2.889 | 0.012 | +0.006 | 6, 6, 6 |
| Zn 107 | 1.565 | 10.338 | 2.886 | 0.012 | −0.009 | 6, 6, 6 |
| Zn 108 | 1.557 | 17.317 | 2.895 | 0.003 | −0.003 | 6, 6, 6 |

These are the cut slab's bonds that have an atom within 2 Å of the outermost ones, with the same pairs of atoms after relaxing.

| Bond | Count | Mean and range as cut (Å) | Relaxed (Å) |
| --- | --- | --- | --- |
| Mn–Cl | 48 | 2.521 (2.51 to 2.53) | 2.523 (2.51 to 2.53) |
| Cu–Cl | 48 | 2.440 (2.29 to 2.73) | 2.441 (2.28 to 2.75) |
| Ni–Cl | 48 | 2.406 (2.34 to 2.46) | 2.405 (2.34 to 2.46) |
| Zn–Cl | 72 | 2.459 (2.38 to 2.57) | 2.460 (2.37 to 2.57) |

The surface stress f is the face's pull on the crystal along it. VASP printed these stresses for the slab's lowest point and then for the crystal, where a negative one is tension. x and y are those of the coordinates above, in which the surface cell's edges are (6.228, 0.000) and (−0.015, 31.366) Å.

```
  Direction    XX          YY          ZZ          XY          YZ          ZX
  in kB      -0.01013     0.87100     0.38014     0.03865     0.05253    -0.75301

  Direction    XX          YY          ZZ          XY          YZ          ZX
  in kB       0.25249     1.86128     0.73484     0.02676    -0.01408    -1.58468
```

With the slab's cell of 4469.4 Å³, and the 2258.9 Å³ that its atoms fill in the crystal, f = −0.01 (σ_slab V_slab − σ_crystal V_crystal)/2A in N/m. So f_xx = −0.01 × (−0.010 × 4469.4 − (0.252) × 2258.9)/(2 × 195.36) = 0.02 N/m, and likewise f_yy = 0.01 and f_xy = 0.00. Its principal values are 0.01 and 0.02 N/m. A positive value means that the face would shrink, and each is the mean of the slab's two sides.

At point 1, one step from the lowest, the slab's stress was:

```
  Direction    XX          YY          ZZ          XY          YZ          ZX
  in kB       0.35770     1.27803     0.39847     0.03648    -0.00831    -0.70506
```

That step changes a principal value by at most 0.05 N/m.

The error bar of this face's principal stresses, in N/m, is 0.046 for the last step and 0.003 for the mesh, as tested on (001), which combine as √(0.046² + 0.003²) = 0.046. It leaves out the thickness and the held atoms.

By Tersoff and Hamann's rule, an STM's current follows the density of the states between the Fermi level and the bias, at the tip. The tip is set to follow the density that those states have on average 2.5 Å above the outermost atom, or 8 times their largest near 5 Å if that is more. From VASP's partial densities the program returned:

| States | Window on the slab's zero (eV) | Levels in it | Density followed (e/Å³) | Lowest and highest tip (Å) | Corrugation (Å) |
| --- | --- | --- | --- | --- | --- |
| filled | −3.00 to −2.49 | 40 | 1.51e−05 | 0.27 and 3.04 | 2.77 |

The tip is kept between −2.0 and 5 Å. An image that rests on few levels depends on the k-mesh. A crystal with a gap would have to be doped, or be a thin film on a conductor, to be imaged.

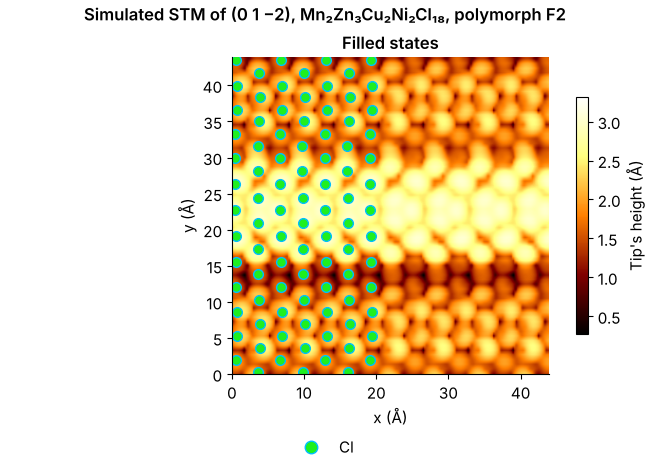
The (0 1 −2) slab's upper side in a simulated constant-current STM, from its filled states within 0.5 eV of the gap. Heights are from the outermost atom, and the atoms within 1.2 Å of that are marked in the left half.

#### The (001) face

The slab has 54 atoms in 1 repeat of the crystal, and as cut is 16.7 Å thick between its outermost atoms, with 14.3 Å of vacuum. Its surface cell is 6.228 by 12.157 Å at 79.0°, with an area of 74.31 Å², and its k-mesh is 3×2×1. The cut breaks 4 Zn–Cl bonds in each surface cell. For speed the projectors are applied in real space, here and in the crystal's run. Its two sides differ, so a dipole correction is applied, and the energy is the mean of the two. The 22 atoms nearest the middle are held.

The crystal itself is calculated first, in a cell with the same surface vectors and a 3×2×2 mesh, so that errors of the mesh cancel. VASP printed:

```
  FREE ENERGIE OF THE ION-ELECTRON SYSTEM (eV)
  ---------------------------------------------------
  free  energy   TOTEN  =      -469.99752894 eV

  energy  without entropy=     -469.99752894  energy(sigma->0) =     -469.99752894

 POSITION                                       TOTAL-FORCE (eV/Angst)
 -----------------------------------------------------------------------------------
      9.09929     13.24765     10.51103         0.078194      0.021366     -0.044848
      7.25313     11.37027      5.95824         0.020574     -0.047422      0.006081
      3.74293      2.80487     11.33926        -0.036021      0.089187     -0.008544
      6.03992     11.75184      9.67279        -0.037791     -0.025781     -0.076307
      5.03094     11.95129     12.84644        -0.080554     -0.023360      0.042838
      4.09802     12.91482      6.83335        -0.022906     -0.057812      0.038546
      3.91182      5.93283     12.97108        -0.066761     -0.042982     -0.061390
      1.91454      4.16413      8.56680        -0.026554     -0.049075      0.093516
      5.88528      5.49783      6.15956         0.025957      0.048677     -0.082580
      6.91043      4.39624     12.20584        -0.028770     -0.022737     -0.048881
      4.88608      2.66910      7.73704         0.015879     -0.070853      0.085196
      4.91146      5.66105      9.39171         0.014639     -0.031433      0.108112
      6.03971      8.68048      7.90472         0.020807      0.059084     -0.029728
      5.00023      8.89199     11.17697         0.018397      0.020399      0.038771
      2.89053     10.21843      8.77465        -0.023163      0.048770      0.000963
      2.92029      6.99069      6.99014        -0.012651      0.073417     -0.070226
      8.04564      7.33764     10.32982        -0.025286      0.005707      0.072685
      8.08937     10.44985     12.00045         0.039867     -0.078411      0.017459
      8.29940     11.13609      2.73184        -0.038885      0.088948     -0.022557
      8.05369     13.44552     13.67597         0.038990      0.038191      0.073941
      5.14276     12.69636      3.56327        -0.019038     -0.024564     -0.043969
      5.14767      9.61496      1.91057         0.041137      0.109820     -0.067354
      4.10286      9.83594      5.07622         0.038346      0.034926      0.093518
      4.87118     15.03772     14.54449         0.028266     -0.054011      0.001419
      2.89346      3.99924      5.33581        -0.017669      0.027347     -0.098695
      0.76883      2.42110      0.99265         0.102364     -0.040023      0.071824
      7.06187      7.33339     13.79841        -0.104546      0.046318     -0.074843
      5.98944      2.31400      4.39879         0.022577     -0.000374     -0.063521
      3.94164      0.98442      0.23131         0.065070     -0.067740     -0.008314
      3.86385      3.88878      1.82134         0.104695     -0.041983      0.068471
      5.40992      6.66293      0.20260        -0.109359      0.026261     -0.108166
      4.09945      6.86675      3.34918        -0.020941     -0.095294      0.122731
      2.08867      8.10062      1.12235         0.021378      0.059399     -0.154017
      3.93834      8.80463     14.61680        -0.104083      0.044495     -0.078432
      7.02074      5.32090      2.63004         0.105915     -0.076576      0.066023
      7.25784      8.33723      4.21723        -0.042165      0.007337      0.127415
      3.87839      1.70347      5.63866         0.001811     -0.014583     -0.007503
      7.00077      3.27231      6.49969         0.021005     -0.011389     -0.010133
      7.02990      6.38972      8.22296         0.002302      0.016373      0.016886
      3.92989      7.95547      9.09482        -0.002772      0.016733      0.018022
      7.06283     12.59100     11.67645         0.012089     -0.007360     -0.000887
      3.90176      4.82870      7.36229         0.002140      0.005851      0.000553
      6.20954      7.49249      2.24227        -0.000238      0.007065     -0.016468
      3.08998      9.00771      3.08215        -0.007655      0.014596      0.004004
      7.83027      5.20477     14.17986         0.017822     -0.005684     -0.009376
      4.70694      6.66511     14.99585        -0.020567      0.029572      0.009569
      6.22444      4.55821      0.61974         0.012876     -0.031321     -0.005718
      3.10198      6.02061      1.42938        -0.004072     -0.023145     -0.003425
      3.94416     14.09811     12.51554        -0.010126      0.004887      0.008649
      7.05786      9.55026      9.96671        -0.006831     -0.004425      0.012794
      3.94911     11.06003     10.82035         0.006635      0.019761      0.014135
      6.20450     10.52426      3.91598        -0.000214      0.007881     -0.006036
      3.09019     12.04042      4.77462        -0.019745     -0.003891     -0.017385
      4.72914      3.72233     13.35165         0.009630     -0.020138      0.005183
 -----------------------------------------------------------------------------------
    total drift:                                0.014198      0.005041      0.006259
```

Its 54 atoms have −469.9975 eV, or −8.70366 eV each, and its largest force is 0.166 eV/Å. Those leftover forces are taken off the slab's, and the work that they do is added back to its energy, so that only the face moves the atoms.

The slab's point 1:

```
       N       E                     dE             d eps       ncg     rms          rms(c)
DAV:   1    -0.467571981840E+03   -0.46757E+03   -0.12854E+01  9750   0.417E+01    0.497E+00
DAV:   2    -0.467692155008E+03   -0.12017E+00   -0.18381E+00 10350   0.178E+01    0.412E+00
DAV:   3    -0.467720432759E+03   -0.28278E-01   -0.39747E-01 10125   0.114E+01    0.301E+00
DAV:   4    -0.467729046793E+03   -0.86140E-02   -0.20036E-01 10455   0.804E+00    0.136E+00
DAV:   5    -0.467739359703E+03   -0.10313E-01   -0.11737E-01 10485   0.338E+00    0.767E-01
DAV:   6    -0.467739057399E+03    0.30230E-03   -0.27337E-02  9405   0.350E+00    0.385E-01
DAV:   7    -0.467738562058E+03    0.49534E-03   -0.12521E-02 10560   0.203E+00    0.193E-01
DAV:   8    -0.467738211989E+03    0.35007E-03   -0.41351E-03 10335   0.705E-01    0.127E-01
DAV:   9    -0.467738361175E+03   -0.14919E-03   -0.15570E-03 10200   0.419E-01    0.766E-02
DAV:  10    -0.467738276114E+03    0.85060E-04   -0.48140E-04  9810   0.491E-01    0.345E-02
DAV:  11    -0.467738279383E+03   -0.32689E-05   -0.46768E-04  9210   0.273E-01    0.336E-02
DAV:  12    -0.467738284984E+03   -0.56004E-05   -0.19764E-04  8580   0.112E-01    0.381E-02
DAV:  13    -0.467738270284E+03    0.14699E-04   -0.11483E-05  4260   0.791E-02
   1 F= -.46773827E+03 E0= -.46773827E+03  d E =-.196727E-34  mag=    16.0000

  FREE ENERGIE OF THE ION-ELECTRON SYSTEM (eV)
  ---------------------------------------------------
  free  energy   TOTEN  =      -467.73827028 eV

  energy  without entropy=     -467.73827028  energy(sigma->0) =     -467.73827028

 dipolmoment           0.000000      0.000000      0.061788 electrons x Angstroem

 POSITION                                       TOTAL-FORCE (eV/Angst)
 -----------------------------------------------------------------------------------
      5.81828     11.42269      7.26407        -0.198250      0.029873      0.042957
      0.45169      1.39439      7.90687         0.110275     -0.019128      0.003144
      3.69739      2.73520      8.79116        -0.052517      0.049171      0.014795
      2.05805     10.36525      9.21444         0.169311      0.025810      0.031522
      6.89563      4.41896      9.67321        -0.028903     -0.073195     -0.047659
      2.76602      0.02616     10.44372        -0.112871     -0.014483      0.015023
      3.91328      5.92502     10.43428        -0.070640     -0.070007     -0.077427
      5.75826      1.48328     11.08552         0.036511      0.041335      0.039163
      7.06354      7.34076     11.26379        -0.103020      0.047385     -0.085887
      2.54696      3.12034     12.01336         0.035604     -0.065268     -0.030029
      3.94411      8.80087     12.07919        -0.106852      0.053214     -0.080830
      6.99586     10.23804     12.86827        -0.072949      0.015660     -0.116028
      5.52758      4.55953     12.89698         0.051132     -0.114334     -0.087932
      2.35477      5.99620     13.65831         0.101620     -0.013553      0.076857
      3.67461     11.67572     13.78802         0.014566      0.048672     -0.129685
      5.44979      7.46388     14.48701         0.104406     -0.032621      0.069292
      4.40513      1.25862     14.57624         0.043026      0.108226     -0.071206
      2.37830      8.89601     15.29570         0.108749     -0.072045      0.051724
      1.32848      2.77975     15.39750        -0.042179      0.085475     -0.017643
      5.68540     10.44186     16.01485        -0.026097     -0.088345      0.119147
      4.40022      4.34002     16.22893        -0.022043     -0.025059     -0.031424
      2.61540     11.91233     16.88289        -0.039757      0.013593      0.105802
      1.34700      5.88910     17.06445         0.036411     -0.028885     -0.067382
      3.36032      1.47961     17.74188         0.018859      0.048862      0.043011
      4.47940      7.57434     18.00147        -0.005289      0.069303     -0.019053
      6.51611      3.01558     18.62768         0.023272     -0.038410     -0.038744
      7.46583      9.05658     18.81180         0.012133      0.023841     -0.111625
      3.36698      4.53745     19.51354        -0.026521     -0.048885     -0.011571
      4.49275     10.61664     19.72280         0.006244      0.057383     -0.108384
      6.47735      6.25589     20.41717         0.013331     -0.048631      0.037337
      5.22161      0.29185     20.42895         0.082830      0.004733     -0.042175
      3.51226      7.72268     21.23870         0.003858     -0.061914      0.029772
      1.90451      2.00455     21.78022        -0.204492     -0.034394     -0.043504
      6.50825      9.33758     22.06715        -0.018549     -0.029080      0.044200
      3.47937     10.82200     23.05336        -0.079973      0.019598     -0.082277
      4.48991      0.92876     23.72096         0.198948     -0.029823     -0.106380
      5.46433      5.27857     18.30433         0.019547      0.008186      0.051235
      2.36664      6.82456     19.15916        -0.000883      0.016511      0.064936
      2.38534      9.91240     20.85816         0.002349      0.131669      0.165808
      5.50705     11.75515     21.84012        -0.000648      0.015828      0.141571
      4.72375      0.53242      9.09260         0.007411     -0.080964     -0.061153
      7.79548     11.06759     14.90793         0.005894      0.006107      0.018061
      2.34745      0.65137     15.74781        -0.003611      0.014338      0.007415
      5.49151      8.43942     20.04307        -0.014570      0.004495      0.087990
      1.60206      5.21392     11.64589         0.008733     -0.000142      0.013902
      4.70694      6.66511     12.46306        -0.001664     -0.010330     -0.016590
      7.81038      8.13331     13.28540        -0.005981     -0.013267     -0.026964
      4.68792      9.59572     14.09504         0.013160     -0.027046     -0.021630
      3.93720     11.31117      8.47043         0.024704      0.057785      0.017839
      1.60875      2.19448      9.97488        -0.020109      0.035913      0.027779
      4.72339      3.69413     10.80402         0.007529      0.018564      0.046372
      5.46196      2.16792     16.58164         0.011328      0.005949      0.018803
      2.34765      3.68408     17.44028         0.008649     -0.015981     -0.001619
      6.30535      0.91525     22.42541        -0.022019     -0.001687      0.149344
 -----------------------------------------------------------------------------------
    total drift:                                0.031242     -0.099792     -0.201773
```

The slab's point 2, which is its lowest:

```
       N       E                     dE             d eps       ncg     rms          rms(c)
DAV:   1    -0.467757004129E+03   -0.46776E+03   -0.12282E-04  5505   0.260E-01    0.285E-02
DAV:   2    -0.467757059492E+03   -0.55363E-04   -0.42864E-04  9105   0.922E-02    0.237E-02
DAV:   3    -0.467757078228E+03   -0.18736E-04   -0.20813E-05  4515   0.672E-02    0.207E-02
DAV:   4    -0.467757137801E+03   -0.59573E-04   -0.62404E-06  4050   0.146E-01    0.104E-02
DAV:   5    -0.467757202904E+03   -0.65103E-04   -0.34315E-05  4785   0.116E-01    0.745E-03
DAV:   6    -0.467757257176E+03   -0.54272E-04   -0.11137E-04  6465   0.742E-02    0.821E-03
DAV:   7    -0.467757268319E+03   -0.11143E-04   -0.33185E-05  4860   0.479E-02
   1 F= -.46775727E+03 E0= -.46775727E+03  d E =-.230070E-20  mag=    16.0000

  FREE ENERGIE OF THE ION-ELECTRON SYSTEM (eV)
  ---------------------------------------------------
  free  energy   TOTEN  =      -467.75726832 eV

  energy  without entropy=     -467.75726832  energy(sigma->0) =     -467.75726832

 dipolmoment           0.000000      0.000000     -0.020797 electrons x Angstroem

 POSITION                                       TOTAL-FORCE (eV/Angst)
 -----------------------------------------------------------------------------------
      5.77211     11.43153      7.30688        -0.021008     -0.018917     -0.061375
      0.43075      1.39547      7.93299         0.074081      0.016375     -0.045736
      3.67351      2.71970      8.81206        -0.035172      0.096137     -0.013686
      2.05768     10.38429      9.27238         0.018675     -0.069628      0.021493
      6.88344      4.41207      9.68228        -0.026845     -0.020712     -0.046973
      2.74851      0.03607     10.48682        -0.075278     -0.023850      0.035986
      3.90520      5.92056     10.43371        -0.063900     -0.042371     -0.056154
      5.74091      1.48857     11.10112         0.037988      0.038250      0.076648
      7.06049      7.34261     11.26190        -0.104292      0.044950     -0.069188
      2.53997      3.12487     12.02885         0.025157     -0.052682      0.002593
      3.94292      8.80056     12.07942        -0.104338      0.044477     -0.077429
      6.99586     10.23804     12.86827        -0.072534      0.011270     -0.104026
      5.52758      4.55953     12.89698         0.046765     -0.094822     -0.035682
      2.35477      5.99620     13.65831         0.099006      0.006361      0.100099
      3.67461     11.67572     13.78802         0.009187      0.048034     -0.115810
      5.44979      7.46388     14.48701         0.104892     -0.035302      0.072798
      4.40513      1.25862     14.57624         0.041256      0.108594     -0.062047
      2.37830      8.89601     15.29570         0.109105     -0.072049      0.056713
      1.32848      2.77975     15.39750        -0.037829      0.085781     -0.016978
      5.68540     10.44186     16.01485        -0.025742     -0.087889      0.125061
      4.40022      4.34002     16.22893        -0.022631     -0.022465     -0.040230
      2.61540     11.91233     16.88289        -0.040441      0.007910      0.111570
      1.34700      5.88910     17.06445         0.033570     -0.018160     -0.045054
      3.36032      1.47961     17.74188         0.018247      0.043036      0.054212
      4.47940      7.57434     18.00147        -0.032469      0.058793     -0.011951
      6.51353      3.01473     18.61913         0.020093     -0.045235      0.015095
      7.45921      9.05342     18.81519         0.030135      0.059925     -0.065793
      3.36146      4.53998     19.50274        -0.024236     -0.051587      0.045958
      4.49231     10.61111     19.71302        -0.021152      0.076490     -0.055784
      6.46880      6.25573     20.41265         0.019221     -0.069951      0.097833
      5.22198      0.27243     20.42985         0.006123      0.065120     -0.023480
      3.50765      7.71992     21.22877        -0.034650     -0.035014      0.111493
      1.86178      1.97379     21.74670         0.001256      0.023460     -0.005494
      6.48683      9.33173     22.06407         0.030240     -0.036609      0.111452
      3.45998     10.79410     23.03023        -0.013404      0.009054      0.089101
      4.49613      0.90728     23.71965         0.004191      0.005734      0.027789
      5.46433      5.27857     18.30433         0.007462      0.024707     -0.006628
      2.35670      6.83487     19.16945         0.023650     -0.021922     -0.043596
      2.37869      9.93056     20.87420         0.000520     -0.019245     -0.015834
      5.50370     11.73766     21.85288        -0.012711      0.012835     -0.003252
      4.70228      0.52189      9.11272         0.017515      0.005657      0.007108
      7.79548     11.06759     14.90793         0.007890      0.007655      0.025021
      2.34745      0.65137     15.74781        -0.002102      0.007948      0.007685
      5.48061      8.43821     20.04771         0.011682     -0.005228     -0.021568
      1.58670      5.21463     11.65597        -0.003351     -0.003352      0.002956
      4.70694      6.66511     12.46306        -0.016440     -0.007791     -0.019590
      7.81038      8.13331     13.28540        -0.009984     -0.002247     -0.020949
      4.68792      9.59572     14.09504         0.011312     -0.020754     -0.010753
      3.91661     11.33795      8.52408        -0.017973      0.026895      0.003890
      1.58830      2.20252     10.00355         0.012871     -0.008428     -0.007652
      4.70477      3.69750     10.81815        -0.006510     -0.020595     -0.013597
      5.46196      2.16792     16.58164         0.002719     -0.001925     -0.014110
      2.34765      3.68408     17.44028         0.008471     -0.009832     -0.044879
      6.29664      0.89722     22.44616        -0.008289     -0.016886     -0.027278
 -----------------------------------------------------------------------------------
    total drift:                                0.022894     -0.058307     -0.026641

 magnetization (x)

# of ion       s       p       d       f       tot
--------------------------------------------------
    1        0.003   0.026   0.000   0.000   0.029
    2        0.003   0.025   0.000   0.000   0.028
    3        0.003   0.026   0.000   0.000   0.029
    4        0.003   0.025   0.000   0.000   0.028
    5       -0.003  -0.042   0.000   0.000  -0.045
    6        0.002   0.024   0.000   0.000   0.027
    7       -0.003  -0.045   0.000   0.000  -0.048
    8        0.003   0.025   0.000   0.000   0.028
    9       -0.007  -0.097   0.000   0.000  -0.103
   10       -0.003  -0.042   0.000   0.000  -0.045
   11       -0.006  -0.097   0.000   0.000  -0.104
   12       -0.006  -0.079   0.000   0.000  -0.085
   13       -0.003  -0.045   0.000   0.000  -0.048
   14       -0.006  -0.097   0.000   0.000  -0.103
   15       -0.009  -0.097   0.000   0.000  -0.106
   16       -0.006  -0.097   0.000   0.000  -0.103
   17       -0.006  -0.055   0.000   0.000  -0.061
   18       -0.006  -0.077   0.000   0.000  -0.084
   19       -0.003  -0.028   0.000   0.000  -0.031
   20       -0.009  -0.097   0.000   0.000  -0.106
   21        0.003   0.015   0.000   0.000   0.018
   22       -0.006  -0.055   0.000   0.000  -0.060
   23        0.005   0.030   0.000   0.000   0.035
   24       -0.003  -0.027   0.000   0.000  -0.030
   25        0.008   0.058   0.000   0.000   0.066
   26        0.003   0.015   0.000   0.000   0.018
   27        0.008   0.059   0.000   0.000   0.068
   28        0.005   0.031   0.000   0.000   0.036
   29        0.008   0.056   0.000   0.000   0.064
   30        0.009   0.058   0.000   0.000   0.067
   31        0.005   0.030   0.000   0.000   0.035
   32        0.009   0.059   0.000   0.000   0.068
   33        0.003   0.016   0.000   0.000   0.018
   34        0.008   0.056   0.000   0.000   0.064
   35        0.005   0.030   0.000   0.000   0.035
   36        0.003   0.016   0.000   0.000   0.018
   37        0.021   0.019   4.397   0.000   4.437
   38        0.021   0.019   4.397   0.000   4.437
   39        0.021   0.019   4.396   0.000   4.437
   40        0.021   0.019   4.415   0.000   4.455
   41        0.005   0.003   1.693  -0.000   1.701
   42       -0.004  -0.001  -1.677   0.000  -1.682
   43       -0.004  -0.002  -1.678   0.000  -1.684
   44        0.007   0.004   1.689   0.000   1.700
   45        0.003   0.006  -0.682   0.000  -0.673
   46        0.003   0.007  -0.679   0.000  -0.668
   47        0.004   0.008  -0.676   0.000  -0.664
   48        0.004   0.007  -0.681   0.000  -0.670
   49       -0.002  -0.001   0.001   0.000  -0.002
   50       -0.000  -0.000   0.000   0.000  -0.001
   51        0.001   0.001  -0.000   0.000   0.001
   52        0.003   0.001  -0.000   0.000   0.004
   53        0.004   0.001   0.000   0.000   0.005
   54        0.003  -0.001   0.003   0.000   0.004
--------------------------------------------------
tot          0.122  -0.289  14.918   0.002  14.753
```

For each point the relaxation's driver returned the following. Its force is the largest on a free atom, after the crystal's are taken off.

| Point | Energy (eV) | Work added back (eV) | Largest force (eV/Å) | Surface energy (J/m²) | Expected further fall (J/m²) | Electronic cycles |
| --- | --- | --- | --- | --- | --- | --- |
| 1 | −467.7383 | 0.0297 | 0.236 | 0.2467 | 0.0028 | 13 |
| 2 | −467.7573 | 0.0248 | 0.048 | 0.2442 | 0.0002 | 7 |

At the lowest point, γ = (E_slab + W − N e_crystal)/2A = (−467.7573 + (0.0248) − 54 × (−8.70366))/(2 × 74.31) = 0.01524 eV/Å², or 0.244 J/m². PET-OMat gave 0.224. The largest force on a held atom is 0.16 eV/Å. The relaxation ends here, since a further step is expected to gain under 0.004 J/m².

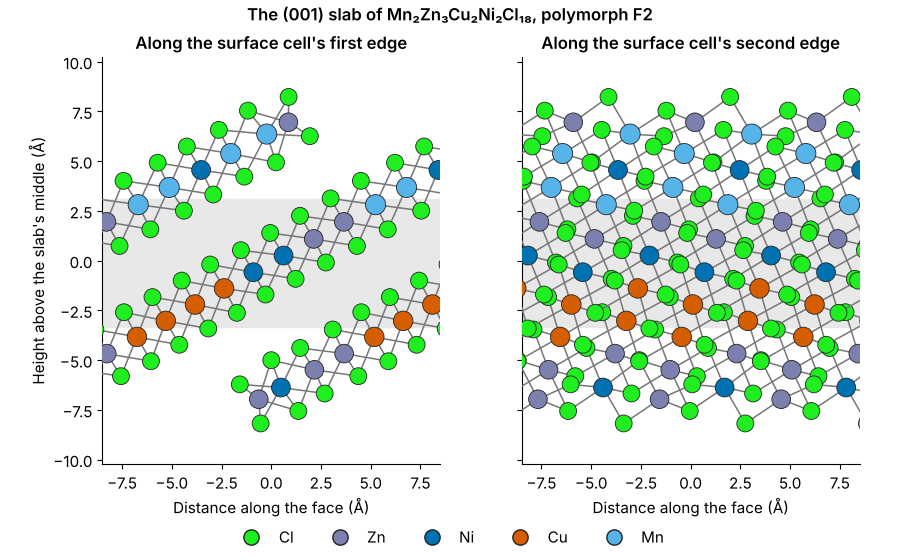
The (001) slab at its lowest point in DFT, seen edge on from two directions, with vacuum above and below. The grey band spans the atoms that were held where the crystal has them.

To test the thickness, the same cut is relaxed in PET-OMat with more repeats and a deeper skin of free atoms, in the cut's own symmetry. It returned:

| Atoms | Thickness (Å) | Energy (eV) | Crystal's energy per atom (eV) | γ (J/m²) |
| --- | --- | --- | --- | --- |
| 54 | 16.70 | −201.6909 | −3.773466 | 0.2238 |
| 108 | 31.90 | −405.4656 | −3.773466 | 0.2230 |
| 162 | 47.10 | −609.2334 | −3.773466 | 0.2229 |

To test the mesh, the first point is run again on 4×3×1, with the crystal on 4×3×2. The crystal's energy and then the slab's:

```
  FREE ENERGIE OF THE ION-ELECTRON SYSTEM (eV)
  ---------------------------------------------------
  free  energy   TOTEN  =      -469.99790090 eV

  energy  without entropy=     -469.99790090  energy(sigma->0) =     -469.99790090

  FREE ENERGIE OF THE ION-ELECTRON SYSTEM (eV)
  ---------------------------------------------------
  free  energy   TOTEN  =      -467.73986258 eV

  energy  without entropy=     -467.73986258  energy(sigma->0) =     -467.73986258
```

With 0.0302 eV of work added back, they give 0.2467 J/m² against 0.2467, a change of 0.0000.

Once relaxed it has Cl outermost. The atom that moved most is Cl 36, by 0.46 Å. The atoms are numbered in the order of VASP's output. In the table x and y lie in the face and z is the height above the slab's middle, all in Å. The move is from the atom's place in the crystal, and a positive outward move is away from the middle. Neighbours are counted out to the bonds' cutoffs.

| Atom | x | y | z | Move | Outward | Neighbours in the crystal, as cut and relaxed |
| --- | --- | --- | --- | --- | --- | --- |
| Cl 1 | 5.772 | 11.432 | −8.184 | 0.450 | −0.167 | 3, 2, 2 |
| Cl 2 | 0.431 | 1.395 | −7.558 | 0.144 | +0.045 | 3, 3, 3 |
| Cl 3 | 3.674 | 2.720 | −6.679 | 0.110 | −0.006 | 3, 3, 3 |
| Cl 4 | 8.286 | 10.384 | −6.219 | 0.285 | +0.195 | 3, 2, 2 |
| Cl 5 | 6.883 | 4.412 | −5.809 | 0.033 | −0.009 | 3, 3, 3 |
| Cl 6 | 2.749 | 0.036 | −5.004 | 0.180 | −0.173 | 3, 3, 3 |
| Cl 7 | 3.905 | 5.921 | −5.058 | 0.015 | +0.005 | 3, 3, 3 |
| Cl 8 | 5.741 | 1.489 | −4.390 | 0.052 | +0.042 | 3, 3, 3 |
| Cl 9 | 7.060 | 7.343 | −4.229 | 0.010 | +0.004 | 3, 3, 3 |
| Cl 10 | 2.540 | 3.125 | −3.462 | 0.025 | −0.017 | 3, 3, 3 |
| Cl 11 | 3.943 | 8.801 | −3.412 | 0.008 | +0.005 | 3, 3, 3 |
| Cl 12 | 6.996 | 10.238 | −2.623 | held |  | 3, 3, 3 |
| Cl 13 | 5.528 | 4.560 | −2.594 | held |  | 3, 3, 3 |
| Cl 14 | 2.355 | 5.996 | −1.833 | held |  | 3, 3, 3 |
| Cl 15 | 3.675 | 11.676 | −1.703 | held |  | 3, 3, 3 |
| Cl 16 | 5.450 | 7.464 | −1.004 | held |  | 3, 3, 3 |
| Cl 17 | 4.405 | 1.259 | −0.915 | held |  | 3, 3, 3 |
| Cl 18 | 2.378 | 8.896 | −0.196 | held |  | 3, 3, 3 |
| Cl 19 | 1.328 | 2.780 | −0.094 | held |  | 3, 3, 3 |
| Cl 20 | 5.685 | 10.442 | 0.524 | held |  | 3, 3, 3 |
| Cl 21 | 4.400 | 4.340 | 0.738 | held |  | 3, 3, 3 |
| Cl 22 | 2.615 | 11.912 | 1.392 | held |  | 3, 3, 3 |
| Cl 23 | 1.347 | 5.889 | 1.573 | held |  | 3, 3, 3 |
| Cl 24 | 3.360 | 1.480 | 2.251 | held |  | 3, 3, 3 |
| Cl 25 | 4.479 | 7.574 | 2.510 | held |  | 3, 3, 3 |
| Cl 26 | 6.514 | 3.015 | 3.128 | 0.006 | −0.005 | 3, 3, 3 |
| Cl 27 | 7.459 | 9.053 | 3.324 | 0.025 | −0.010 | 3, 3, 3 |
| Cl 28 | 3.361 | 4.540 | 4.011 | 0.020 | +0.004 | 3, 3, 3 |
| Cl 29 | 4.492 | 10.611 | 4.222 | 0.074 | +0.057 | 3, 3, 3 |
| Cl 30 | 6.469 | 6.256 | 4.921 | 0.016 | +0.010 | 3, 3, 3 |
| Cl 31 | 5.222 | 0.272 | 4.939 | 0.168 | −0.141 | 3, 3, 3 |
| Cl 32 | 3.508 | 7.720 | 5.737 | 0.021 | −0.004 | 3, 3, 3 |
| Cl 33 | 1.862 | 1.974 | 6.255 | 0.434 | +0.306 | 3, 2, 2 |
| Cl 34 | 6.487 | 9.332 | 6.573 | 0.096 | +0.007 | 3, 3, 3 |
| Cl 35 | 3.460 | 10.794 | 7.539 | 0.136 | +0.035 | 3, 3, 3 |
| Cl 36 | 4.496 | 0.907 | 8.228 | 0.458 | −0.123 | 3, 2, 2 |
| Mn 37 | 5.464 | 5.279 | 2.813 | held |  | 6, 6, 6 |
| Mn 38 | 2.357 | 6.835 | 3.678 | 0.013 | +0.004 | 6, 6, 6 |
| Mn 39 | 2.379 | 9.931 | 5.383 | 0.038 | −0.014 | 6, 6, 6 |
| Mn 40 | 5.504 | 11.738 | 6.362 | 0.227 | +0.092 | 6, 6, 6 |
| Ni 41 | 4.702 | 0.522 | −6.379 | 0.145 | +0.031 | 6, 6, 6 |
| Ni 42 | 7.795 | 11.068 | −0.583 | held |  | 6, 6, 6 |
| Ni 43 | 2.347 | 0.651 | 0.256 | held |  | 6, 6, 6 |
| Ni 44 | 5.481 | 8.438 | 4.556 | 0.040 | +0.020 | 6, 6, 6 |
| Cu 45 | 1.587 | 5.215 | −3.835 | 0.020 | −0.009 | 6, 6, 6 |
| Cu 46 | 4.707 | 6.665 | −3.028 | held |  | 6, 6, 6 |
| Cu 47 | 7.810 | 8.133 | −2.206 | held |  | 6, 6, 6 |
| Cu 48 | 4.688 | 9.596 | −1.396 | held |  | 6, 6, 6 |
| Zn 49 | 3.917 | 11.338 | −6.967 | 0.366 | −0.237 | 6, 4, 4 |
| Zn 50 | 1.588 | 2.203 | −5.488 | 0.050 | −0.021 | 6, 6, 6 |
| Zn 51 | 4.705 | 3.697 | −4.673 | 0.035 | +0.001 | 6, 6, 6 |
| Zn 52 | 5.462 | 2.168 | 1.090 | held |  | 6, 6, 6 |
| Zn 53 | 2.348 | 3.684 | 1.949 | held |  | 6, 6, 6 |
| Zn 54 | 6.297 | 0.897 | 6.955 | 0.351 | −0.186 | 6, 4, 4 |

These are the cut slab's bonds that have an atom within 2 Å of the outermost ones, with the same pairs of atoms after relaxing.

| Bond | Count | Mean and range as cut (Å) | Relaxed (Å) |
| --- | --- | --- | --- |
| Mn–Cl | 8 | 2.522 (2.51 to 2.53) | 2.556 (2.50 to 2.62) |
| Ni–Cl | 7 | 2.408 (2.39 to 2.44) | 2.435 (2.42 to 2.45) |
| Zn–Cl | 11 | 2.464 (2.42 to 2.51) | 2.341 (2.21 to 2.51) |

The surface stress f is the face's pull on the crystal along it. VASP printed these stresses for the slab's lowest point and then for the crystal, where a negative one is tension. x and y are those of the coordinates above, in which the surface cell's edges are (6.228, 0.000) and (2.328, 11.931) Å.

```
  Direction    XX          YY          ZZ          XY          YZ          ZX
  in kB      -0.65676    -0.33760     0.53235    -0.41523    -0.00946     0.57796

  Direction    XX          YY          ZZ          XY          YZ          ZX
  in kB       0.22577     1.63125     1.04588    -0.78649     0.46611     1.35395
```

With the slab's cell of 2302.4 Å³, and the 1129.5 Å³ that its atoms fill in the crystal, f = −0.01 (σ_slab V_slab − σ_crystal V_crystal)/2A in N/m. So f_xx = −0.01 × (−0.657 × 2302.4 − (0.226) × 1129.5)/(2 × 74.31) = 0.12 N/m, and likewise f_yy = 0.18 and f_xy = 0.00. Its principal values are 0.12 and 0.18 N/m. A positive value means that the face would shrink, and each is the mean of the slab's two sides.

At point 1, one step from the lowest, the slab's stress was:

```
  Direction    XX          YY          ZZ          XY          YZ          ZX
  in kB      -2.08408    -1.64330    -0.83178    -0.55654    -0.16270     0.88534
```

That step changes a principal value by at most 0.22 N/m.

At the starting geometry the slab's stress and the crystal's on the finer mesh were:

```
  Direction    XX          YY          ZZ          XY          YZ          ZX
  in kB      -1.95413    -1.51333    -0.70161    -0.55720    -0.16121     0.88554

  Direction    XX          YY          ZZ          XY          YZ          ZX
  in kB       0.45485     1.86108     1.27555    -0.78484     0.46831     1.35415
```

There f_xx, f_yy and f_xy are 0.34, 0.38 and 0.03 N/m on the usual mesh, and 0.34, 0.38 and 0.03 on the finer. The largest change of a principal value is 0.00 N/m.

The error bar of this face's principal stresses, in N/m, is 0.215 for the last step and 0.003 for the mesh, which combine as √(0.215² + 0.003²) = 0.215. It leaves out the thickness and the held atoms.

By Tersoff and Hamann's rule, an STM's current follows the density of the states between the Fermi level and the bias, at the tip. The tip is set to follow the density that those states have on average 2.5 Å above the outermost atom, or 8 times their largest near 5 Å if that is more. From VASP's partial densities the program returned:

| States | Window on the slab's zero (eV) | Levels in it | Density followed (e/Å³) | Lowest and highest tip (Å) | Corrugation (Å) |
| --- | --- | --- | --- | --- | --- |
| filled | −3.07 to −2.56 | 35 | 8.78e−06 | −1.35 and 3.29 | 4.64 |

The tip is kept between −2.0 and 5 Å. An image that rests on few levels depends on the k-mesh. A crystal with a gap would have to be doped, or be a thin film on a conductor, to be imaged.

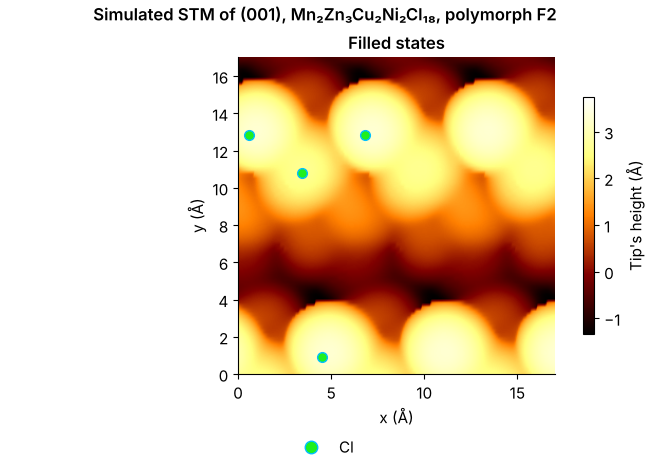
The (001) slab's upper side in a simulated constant-current STM, from its filled states within 0.5 eV of the gap. Heights are from the outermost atom, and the atoms within 1.2 Å of that are marked in the left half.

#### The (010) face

The slab has 54 atoms in 1 repeat of the crystal, and as cut is 14.4 Å thick between its outermost atoms, with 14.3 Å of vacuum. Its surface cell is 6.228 by 15.694 Å at 95.8°, with an area of 97.25 Å², and its k-mesh is 3×1×1. The cut breaks 8 Zn–Cl bonds in each surface cell. For speed the projectors are applied in real space, here and in the crystal's run. Its two sides differ, so a dipole correction is applied, and the energy is the mean of the two. The 30 atoms nearest the middle are held.

The crystal itself is calculated first, in a cell with the same surface vectors and a 3×1×2 mesh, so that errors of the mesh cancel. VASP printed:

```
  FREE ENERGIE OF THE ION-ELECTRON SYSTEM (eV)
  ---------------------------------------------------
  free  energy   TOTEN  =      -469.99351033 eV

  energy  without entropy=     -469.99351033  energy(sigma->0) =     -469.99351033

 POSITION                                       TOTAL-FORCE (eV/Angst)
 -----------------------------------------------------------------------------------
      1.28496      0.49892      6.83400         0.079328      0.038700      0.033737
      5.66719      5.36063      6.04899         0.019144      0.001197     -0.046565
      4.48547     -0.64817      8.09347        -0.036070     -0.013450      0.089414
      4.45398      1.65740      5.56987        -0.037599      0.082394     -0.005804
      1.85906     14.13567      5.03732        -0.078850     -0.034306     -0.030504
      2.51207      4.15510      7.35212        -0.022425     -0.022896     -0.061392
      3.06842     12.66040     10.76466        -0.065641      0.071666     -0.026252
      2.65708      1.73938     10.05144        -0.025781     -0.076133     -0.068347
      4.29934      6.50932      0.28647         0.026487      0.068527      0.067400
      7.65297     -1.85612      9.44412        -0.029739      0.054952     -0.009395
      5.62862      2.88943      8.78613         0.012970     -0.068418     -0.088533
      5.65400      0.59363     11.31970         0.015274     -0.097542     -0.055364
      4.45377      4.08176      2.98496         0.020204      0.014833      0.064649
      3.41429      0.84803      2.44158         0.017346     -0.044067      0.011331
      1.30459      2.88279      4.28285        -0.024133     -0.011566      0.047765
      1.33435      5.35897      1.54948        -0.013094      0.052681      0.088926
      0.23132      2.02858      1.12250        -0.026888     -0.071644     -0.010449
      6.50343     -0.31029      3.76949         0.039412      0.000281     -0.080613
      0.48507      8.55493      6.55980        -0.038729      0.000197      0.094224
      4.88180     12.98603      6.30190         0.038374     -0.081596      0.021353
      3.55682      7.38832      7.88824        -0.019427      0.046192     -0.012294
      3.56173      9.70268      5.26714         0.039156      0.040266      0.123752
      2.51692      6.57055      4.75739         0.038878     -0.098751      0.014468
      1.69930     11.77601      7.65293         0.029028      0.011256     -0.052890
      3.63600      4.92229     10.63076        -0.014759      0.086902      0.050136
      1.51137      9.51142     10.08904         0.102946     -0.059825     -0.056266
      3.88998     14.26639      0.32414        -0.104981      0.064943      0.063396
      6.73198      6.22029      9.20485         0.023222      0.059973      0.014461
      4.68418     10.58149      8.86486         0.066580      0.022639     -0.064246
      4.60639      8.36867     11.32797         0.105448     -0.058933     -0.056179
      3.82398     12.04123      2.78463        -0.109433      0.097760      0.053213
      2.51351      8.93157      2.26254        -0.023310     -0.098177     -0.119453
      0.50273     10.81671      3.97352         0.020750      0.139388      0.094535
      0.76645     13.13286      1.56889        -0.104603      0.067395      0.063055
     -0.79358      9.98558      0.92243         0.105145     -0.050532     -0.089318
      5.67190      7.74989      3.49518        -0.041681     -0.127411     -0.020623
      4.62093      5.15316      8.32664        -0.006893      0.010984     -0.014764
      1.51493      3.95578      9.65664         0.013312      0.022904     -0.008530
      5.44396      4.29651      0.68219        -0.001271     -0.022380      0.012350
      2.34395      3.08929      2.00671         0.005976     -0.012332      0.010217
      5.47689     -0.48518      5.92794         0.004672     -0.019272     -0.008066
      4.64429      2.75972     10.97416        -0.000077     -0.017123     -0.006297
      4.62360      9.86580      3.12511         0.006040     -0.003095     -0.002223
      1.50404      8.70128      4.40776        -0.002785     -0.006919      0.008082
      0.75849     11.65044      9.77916         0.021211      0.010555     -0.012214
      3.86353     10.52175     11.01386         0.002275     -0.021708      0.021401
      4.63850     12.11711      0.64032        -0.004972      0.028288     -0.015222
      1.51604     10.99412      1.87847         0.016294      0.028498     -0.011717
      2.35821     -1.64707      7.20287        -0.009431      0.003208      0.000524
      5.47192      1.87540      3.35948        -0.013157     -0.032004     -0.009265
      2.36317      0.69874      4.63368         0.006655     -0.027603      0.002999
      4.61855      7.54235      5.69309         0.003045      0.024629     -0.002705
      1.50425      6.35935      6.97236        -0.014664      0.025925      0.012154
      3.88573     12.79609      8.52576        -0.008777      0.000552     -0.018050
 -----------------------------------------------------------------------------------
    total drift:                                0.009218      0.007302     -0.048464
```

Its 54 atoms have −469.9935 eV, or −8.70358 eV each, and its largest force is 0.170 eV/Å. Those leftover forces are taken off the slab's, and the work that they do is added back to its energy, so that only the face moves the atoms.

The slab's point 1:

```
       N       E                     dE             d eps       ncg     rms          rms(c)
DAV:   1    -0.465711421316E+03   -0.46571E+03   -0.13309E+01  4965   0.451E+01    0.517E+00
DAV:   2    -0.465781346556E+03   -0.69925E-01   -0.17380E+00  5175   0.192E+01    0.417E+00
DAV:   3    -0.465807607662E+03   -0.26261E-01   -0.49840E-01  5085   0.149E+01    0.286E+00
DAV:   4    -0.465815101726E+03   -0.74941E-02   -0.21363E-01  4950   0.907E+00    0.151E+00
DAV:   5    -0.465826452272E+03   -0.11351E-01   -0.13513E-01  5235   0.323E+00    0.837E-01
DAV:   6    -0.465823798429E+03    0.26538E-02   -0.36397E-02  4275   0.575E+00    0.313E-01
DAV:   7    -0.465824406233E+03   -0.60780E-03   -0.20189E-02  5280   0.120E+00    0.211E-01
DAV:   8    -0.465824102636E+03    0.30360E-03   -0.39374E-03  5280   0.739E-01    0.181E-01
DAV:   9    -0.465823922798E+03    0.17984E-03   -0.12650E-03  5100   0.363E-01    0.121E-01
DAV:  10    -0.465823719290E+03    0.20351E-03   -0.10731E-03  4905   0.428E-01    0.415E-02
DAV:  11    -0.465823737196E+03   -0.17906E-04   -0.56723E-04  4710   0.201E-01    0.378E-02
DAV:  12    -0.465823735230E+03    0.19665E-05   -0.85793E-05  3135   0.105E-01
   1 F= -.46582374E+03 E0= -.46582374E+03  d E =-.251583E-27  mag=    16.0000

  FREE ENERGIE OF THE ION-ELECTRON SYSTEM (eV)
  ---------------------------------------------------
  free  energy   TOTEN  =      -465.82373523 eV

  energy  without entropy=     -465.82373523  energy(sigma->0) =     -465.82373523

 dipolmoment           0.000000      0.000000     -0.001776 electrons x Angstroem

 POSITION                                       TOTAL-FORCE (eV/Angst)
 -----------------------------------------------------------------------------------
      0.52998      0.00128      7.17303         0.192065      0.000224      0.059212
      1.96388     14.03962      8.40718        -0.107843      0.027769      0.008899
      4.29735      1.63967      8.66405        -0.164951     -0.036164      0.052079
     -0.12292      5.81706      9.35967         0.187790      0.028186      0.125272
     -1.29093     13.06164      9.65943         0.053354     -0.064847      0.040709
      1.23961      0.54633     10.34971         0.121351      0.031601      0.008858
      2.64091      4.05295     10.69926        -0.084182      0.008163     -0.010682
      1.71032     11.75101     11.02869         0.033792      0.040014     -0.042193
      3.55682      7.38832     11.25875        -0.534193     -0.322723     -0.388487
      2.89953     14.96510     11.46398        -0.106902      0.027933     -0.102187
      5.62862      2.88943     12.15664         0.099959      0.007244     -0.135893
      4.68418     10.58149     12.23537         0.094581      0.073363     -0.087695
      0.50360      6.22029     12.57536        -0.036388     -0.029625      0.545571
     -0.16136     13.75715     12.81463        -0.018337     -0.005014      0.072142
      2.65708      1.73938     13.42195        -0.019279     -0.058730     -0.010422
      1.51137      9.51142     13.45955         0.095684     -0.055185     -0.029447
      3.63600      4.92229     14.00127        -0.032893      0.046738      0.053455
      3.06842     12.66040     14.13517        -0.065292      0.064052     -0.047613
      5.65400      0.59363     14.69021         0.030628     -0.055613     -0.067018
      4.60639      8.36867     14.69848         0.107712     -0.040702     -0.042299
      0.39944      3.77727     15.27142         0.019601      0.054358      0.004338
     -0.00992     11.53435     15.30909        -0.096398      0.063914      0.035075
      1.53490      7.25353     15.90738         0.079100      0.022081     -0.196230
      0.97385     14.90981     16.10745         0.026790      0.030052     -0.536935
      3.66283      2.62693     16.53444        -0.094929     -0.020874      0.135532
      3.09493     10.40082     16.55384        -0.110101      0.021786      0.067459
      4.84199      6.19953     17.24749         0.032719     -0.117816      0.044166
      4.15682     13.72926     17.42653         0.513210      0.325525      0.394233
     -0.08115      9.33658     17.76300        -0.110399      0.080726      0.043667
      0.42076      1.45408     17.98993         0.097763     -0.020044      0.026514
      1.82851      4.97531     18.31978        -0.121488     -0.063476      0.023387
      2.78561      8.02716     18.95338         0.031627      0.112504      0.107011
      1.60438     15.29895     19.32385        -0.175183     -0.023251     -0.118746
      5.01810      3.88079     20.01254         0.174557      0.010052     -0.041913
     -0.45300      7.10051     20.25548         0.121135     -0.037696      0.038095
      2.55992      5.52659     21.49647        -0.195428      0.008294     -0.033034
      4.62093      5.15316     11.69715         0.376349      0.490542     -0.475133
      1.51493      3.95578     13.02715         0.047093     -0.020868     -0.028223
      1.54406      1.56447     15.66714        -0.035625      0.010246      0.028474
      4.67243      0.35725     16.99166        -0.388301     -0.500440      0.464972
      3.92485     15.22544      9.24671        -0.000125      0.046772     -0.097299
      4.64429      2.75972     14.34467         0.002525      0.000628      0.008117
      0.70334      7.15097     18.08172        -0.031040      0.011859      0.022700
      3.80477      5.88450     19.44092         0.002540     -0.005573      0.076375
      0.75849     11.65044     13.14967         0.019694     -0.038407      0.048071
      3.86353     10.52175     14.38437         0.002297     -0.024210      0.029500
      0.73860      9.38506     15.62527        -0.004888      0.050422     -0.081440
      3.84452      8.26208     16.86343        -0.045566     -0.036771      0.051940
      2.40200      0.52249      8.28464        -0.033004     -0.110459     -0.007352
      1.70732      6.26549     10.55017        -0.083284     -0.011061     -0.009558
      0.79995     13.95766     10.61030         0.002748     -0.050635     -0.005105
      3.88573     12.79609     11.89627         0.041800      0.025552     -0.071800
     -0.22617     14.85019     18.13924         0.073198     -0.005844     -0.013254
      0.68238      5.02183     20.37642         0.014360      0.035429      0.064133
 -----------------------------------------------------------------------------------
    total drift:                               -0.002832     -0.009091     -0.064776
```

The slab's point 2, which is its lowest:

```
       N       E                     dE             d eps       ncg     rms          rms(c)
DAV:   1    -0.464526119660E+03   -0.46453E+03   -0.85726E+01  4515   0.822E+01    0.319E+00
DAV:   2    -0.465684775474E+03   -0.11587E+01   -0.11106E+01  5040   0.165E+01    0.854E-01
DAV:   3    -0.465819051443E+03   -0.13428E+00   -0.13164E+00  5280   0.703E+00    0.654E-01
DAV:   4    -0.465842859844E+03   -0.23808E-01   -0.24781E-01  5280   0.341E+00    0.578E-01
DAV:   5    -0.465843449392E+03   -0.58955E-03   -0.52870E-02  5235   0.181E+00    0.403E-01
DAV:   6    -0.465842272493E+03    0.11769E-02   -0.23875E-02  5070   0.108E+00    0.146E-01
DAV:   7    -0.465843806704E+03   -0.15342E-02   -0.94942E-03  5145   0.573E-01    0.105E-01
DAV:   8    -0.465844106336E+03   -0.29963E-03   -0.16607E-03  5235   0.320E-01    0.107E-01
DAV:   9    -0.465844120304E+03   -0.13968E-04   -0.39713E-04  5040   0.175E-01    0.926E-02
DAV:  10    -0.465844359438E+03   -0.23913E-03   -0.93781E-04  4725   0.252E-01    0.683E-02
DAV:  11    -0.465844447684E+03   -0.88246E-04   -0.44415E-04  4620   0.136E-01    0.691E-02
DAV:  12    -0.465844429998E+03    0.17686E-04   -0.52407E-05  2880   0.759E-02    0.490E-02
DAV:  13    -0.465844402927E+03    0.27071E-04   -0.32018E-05  2430   0.494E-02    0.241E-02
DAV:  14    -0.465844462299E+03   -0.59372E-04   -0.33926E-04  4170   0.897E-02    0.242E-02
DAV:  15    -0.465844495632E+03   -0.33334E-04   -0.38864E-05  2625   0.768E-02    0.144E-02
DAV:  16    -0.465844518490E+03   -0.22858E-04   -0.25664E-05  2310   0.423E-02    0.821E-03
DAV:  17    -0.465844565132E+03   -0.46641E-04   -0.10282E-05  2085   0.654E-02    0.810E-03
DAV:  18    -0.465844640532E+03   -0.75401E-04   -0.74446E-05  2670   0.795E-02    0.119E-02
DAV:  19    -0.465844654802E+03   -0.14270E-04   -0.26270E-05  2370   0.536E-02
   1 F= -.46584465E+03 E0= -.46584465E+03  d E =-.823571E-12  mag=    16.0000

  FREE ENERGIE OF THE ION-ELECTRON SYSTEM (eV)
  ---------------------------------------------------
  free  energy   TOTEN  =      -465.84465480 eV

  energy  without entropy=     -465.84465480  energy(sigma->0) =     -465.84465480

 dipolmoment           0.000000      0.000000     -0.014164 electrons x Angstroem

 POSITION                                       TOTAL-FORCE (eV/Angst)
 -----------------------------------------------------------------------------------
     -1.03843     15.59892      7.19640         0.020813     -0.005395     -0.066466
      1.97094     14.01605      8.41808        -0.072633     -0.032312     -0.032766
      4.27249      1.60851      8.71326        -0.020272      0.090548     -0.011368
     -0.08362      5.84473      9.36707        -0.000634     -0.010661     -0.017601
     -1.28387     13.05704      9.66586         0.034940     -0.078507      0.018152
      1.24561      0.53362     10.36994         0.070236      0.042223      0.024054
      2.62820      4.05262     10.71962        -0.008147     -0.021396     -0.065922
      1.71770     11.74379     11.03350         0.025771      0.010754     -0.056473
      3.55682      7.38832     11.25875        -0.441586     -0.292082     -0.359440
      2.89953     14.96510     11.46398        -0.099145     -0.005897     -0.070141
      5.62862      2.88943     12.15664         0.089385      0.011294     -0.140935
      4.68418     10.58149     12.23537         0.104398      0.060433     -0.083438
      0.50360      6.22029     12.57536        -0.070945     -0.027340      0.619074
     -0.16136     13.75715     12.81463        -0.010801     -0.023117      0.110182
      2.65708      1.73938     13.42195        -0.015472     -0.064029      0.006272
      1.51137      9.51142     13.45955         0.094854     -0.066218     -0.024865
      3.63600      4.92229     14.00127        -0.022801      0.053034      0.067077
      3.06842     12.66040     14.13517        -0.064669      0.069466     -0.037371
      5.65400      0.59363     14.69021         0.021446     -0.060308     -0.071648
      4.60639      8.36867     14.69848         0.106789     -0.050380     -0.044720
      0.39944      3.77727     15.27142         0.018971      0.061459      0.002923
     -0.00992     11.53435     15.30909        -0.097335      0.071445      0.036731
      1.53490      7.25353     15.90738         0.079419      0.032833     -0.193557
      0.97385     14.90981     16.10745         0.072615      0.019329     -0.633158
      3.66283      2.62693     16.53444        -0.084844     -0.017378      0.153509
      3.09493     10.40082     16.55384        -0.113931      0.024286      0.072175
      4.84199      6.19953     17.24749         0.002740     -0.102026      0.031195
      4.15682     13.72926     17.42653         0.426562      0.286643      0.364489
     -0.08335      9.34168     17.75890        -0.104959      0.091880      0.063845
      0.43879      1.45025     17.97305         0.003605      0.018060      0.072021
      1.81347      4.99963     18.32274        -0.024263     -0.140460     -0.011863
      2.79309      8.03419     18.95758         0.012174      0.137428      0.094366
      1.57126     15.27267     19.31357         0.007994      0.011978      0.022988
      5.03841      3.90472     19.97955         0.016778     -0.092233      0.020768
     -0.43612      7.11186     20.23885         0.022341      0.038336      0.142206
      2.54412      5.54461     21.49292        -0.016419     -0.000162      0.072201
      4.62093      5.15316     11.69715         0.380834      0.478570     -0.439573
      1.51493      3.95578     13.02715         0.030723     -0.024000      0.012307
      1.54406      1.56447     15.66714        -0.022045      0.018242     -0.012370
      4.67243      0.35725     16.99166        -0.375553     -0.483839      0.441355
      3.92954     15.22599      9.24897         0.015699     -0.028048      0.004388
      4.64429      2.75972     14.34467         0.001762      0.002599      0.006038
      0.69858      7.16029     18.08147         0.018141     -0.011989     -0.016985
      3.80501      5.89966     19.44512        -0.012022      0.018033     -0.001096
      0.75849     11.65044     13.14967         0.013294     -0.045634      0.073037
      3.86353     10.52175     14.38437         0.002799     -0.023417      0.029601
      0.73860      9.38506     15.62527         0.001956      0.054186     -0.103332
      3.84452      8.26208     16.86343        -0.047675     -0.036024      0.040845
      2.40239      0.47231      8.31351         0.003946     -0.013539     -0.010388
      1.71729      6.27438     10.56300        -0.011808      0.022283      0.017878
      0.80660     13.93478     10.61761        -0.011248      0.012344     -0.002367
      3.88573     12.79609     11.89627         0.052242      0.038458     -0.060727
     -0.23007     14.83555     18.12175        -0.011603     -0.028301     -0.025863
      0.68271      5.03742     20.38789         0.007586      0.008549     -0.025245
 -----------------------------------------------------------------------------------
    total drift:                               -0.002710      0.009962     -0.043613

 magnetization (x)

# of ion       s       p       d       f       tot
--------------------------------------------------
    1        0.003   0.027   0.000   0.000   0.030
    2        0.003   0.025   0.000   0.000   0.028
    3        0.003   0.026   0.000   0.000   0.029
    4        0.002   0.011   0.000   0.000   0.013
    5        0.003   0.026   0.000   0.000   0.029
    6        0.003   0.026   0.000   0.000   0.028
    7        0.005   0.031   0.000   0.000   0.037
    8       -0.003  -0.041   0.000   0.000  -0.045
    9        0.003   0.016   0.000   0.000   0.018
   10        0.003   0.026   0.000   0.000   0.029
   11        0.008   0.057   0.000   0.000   0.065
   12       -0.003  -0.045   0.000   0.000  -0.048
   13        0.005   0.029   0.000   0.000   0.034
   14       -0.003  -0.041   0.000   0.000  -0.044
   15        0.009   0.060   0.000   0.000   0.069
   16       -0.006  -0.098   0.000   0.000  -0.105
   17        0.008   0.060   0.000   0.000   0.069
   18       -0.003  -0.045   0.000   0.000  -0.048
   19        0.009   0.060   0.000   0.000   0.069
   20       -0.006  -0.097   0.000   0.000  -0.103
   21        0.008   0.059   0.000   0.000   0.068
   22       -0.007  -0.098   0.000   0.000  -0.105
   23       -0.006  -0.079   0.000   0.000  -0.085
   24        0.005   0.029   0.000   0.000   0.034
   25        0.008   0.057   0.000   0.000   0.065
   26       -0.006  -0.097   0.000   0.000  -0.103
   27       -0.009  -0.096   0.000   0.000  -0.105
   28        0.003   0.016   0.000   0.000   0.018
   29       -0.006  -0.080   0.000   0.000  -0.086
   30        0.005   0.031   0.000   0.000   0.036
   31       -0.005  -0.052   0.000   0.000  -0.057
   32       -0.009  -0.096   0.000   0.000  -0.105
   33        0.002   0.011   0.000   0.000   0.013
   34       -0.003  -0.026   0.000   0.000  -0.029
   35       -0.006  -0.052   0.000   0.000  -0.057
   36       -0.003  -0.027   0.000   0.000  -0.030
   37        0.022   0.019   4.406   0.000   4.447
   38        0.021   0.019   4.399   0.000   4.439
   39        0.021   0.019   4.399   0.000   4.439
   40        0.021   0.019   4.407   0.000   4.448
   41        0.005   0.003   1.693  -0.000   1.701
   42        0.007   0.004   1.685   0.000   1.696
   43       -0.004  -0.002  -1.675   0.000  -1.680
   44       -0.005  -0.002  -1.691   0.000  -1.698
   45        0.003   0.006  -0.680   0.000  -0.671
   46        0.003   0.007  -0.679   0.000  -0.669
   47        0.004   0.008  -0.675   0.000  -0.663
   48        0.004   0.007  -0.681   0.000  -0.671
   49       -0.002  -0.001   0.001   0.000  -0.002
   50        0.002  -0.000   0.002   0.000   0.003
   51       -0.000  -0.000   0.000   0.000  -0.001
   52        0.001   0.001  -0.000   0.000   0.001
   53        0.002  -0.000   0.002   0.000   0.003
   54        0.002   0.001  -0.001   0.000   0.001
--------------------------------------------------
tot          0.119  -0.283  14.911   0.002  14.749
```

For each point the relaxation's driver returned the following. Its force is the largest on a free atom, after the crystal's are taken off.

| Point | Energy (eV) | Work added back (eV) | Largest force (eV/Å) | Surface energy (J/m²) | Expected further fall (J/m²) | Electronic cycles |
| --- | --- | --- | --- | --- | --- | --- |
| 1 | −465.8237 | 0.0358 | 0.241 | 0.3464 | 0.0023 | 12 |
| 2 | −465.8447 | 0.0309 | 0.030 | 0.3443 | 0.0001 | 19 |

At the lowest point, γ = (E_slab + W − N e_crystal)/2A = (−465.8447 + (0.0309) − 54 × (−8.70358))/(2 × 97.25) = 0.02149 eV/Å², or 0.344 J/m². PET-OMat gave 0.312. The largest force on a held atom is 0.75 eV/Å. The relaxation ends here, since the forces on free atoms are under 0.04 eV/Å.

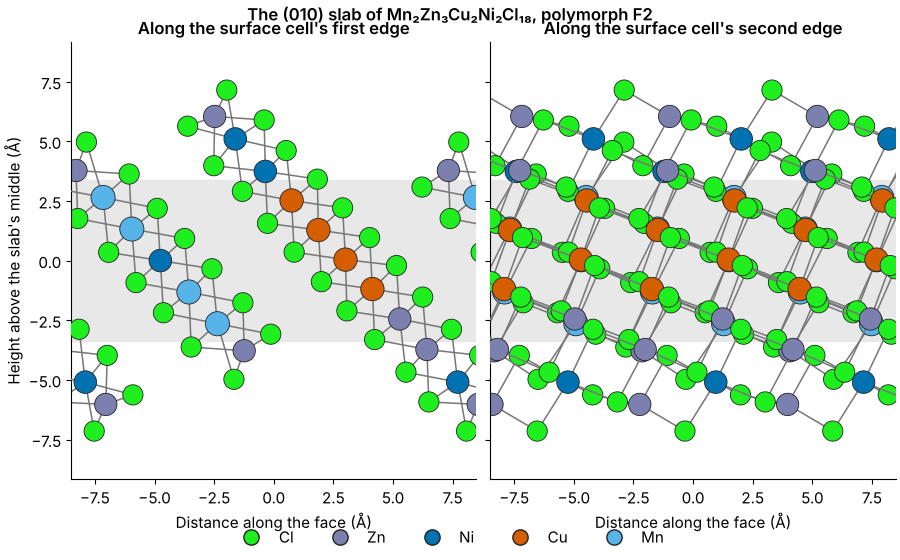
The (010) slab at its lowest point in DFT, seen edge on from two directions, with vacuum above and below. The grey band spans the atoms that were held where the crystal has them.

To test the thickness, the same cut is relaxed in PET-OMat with more repeats and a deeper skin of free atoms, in the cut's own symmetry. It returned:

| Atoms | Thickness (Å) | Energy (eV) | Crystal's energy per atom (eV) | γ (J/m²) |
| --- | --- | --- | --- | --- |
| 54 | 14.40 | −199.9826 | −3.773637 | 0.3125 |
| 108 | 26.02 | −404.2635 | −3.773637 | 0.2710 |
| 162 | 37.63 | −608.0536 | −3.773637 | 0.2698 |

Once relaxed it has Cl outermost. The atom that moved most is Cl 33, by 0.69 Å. The atoms are numbered in the order of VASP's output. In the table x and y lie in the face and z is the height above the slab's middle, all in Å. The move is from the atom's place in the crystal, and a positive outward move is away from the middle. Neighbours are counted out to the bonds' cutoffs.

| Atom | x | y | z | Move | Outward | Neighbours in the crystal, as cut and relaxed |
| --- | --- | --- | --- | --- | --- | --- |
| Cl 1 | −1.038 | 15.599 | −7.146 | 0.406 | −0.056 | 3, 2, 2 |
| Cl 2 | 1.971 | 14.016 | −5.924 | 0.164 | −0.010 | 3, 3, 3 |
| Cl 3 | 4.272 | 1.609 | −5.629 | 0.295 | +0.227 | 3, 2, 2 |
| Cl 4 | 6.145 | 5.845 | −4.975 | 0.682 | +0.052 | 3, 2, 2 |
| Cl 5 | 4.945 | 13.057 | −4.677 | 0.095 | +0.007 | 3, 3, 3 |
| Cl 6 | 1.246 | 0.534 | −3.972 | 0.174 | −0.165 | 3, 3, 3 |
| Cl 7 | 2.628 | 4.053 | −3.623 | 0.155 | +0.003 | 3, 3, 3 |
| Cl 8 | 1.718 | 11.744 | −3.309 | 0.038 | −0.010 | 3, 3, 3 |
| Cl 9 | 3.557 | 7.388 | −3.084 | held |  | 3, 2, 2 |
| Cl 10 | 2.900 | 14.965 | −2.878 | held |  | 3, 3, 3 |
| Cl 11 | 5.629 | 2.889 | −2.186 | held |  | 3, 3, 3 |
| Cl 12 | 4.684 | 10.581 | −2.107 | held |  | 3, 3, 3 |
| Cl 13 | 0.504 | 6.220 | −1.767 | held |  | 3, 3, 3 |
| Cl 14 | −0.161 | 13.757 | −1.528 | held |  | 3, 3, 3 |
| Cl 15 | 2.657 | 1.739 | −0.920 | held |  | 3, 3, 3 |
| Cl 16 | 1.511 | 9.511 | −0.883 | held |  | 3, 3, 3 |
| Cl 17 | 3.636 | 4.922 | −0.341 | held |  | 3, 3, 3 |
| Cl 18 | 3.068 | 12.660 | −0.207 | held |  | 3, 3, 3 |
| Cl 19 | 5.654 | 0.594 | 0.348 | held |  | 3, 3, 3 |
| Cl 20 | 4.606 | 8.369 | 0.356 | held |  | 3, 3, 3 |
| Cl 21 | 0.399 | 3.777 | 0.929 | held |  | 3, 3, 3 |
| Cl 22 | −0.010 | 11.534 | 0.967 | held |  | 3, 3, 3 |
| Cl 23 | 1.535 | 7.254 | 1.565 | held |  | 3, 3, 3 |
| Cl 24 | 0.974 | 14.910 | 1.765 | held |  | 3, 3, 3 |
| Cl 25 | 3.663 | 2.627 | 2.192 | held |  | 3, 3, 3 |
| Cl 26 | 3.095 | 10.401 | 2.211 | held |  | 3, 3, 3 |
| Cl 27 | 4.842 | 6.200 | 2.905 | held |  | 3, 3, 3 |
| Cl 28 | 4.157 | 13.729 | 3.084 | held |  | 3, 2, 2 |
| Cl 29 | −0.083 | 9.342 | 3.417 | 0.035 | −0.011 | 3, 3, 3 |
| Cl 30 | 0.439 | 1.450 | 3.631 | 0.153 | +0.003 | 3, 3, 3 |
| Cl 31 | 1.813 | 5.000 | 3.980 | 0.164 | −0.157 | 3, 3, 3 |
| Cl 32 | 2.793 | 8.034 | 4.615 | 0.063 | −0.001 | 3, 3, 3 |
| Cl 33 | 3.157 | −0.341 | 4.971 | 0.686 | +0.046 | 3, 2, 2 |
| Cl 34 | 5.038 | 3.905 | 5.637 | 0.313 | +0.237 | 3, 2, 2 |
| Cl 35 | −0.436 | 7.112 | 5.896 | 0.172 | −0.013 | 3, 3, 3 |
| Cl 36 | 2.544 | 5.545 | 7.151 | 0.391 | −0.052 | 3, 2, 2 |
| Mn 37 | 4.621 | 5.153 | −2.645 | held |  | 6, 6, 6 |
| Mn 38 | 1.515 | 3.956 | −1.315 | held |  | 6, 6, 6 |
| Mn 39 | 1.544 | 1.564 | 1.325 | held |  | 6, 6, 6 |
| Mn 40 | 4.672 | 0.357 | 2.649 | held |  | 6, 6, 6 |
| Ni 41 | 3.930 | 15.226 | −5.093 | 0.116 | +0.049 | 6, 6, 6 |
| Ni 42 | 4.644 | 2.760 | 0.002 | held |  | 6, 6, 6 |
| Ni 43 | 0.699 | 7.160 | 3.739 | 0.046 | −0.029 | 6, 6, 6 |
| Ni 44 | 3.805 | 5.900 | 5.103 | 0.091 | +0.052 | 6, 6, 6 |
| Cu 45 | 0.758 | 11.650 | −1.193 | held |  | 6, 6, 6 |
| Cu 46 | 3.864 | 10.522 | 0.042 | held |  | 6, 6, 6 |
| Cu 47 | 0.739 | 9.385 | 1.283 | held |  | 6, 6, 6 |
| Cu 48 | 3.845 | 8.262 | 2.521 | held |  | 6, 6, 6 |
| Zn 49 | 2.402 | 0.472 | −6.029 | 0.385 | −0.309 | 6, 4, 4 |
| Zn 50 | 1.717 | 6.274 | −3.779 | 0.318 | −0.220 | 6, 4, 4 |
| Zn 51 | 0.807 | 13.935 | −3.725 | 0.064 | −0.044 | 6, 6, 6 |
| Zn 52 | 3.886 | 12.796 | −2.446 | held |  | 6, 6, 6 |
| Zn 53 | −0.230 | 14.836 | 3.779 | 0.320 | −0.223 | 6, 4, 4 |
| Zn 54 | 0.683 | 5.037 | 6.046 | 0.370 | −0.290 | 6, 4, 4 |

These are the cut slab's bonds that have an atom within 2 Å of the outermost ones, with the same pairs of atoms after relaxing.

| Bond | Count | Mean and range as cut (Å) | Relaxed (Å) |
| --- | --- | --- | --- |
| Ni–Cl | 7 | 2.406 (2.38 to 2.44) | 2.433 (2.41 to 2.46) |
| Zn–Cl | 9 | 2.464 (2.43 to 2.50) | 2.315 (2.22 to 2.49) |

No surface stress is taken from this slab, since a held atom is under more than 0.5 eV/Å or has lost a neighbour.

By Tersoff and Hamann's rule, an STM's current follows the density of the states between the Fermi level and the bias, at the tip. The tip is set to follow the density that those states have on average 2.5 Å above the outermost atom, or 8 times their largest near 5 Å if that is more. From VASP's partial densities the program returned:

| States | Window on the slab's zero (eV) | Levels in it | Density followed (e/Å³) | Lowest and highest tip (Å) | Corrugation (Å) |
| --- | --- | --- | --- | --- | --- |
| filled | −3.92 to −3.41 | 18 | 7.95e−06 | −1.85 and 2.00 | at least 3.85 |

The tip is kept between −2.0 and 5 Å. An image that rests on few levels depends on the k-mesh. A crystal with a gap would have to be doped, or be a thin film on a conductor, to be imaged.

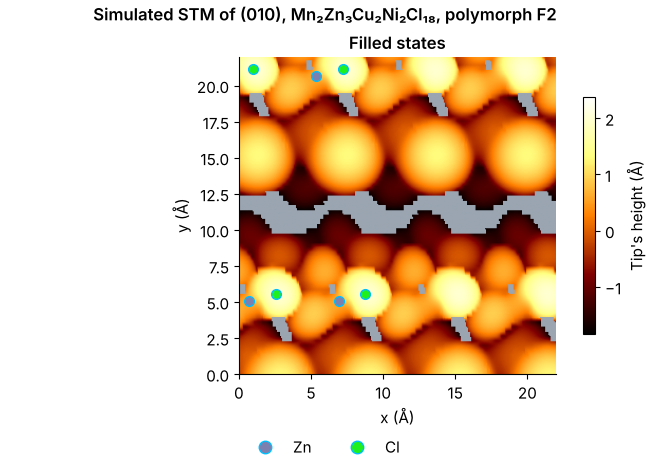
The (010) slab's upper side in a simulated constant-current STM, from its filled states within 0.5 eV of the gap. Heights are from the outermost atom, and the atoms within 1.2 Å of that are marked in the left half. In the grey areas the tip came within 1.5 Å of an atom, or within 0.15 Å of its lowest allowed height, before it reached that current, and gaps of under about 1 Å between such areas are grey too.

### What the slabs give

| Face | DFT (J/m²) | PET-OMat (J/m²) | Ratio | 2γ in DFT (meV/Å²) |
| --- | --- | --- | --- | --- |
| (0 1 −2) | 0.114 | 0.120 | 0.95 | 14.3 |
| (001) | 0.244 | 0.224 | 1.09 | 30.5 |
| (010) | 0.344 | 0.312 | 1.10 | 43.0 |

The errors of (0 1 −2) in J/m² are 0.000 for further relaxation, 0.000 for the thickness and 0.000 for the mesh, which combine as √(0.000² + 0.000² + 0.000²) = 0.000 (rounded up to 0.01). The errors of (001) in J/m² are 0.000 for further relaxation, 0.001 for the thickness and 0.000 for the mesh, which combine as √(0.000² + 0.001² + 0.000²) = 0.001 (rounded up to 0.01). The errors of (010) in J/m² are 0.000 for further relaxation, 0.043 for the thickness and 0.000 for the mesh, which combine as √(0.000² + 0.043² + 0.000²) = 0.043. The mesh's was found on (001), and is taken for every face. The error bars cover further relaxation, the thickness and the mesh. They don't cover any difference between the slab's and the crystal's filling of the orbitals or the functional's own error.

The least work that parts the crystal along (0 1 −2) is that of making two faces, 2γ = 0.229 J/m². A real crack takes more. Since that cut breaks no bond of the first shells, it is also the energy of peeling thick flakes apart there.

### Other orderings of this polymorph

Each of these is ranked in the same way, and the faces below are calculated in DFT. Its indices refer to its own conventional cell, so they needn't name the same plane.

#### S1056

It stands for 18% of the weight, and its P1 cell has a = 10.472, b = 10.830 and c = 12.202 Å, α = 107.6°, β = 106.8° and γ = 108.6°. In PET-OMat its faces have (0 1 −2) 0.119, (0 1 −1) 0.193, (001) 0.226, (0 2 −1) 0.253, (010) 0.262, (100) 0.281, (1 −1 1) 0.297, (1 1 −1) 0.339, (1 −1 0) 0.339, (1 0 −1) 0.341, (−1 1 1) 0.345 and (011) 0.513 J/m².

##### The (0 1 −2) face of S1056

The slab has 108 atoms in 2 repeats of the crystal, and as cut is 8.7 Å thick between its outermost atoms, with 14.3 Å of vacuum. Its surface cell is 10.472 by 18.692 Å at 90.1°, with an area of 195.74 Å², and its k-mesh is 3×2×1. The cut breaks no bond of the crystal's first shells. For speed the projectors are applied in real space, here and in the crystal's run. Its two sides differ, so a dipole correction is applied, and the energy is the mean of the two. The 36 atoms nearest the middle are held.

The crystal itself is calculated first, in a cell with the same surface vectors and a 3×2×4 mesh, so that errors of the mesh cancel. VASP printed:

```
  FREE ENERGIE OF THE ION-ELECTRON SYSTEM (eV)
  ---------------------------------------------------
  free  energy   TOTEN  =      -469.86841689 eV

  energy  without entropy=     -469.86841689  energy(sigma->0) =     -469.86841689

 POSITION                                       TOTAL-FORCE (eV/Angst)
 -----------------------------------------------------------------------------------
      7.07449      9.07426      1.64842        -0.048377      0.061329     -0.101862
      3.66645     -1.36045      4.31753         0.005862      0.093918      0.063181
      5.30132      6.09543      1.57793        -0.066616      0.052040     -0.110438
      1.74421     -4.37963      4.30337        -0.007110      0.007306      0.086996
      3.51074      3.20716      1.44261        -0.075416     -0.077562     -0.056053
     -0.08562     11.13359      4.21279         0.032156     -0.008947      0.052943
      1.83686     -0.04794      1.57818        -0.029092      0.013759     -0.049854
     -1.72707      7.86551      4.33417         0.001517      0.127495      0.127696
      0.00902     15.46496      1.48909         0.002386     -0.007693     -0.087173
      6.97223      4.97030      4.20490        -0.012275     -0.011880      0.177521
      8.56374     12.43830      1.47804        -0.010175     -0.092627     -0.065952
      5.15994      2.00716      4.15322         0.036985     -0.064681      0.098038
     -0.10514      9.12895      1.62994         0.044145      0.057625     -0.098379
      6.88192     -1.11578      4.20155         0.002007      0.052150      0.056215
      8.74045      6.03282      1.61613         0.002064      0.004500     -0.187506
      5.42474     -4.54726      4.30009         0.006559      0.085830      0.070189
      6.99126      3.08020      1.53899        -0.003996     -0.085612     -0.122034
      3.48139     11.11972      4.31766         0.001219     -0.040525      0.026287
      5.13207      0.10395      1.49681         0.049184     -0.065544     -0.045550
      1.70109      8.07777      4.24586         0.066203      0.037607      0.052599
      3.58360     15.44432      1.57403        -0.004185     -0.016229     -0.072823
      0.01656      4.97899      4.21039         0.077820     -0.045526      0.108023
      1.76137     12.19162      1.50873         0.003305     -0.050349     -0.059439
     -1.77082      1.97585      4.21387         0.000158     -0.070923      0.045968
      3.53504      9.17411      1.56413        -0.003355     -0.007127      0.007039
     -0.01472     -1.11500      4.29054        -0.003929      0.047612      0.057652
      1.68574      6.17655      1.52618         0.063078     -0.036250     -0.055476
     -1.83222     -4.36033      4.21891         0.003142      0.018718      0.074449
     -0.02361      3.00215      1.54902         0.068169     -0.037720     -0.057179
      7.09689     10.99365      4.30251        -0.047367      0.060201      0.041792
      8.74508     -0.03467      1.49040        -0.002662      0.044085     -0.028103
      5.27591      8.02688      4.28361        -0.067063      0.039714      0.054009
      6.79967     15.64006      1.48849        -0.007546     -0.084425     -0.069166
      3.51501      5.02351      4.21981        -0.070692      0.039653      0.054075
      5.34608     12.20971      1.59475        -0.006058     -0.052423     -0.060864
      1.85426      1.88545      4.19961        -0.044183      0.029184      0.034872
      1.80417     -2.21153      2.96703        -0.026774     -0.015292     -0.016823
     -0.05124     13.29835      2.82356         0.030199      0.003320      0.023144
      3.52954     13.27673      2.95187        -0.032501     -0.013359     -0.041752
      8.69339     -2.19200      2.84408         0.030408      0.011469      0.028536
      7.02027      7.03081      2.95930        -0.036467     -0.031882     -0.013613
      5.22712      4.04802      2.84745         0.031299      0.006489      0.009076
     -0.02610      7.05067      2.94239         0.012862     -0.011644     -0.023443
     -1.74352      4.00701      2.89272         0.012601     -0.017016      0.025536
     -1.75280     10.07812      2.96803         0.013246     -0.000306      0.010258
      3.50682      0.99033      2.84332         0.010512      0.020321      0.013705
      5.25182     -2.19993      2.89965         0.009546     -0.013864      0.015607
      6.97518     13.28620      2.89185        -0.003851     -0.002705     -0.001491
      1.74909     10.13959      2.91528         0.017454      0.015289     -0.002275
      6.95306      0.96943      2.79031         0.005565      0.019739      0.014511
      5.28164     10.12183      3.01347        -0.005631      0.013251     -0.027832
      3.49624      7.08322      2.90416        -0.014526      0.012456     -0.021767
      1.77348      4.05389      2.79863        -0.014919      0.001155      0.020199
      0.00765      0.94357      2.89677         0.005121     -0.014100      0.026730
 -----------------------------------------------------------------------------------
    total drift:                                0.061183     -0.010308      0.058210
```

Its 54 atoms have −469.8684 eV, or −8.70127 eV each, and its largest force is 0.188 eV/Å. Those leftover forces are taken off the slab's, and the work that they do is added back to its energy, so that only the face moves the atoms.

The slab's point 1:

```
       N       E                     dE             d eps       ncg     rms          rms(c)
DAV:   1    -0.936434596061E+03   -0.93643E+03   -0.25722E+01 18735   0.376E+01    0.671E+00
DAV:   2    -0.936740180054E+03   -0.30558E+00   -0.37423E+00 18360   0.174E+01    0.539E+00
DAV:   3    -0.936890692110E+03   -0.15051E+00   -0.17182E+00 20100   0.121E+01    0.359E+00
DAV:   4    -0.936925923139E+03   -0.35231E-01   -0.39312E-01 17670   0.711E+00    0.222E+00
DAV:   5    -0.936958973495E+03   -0.33050E-01   -0.40694E-01 20475   0.391E+00    0.842E-01
DAV:   6    -0.936961511460E+03   -0.25380E-02   -0.87623E-02 17715   0.419E+00    0.476E-01
DAV:   7    -0.936961407790E+03    0.10367E-03   -0.35795E-02 19875   0.141E+00    0.355E-01
DAV:   8    -0.936960740296E+03    0.66749E-03   -0.99940E-03 19380   0.826E-01    0.287E-01
DAV:   9    -0.936960725342E+03    0.14954E-04   -0.46716E-03 15735   0.903E-01    0.162E-01
DAV:  10    -0.936961184510E+03   -0.45917E-03   -0.52664E-03 19755   0.363E-01    0.680E-02
DAV:  11    -0.936961383339E+03   -0.19883E-03   -0.11266E-03 18645   0.266E-01    0.527E-02
DAV:  12    -0.936961425021E+03   -0.41682E-04   -0.28154E-04 12675   0.149E-01    0.387E-02
DAV:  13    -0.936961341178E+03    0.83843E-04   -0.63029E-05  9000   0.115E-01    0.187E-02
DAV:  14    -0.936961405966E+03   -0.64788E-04   -0.15447E-04 10350   0.733E-02    0.119E-02
DAV:  15    -0.936961425589E+03   -0.19622E-04   -0.36885E-05  8520   0.977E-02
   1 F= -.93696143E+03 E0= -.93696143E+03  d E =-.430899E-25  mag=    64.0000

  FREE ENERGIE OF THE ION-ELECTRON SYSTEM (eV)
  ---------------------------------------------------
  free  energy   TOTEN  =      -936.96142559 eV

  energy  without entropy=     -936.96142559  energy(sigma->0) =     -936.96142559

 dipolmoment           0.000000      0.000000      0.018287 electrons x Angstroem

 POSITION                                       TOTAL-FORCE (eV/Angst)
 -----------------------------------------------------------------------------------
      3.51421      3.21682      7.12217        -0.065009     -0.080376     -0.026662
      8.55880     12.44907      7.16537         0.002487     -0.087835     -0.045929
      6.79524     15.65010      7.17424        -0.002466     -0.077025     -0.047642
      0.01254     15.47060      7.15513         0.013256     -0.005792     -0.019454
      8.70861     18.65968      7.16976         0.002754      0.051289      0.017518
      5.13198      0.10830      7.18301         0.047143     -0.051471     -0.022217
      1.75941     12.18555      7.19085         0.012916     -0.049453     -0.005757
      1.68847      6.17809      7.21943         0.051977     -0.038888     -0.018516
      6.99073      3.07895      7.22849         0.003590     -0.079055     -0.090202
     10.44478      3.01005      7.23321         0.066358     -0.033948     -0.027294
      3.53440      9.16667      7.25405        -0.001578     -0.010275      0.051023
      3.57780     15.44945      7.26089        -0.001511     -0.025318     -0.034615
      5.30284      6.09525      7.27044        -0.050406      0.049180     -0.081203
      1.79592     18.65221      7.26436        -0.023752      0.013761     -0.013492
      5.34389     12.20847      7.29736        -0.002574     -0.060418     -0.041832
      8.73795      6.03695      7.31753         0.000763     -0.002903     -0.201878
     10.36685      9.12563      7.33662         0.044952      0.052545     -0.093605
      7.07344      9.07382      7.35373        -0.040791      0.053841     -0.093439
      5.15994      2.00716      9.85061         0.031348     -0.067511      0.081459
      1.85426      1.88545      9.89699        -0.038686      0.032144     -0.000998
      6.84558     17.57624      9.89894         0.017598      0.052034      0.039594
      6.97223      4.97030      9.90229        -0.020867     -0.031039      0.184770
      0.01656      4.97899      9.90778         0.087877     -0.064597      0.094209
     10.38645     11.13359      9.91018         0.043404      0.020289      0.063579
      8.70124      1.97585      9.91126         0.008896     -0.081173      0.025711
      8.60351     14.33170      9.91630         0.030880      0.037079      0.052538
      3.51501      5.02351      9.91719        -0.066807      0.027145      0.055146
      1.70109      8.07777      9.94325         0.085372      0.033054      0.087962
      5.27591      8.02688      9.98100        -0.082412      0.031312      0.087564
     10.42101     17.57703      9.98793        -0.011309      0.036511      0.031127
      5.38840     14.14476      9.99747         0.005076      0.105235      0.078638
      7.09689     10.99365      9.99990        -0.044362      0.075796      0.075149
      1.70787     14.31240     10.00076        -0.021193      0.010792      0.066413
      3.63011     17.33157     10.01492         0.006857      0.092774      0.050370
      3.48139     11.11972     10.01505        -0.008336     -0.038467      0.040977
      8.74500      7.86551     10.03156         0.005506      0.120975      0.171508
      0.02016     13.41419     12.91678        -0.069584     -0.069937     -0.094378
      5.10950      3.95331     12.95221        -0.003791     -0.090464     -0.055592
      3.34543      7.15506     12.96266        -0.004258     -0.096630     -0.072215
      7.02685      6.97997     12.96326         0.022822     -0.007102     -0.077806
      5.25450     10.17236     12.96457         0.008940      0.047041     -0.039622
      1.64149     10.31098     12.97098         0.052381     -0.077648     -0.071278
      8.77920      3.70662     12.98290         0.016424     -0.036682     -0.031888
      8.66723     16.38357     13.00035         0.073922     -0.019944     -0.053277
      3.50069     13.28723     13.01316         0.006783     -0.080538     -0.147513
      6.95788     13.20917     13.02319         0.056216     -0.040006     -0.098410
      0.08080      0.68912     13.03830        -0.003116     -0.004344      0.024977
      0.12936      6.95933     13.04821        -0.026816     -0.039746     -0.042359
      1.81075     16.30246     13.05210        -0.069423      0.070838     -0.118867
      8.81835     10.15909     13.05235        -0.038612     -0.011593     -0.060649
      1.89184      3.72471     13.06892        -0.023430     -0.051743     -0.037955
      5.24987     16.23985     13.09030        -0.005188      0.015055     -0.194133
      6.91269      0.64395     13.10411         0.047495      0.060469     -0.058419
      3.62025      0.58927     13.12259        -0.046644      0.065263     -0.086014
      1.66834     12.21456     15.61894         0.038342     -0.060745      0.095714
      8.83268     12.09490     15.66758        -0.032398      0.034701      0.022480
      3.39430      9.09233     15.67326        -0.006205      0.057986      0.034628
      3.47809     15.17899     15.67979        -0.006518     -0.016261      0.166957
      6.99831     15.18474     15.68043         0.077385     -0.039617      0.099446
      6.93599      2.64206     15.69877         0.036293     -0.005950      0.015014
      5.21294     12.19114     15.69518        -0.005296     -0.061673      0.011209
      5.15547      5.84377     15.70096         0.001164      0.025208      0.037991
      0.02709     15.22627     15.70030        -0.059987      0.036630      0.028222
      8.68764     18.27627     15.73299         0.063480      0.035455      0.016496
      1.78331     18.23427     15.77202        -0.060217      0.032040      0.004318
      6.96429      9.09821     15.78029         0.001519      0.046124      0.004060
      1.93991      5.64715     15.78813        -0.001036      0.085184      0.049201
      3.64227      2.50465     15.78757        -0.040645      0.047344      0.017435
      8.71803      5.82444     15.81359        -0.003780     -0.001309      0.006384
      0.17643      8.83753     15.79712         0.005187      0.093859      0.051561
      0.02629      2.63155     15.80868        -0.001976     -0.044628     -0.019327
      5.24940     18.06537     15.81902         0.008593      0.127109      0.112028
     10.42212     13.29819      8.51860         0.024525      0.017659     -0.042609
      8.65783     16.49998      8.53615         0.037505      0.014758     -0.023285
      3.52871     13.27796      8.65171        -0.041960     -0.014671     -0.085957
      1.76638     16.48073      8.66652        -0.049035      0.006417     -0.074650
      6.96949      4.81439     14.29523         0.035147     -0.011766      0.084844
      5.20444      8.01436     14.31686         0.037654      0.015506      0.068737
      0.07301      4.79192     14.43288        -0.035488     -0.009499      0.025626
      8.78198      7.99376     14.44341        -0.034825     -0.012709      0.027369
      5.22543      4.04762      8.54103         0.005090      0.025086     -0.020252
      8.72701      4.00538      8.58933         0.021886     -0.005856      0.008169
     10.44969      7.04868      8.64385         0.006769     -0.030011     -0.034206
      7.01780      7.02886      8.66206        -0.003250     -0.021715     -0.027285
      1.73725     14.25635     14.31824        -0.005519      0.017360      0.040576
      5.23765     14.21526     14.36581         0.023699     -0.008943      0.018056
      6.95360     17.25645     14.42117        -0.016259     -0.010459     -0.007277
      3.52900     17.23842     14.43674        -0.010448     -0.023460      0.024655
      3.50877      0.98891      8.53849         0.012104      0.016950     -0.030975
      6.97725     13.27902      8.59754        -0.011846      0.018990     -0.044255
      5.21628     16.48830      8.59937        -0.044044      0.010999     -0.048890
      8.72041     10.07301      8.67545         0.004399     -0.034557     -0.018693
      0.01413     11.20021     14.31053        -0.005215      0.034651      0.039307
      3.52070      4.80434     14.36374         0.014225     -0.027685      0.054726
      1.75971      8.01225     14.36754         0.003083     -0.006291      0.050622
      5.26397      1.59632     14.44485        -0.002782     -0.016602      0.031040
      6.95024      0.96836      8.48614         0.026002      0.019573     -0.022550
      1.77871      4.05332      8.49169        -0.027535      0.006238     -0.041130
      0.00530      0.94590      8.59654        -0.013925      0.014675     -0.035757
      3.49655      7.07983      8.60257        -0.021386     -0.001985     -0.046514
      1.75347     10.13787      8.61974        -0.003910     -0.023358     -0.049754
      5.27804     10.11817      8.71870        -0.001301     -0.009193     -0.084073
      3.46577     11.18061     14.25826         0.001777     -0.007840      0.067358
      8.75494     14.26404     14.26483        -0.022368      0.025811      0.064295
      6.98649     11.15264     14.36435         0.000872      0.030776      0.070334
      0.01049     17.28985     14.37657         0.005452     -0.008608      0.043966
      8.76855      1.65129     14.38714         0.006882     -0.010758      0.056937
      1.83054      1.63505     14.48920        -0.010953     -0.013443      0.032554
 -----------------------------------------------------------------------------------
    total drift:                               -0.046746     -0.082762      0.010572
```

The slab's point 2, which is its lowest:

```
       N       E                     dE             d eps       ncg     rms          rms(c)
DAV:   1    -0.928392878359E+03   -0.92839E+03   -0.18813E+02 15060   0.233E+02    0.787E+00
DAV:   2    -0.936458459082E+03   -0.80656E+01   -0.85332E+01 21030   0.253E+01    0.168E+00
DAV:   3    -0.936878946181E+03   -0.42049E+00   -0.46993E+00 20985   0.134E+01    0.127E+00
DAV:   4    -0.936952708418E+03   -0.73762E-01   -0.73820E-01 21105   0.501E+00    0.110E+00
DAV:   5    -0.936958547486E+03   -0.58391E-02   -0.13478E-01 20865   0.276E+00    0.863E-01
DAV:   6    -0.936949908458E+03    0.86390E-02   -0.27778E-02 19320   0.202E+00    0.301E-01
DAV:   7    -0.936953120928E+03   -0.32125E-02   -0.42444E-02 21000   0.104E+00    0.120E-01
DAV:   8    -0.936954247791E+03   -0.11269E-02   -0.97539E-03 20505   0.597E-01    0.128E-01
DAV:   9    -0.936954464005E+03   -0.21621E-03   -0.22321E-03 19650   0.258E-01    0.138E-01
DAV:  10    -0.936954514415E+03   -0.50410E-04   -0.50112E-04 15210   0.135E-01    0.146E-01
DAV:  11    -0.936954472575E+03    0.41841E-04   -0.15821E-04 11235   0.284E-01    0.107E-01
DAV:  12    -0.936954534386E+03   -0.61811E-04   -0.54171E-04 14535   0.443E-01    0.762E-02
DAV:  13    -0.936954658107E+03   -0.12372E-03   -0.74353E-04 17160   0.267E-01    0.556E-02
DAV:  14    -0.936954669847E+03   -0.11740E-04   -0.10614E-04 10665   0.139E-01
   1 F= -.93695467E+03 E0= -.93695467E+03  d E =-.174857E-29  mag=    64.0000

  FREE ENERGIE OF THE ION-ELECTRON SYSTEM (eV)
  ---------------------------------------------------
  free  energy   TOTEN  =      -936.95466985 eV

  energy  without entropy=     -936.95466985  energy(sigma->0) =     -936.95466985

 dipolmoment           0.000000      0.000000      0.017795 electrons x Angstroem

 POSITION                                       TOTAL-FORCE (eV/Angst)
 -----------------------------------------------------------------------------------
      3.51816      3.21612      7.12286        -0.076131     -0.079309     -0.055842
      8.56173     12.45529      7.16527        -0.020403     -0.097610     -0.072558
      6.79290     15.65532      7.17365        -0.006456     -0.079304     -0.075100
      0.01454     15.47471      7.16552        -0.003090     -0.008474     -0.100084
      8.71175     18.66311      7.17421        -0.005134      0.037496     -0.031448
      5.13502      0.11242      7.18307         0.044487     -0.060194     -0.052009
      1.76471     12.18171      7.20217        -0.002887     -0.052746     -0.069740
      1.68686      6.17778      7.22290         0.064369     -0.038917     -0.052897
      6.99287      3.08147      7.23370        -0.008684     -0.091400     -0.122246
     10.44324      3.01490      7.23105         0.068426     -0.041877     -0.051324
      3.53516      9.16019      7.26056        -0.003513     -0.000873      0.006274
      3.57190     15.44552      7.26463         0.001429     -0.010889     -0.080769
      5.30815      6.09474      7.27428        -0.071070      0.050568     -0.110988
      1.79761     18.65577      7.26653        -0.025034      0.014743     -0.053034
      5.34566     12.20595      7.29731        -0.005272     -0.048239     -0.061076
      8.73894      6.03525      7.31263         0.002481      0.006543     -0.177730
     10.36455      9.12084      7.33493         0.044939      0.061445     -0.089120
      7.07643      9.07045      7.35139        -0.050383      0.064856     -0.097606
      5.15994      2.00716      9.85061         0.026099     -0.066198      0.063953
      1.85426      1.88545      9.89699        -0.042882      0.041190     -0.036641
      6.84558     17.57624      9.89894        -0.012864      0.052041     -0.007478
      6.97223      4.97030      9.90229        -0.013459     -0.019200      0.191913
      0.01656      4.97899      9.90778         0.090454     -0.071985      0.087965
     10.38645     11.13359      9.91018         0.026063      0.010987      0.027585
      8.70124      1.97585      9.91126         0.025052     -0.064928      0.024400
      8.60351     14.33170      9.91630         0.024707      0.042430      0.017848
      3.51501      5.02351      9.91719        -0.083190      0.014462      0.042404
      1.70109      8.07777      9.94325         0.070340      0.013806      0.090185
      5.27591      8.02688      9.98100        -0.061930      0.029140      0.078887
     10.42101     17.57703      9.98793        -0.015642      0.058935      0.017838
      5.38840     14.14476      9.99747         0.017576      0.112264      0.039327
      7.09689     10.99365      9.99990        -0.040736      0.064357      0.027431
      1.70787     14.31240     10.00076        -0.029339      0.024464      0.047725
      3.63011     17.33157     10.01492        -0.000634      0.100246      0.018734
      3.48139     11.11972     10.01505        -0.003932     -0.067894      0.017042
      8.74500      7.86551     10.03156         0.014881      0.112244      0.173631
      0.02016     13.41419     12.91678        -0.087256     -0.057379     -0.068385
      5.10950      3.95331     12.95221        -0.012961     -0.098163     -0.024564
      3.34543      7.15506     12.96266        -0.022142     -0.093915     -0.034687
      7.02685      6.97997     12.96326         0.019155     -0.023817     -0.070938
      5.25450     10.17236     12.96457        -0.000060      0.067308     -0.015622
      1.64149     10.31098     12.97098         0.041958     -0.069025     -0.039310
      8.77920      3.70662     12.98290         0.022294     -0.054232     -0.009823
      8.66723     16.38357     13.00035         0.083170     -0.025686     -0.033407
      3.50069     13.28723     13.01316        -0.012417     -0.098428     -0.129841
      6.95788     13.20917     13.02319         0.070599     -0.026088     -0.097772
      0.08080      0.68912     13.03830        -0.003638     -0.028600      0.056635
      0.12936      6.95933     13.04821        -0.018636     -0.044304     -0.020675
      1.81075     16.30246     13.05210        -0.063520      0.068567     -0.097482
      8.81835     10.15909     13.05235        -0.036626      0.016758     -0.042967
      1.89184      3.72471     13.06892        -0.010329     -0.058699      0.011825
      5.24987     16.23985     13.09030        -0.006079      0.024784     -0.208638
      6.91269      0.64395     13.10411         0.040381      0.045273     -0.054142
      3.62025      0.58927     13.12259        -0.049489      0.048266     -0.071825
      1.66756     12.21501     15.62090         0.035902     -0.070755      0.092108
      8.83490     12.10169     15.66764        -0.046554      0.021663      0.032807
      3.39177      9.09123     15.67396         0.003703      0.050701      0.052996
      3.48035     15.17807     15.67846        -0.012534     -0.012548      0.174170
      6.99673     15.18662     15.68029         0.075914     -0.048262      0.102341
      6.93515      2.63853     15.69444         0.026242     -0.015801      0.058376
      5.20829     12.19681     15.69172         0.005589     -0.075527      0.046241
      5.15681      5.84543     15.69610        -0.004494      0.014384      0.083487
      0.03089     15.22328     15.70335        -0.071619      0.042101      0.048570
      8.68867     18.27011     15.72984         0.062153      0.038845      0.052834
      1.78904     18.22787     15.77070        -0.068910      0.043064      0.051659
      6.96344      9.10355     15.76754        -0.003138      0.046716      0.072309
      1.93950      5.64501     15.79018         0.012415      0.084949      0.074320
      3.64038      2.49959     15.78683        -0.040441      0.054116      0.049984
      8.71812      5.82236     15.79612        -0.003888      0.014542      0.105735
      0.17402      8.83688     15.79647         0.010482      0.093406      0.066554
      0.02458      2.62608     15.80561         0.002215     -0.039227      0.028993
      5.25299     18.06541     15.82068        -0.000571      0.127785      0.127182
     10.42376     13.30133      8.50982         0.030817     -0.001895      0.051286
      8.65748     16.50271      8.53600         0.025017     -0.004108      0.034760
      3.53056     13.27473      8.65656        -0.031966     -0.013640     -0.040176
      1.76311     16.48889      8.66329        -0.027674     -0.039215     -0.000313
      6.96915      4.80672     14.30008         0.033954      0.028193      0.003183
      5.20397      8.01562     14.31296         0.025248      0.007991      0.029505
      0.07600      4.78830     14.43906        -0.031025     -0.000778     -0.060557
      8.78042      7.99867     14.44178        -0.020983     -0.027436     -0.017481
      5.22372      4.05128      8.54077         0.029161      0.008208      0.017011
      8.72724      4.00954      8.58990         0.013119     -0.015673      0.048462
     10.44784      7.04458      8.64498         0.003277      0.010180     -0.019036
      7.02306      7.03000      8.66151        -0.055688     -0.025828     -0.001519
      1.73530     14.25545     14.32006         0.033952      0.000323     -0.012210
      5.23691     14.21640     14.36001         0.018455     -0.026014      0.009709
      6.95081     17.25527     14.41961         0.013484     -0.017029     -0.037455
      3.53482     17.23675     14.43988        -0.060288     -0.033199     -0.033103
      3.50873      0.99784      8.53102        -0.003754      0.005207      0.038929
      6.97359     13.30101      8.58027         0.009913     -0.020222      0.009906
      5.20210     16.52165      8.56798         0.068973     -0.018729      0.064945
      8.71869     10.06731      8.67674         0.013005      0.030736      0.020509
      0.01231     11.20389     14.31012         0.015227      0.007600      0.006296
      3.52487      4.77660     14.38752        -0.013034      0.069415     -0.057085
      1.75823      8.00770     14.37205         0.017794     -0.038502     -0.002122
      5.26142      1.58569     14.44867         0.017971      0.002124     -0.011019
      6.95676      0.97177      8.48653         0.013308      0.015760      0.017267
      1.77647      4.05805      8.47578        -0.010166      0.010583      0.050546
      0.00479      0.95696      8.58585        -0.001103     -0.002312      0.028344
      3.49915      7.07492      8.60499        -0.016189      0.026780     -0.015757
      1.74751     10.12704      8.61551         0.018530      0.034691      0.011073
      5.28135     10.11621      8.70988        -0.005320      0.030643     -0.012028
      3.46290     11.17029     14.26963         0.022951      0.029859     -0.005350
      8.75438     14.27138     14.27136        -0.006950     -0.012681      0.007966
      6.98434     11.16800     14.37085         0.002361     -0.048031      0.011367
      0.01635     17.28138     14.38922        -0.030302      0.005590     -0.028814
      8.76673      1.64191     14.39460         0.021620      0.017623     -0.013481
      1.82475      1.62325     14.49763        -0.009207      0.028833     -0.038063
 -----------------------------------------------------------------------------------
    total drift:                               -0.031822      0.027347     -0.025524

 magnetization (x)

# of ion       s       p       d       f       tot
--------------------------------------------------
    1        0.003   0.030   0.000   0.000   0.033
    2        0.006   0.064   0.000   0.000   0.070
    3        0.006   0.064   0.000   0.000   0.070
    4        0.008   0.048   0.000   0.000   0.057
    5        0.003   0.016   0.000   0.000   0.019
    6        0.003   0.048   0.000   0.000   0.052
    7        0.006   0.031   0.000   0.000   0.037
    8        0.003   0.028   0.000   0.000   0.030
    9        0.006   0.057   0.000   0.000   0.063
   10        0.003   0.028   0.000   0.000   0.031
   11        0.000   0.002   0.000   0.000   0.002
   12        0.009   0.074   0.000   0.000   0.082
   13        0.006   0.058   0.000   0.000   0.064
   14        0.006   0.057   0.000   0.000   0.062
   15        0.006   0.061   0.000   0.000   0.067
   16        0.009   0.088   0.000   0.000   0.097
   17        0.006   0.071   0.000   0.000   0.077
   18        0.006   0.073   0.000   0.000   0.079
   19        0.006   0.072   0.000   0.000   0.078
   20        0.003   0.045   0.000   0.000   0.048
   21        0.006   0.061   0.000   0.000   0.067
   22        0.009   0.087   0.000   0.000   0.096
   23        0.006   0.058   0.000   0.000   0.064
   24        0.006   0.056   0.000   0.000   0.062
   25        0.003   0.030   0.000   0.000   0.033
   26        0.009   0.075   0.000   0.000   0.083
   27        0.003   0.029   0.000   0.000   0.032
   28        0.003   0.029   0.000   0.000   0.032
   29        0.003   0.028   0.000   0.000   0.031
   30        0.006   0.032   0.000   0.000   0.037
   31        0.006   0.066   0.000   0.000   0.072
   32        0.003   0.049   0.000   0.000   0.052
   33        0.008   0.048   0.000   0.000   0.057
   34        0.006   0.064   0.000   0.000   0.070
   35        0.003   0.018   0.000   0.000   0.021
   36        0.006   0.060   0.000   0.000   0.066
   37        0.003   0.030   0.000   0.000   0.033
   38        0.006   0.064   0.000   0.000   0.070
   39        0.006   0.065   0.000   0.000   0.071
   40        0.008   0.049   0.000   0.000   0.057
   41        0.003   0.017   0.000   0.000   0.020
   42        0.003   0.049   0.000   0.000   0.052
   43        0.006   0.031   0.000   0.000   0.037
   44        0.003   0.028   0.000   0.000   0.031
   45        0.006   0.058   0.000   0.000   0.064
   46        0.003   0.029   0.000   0.000   0.032
   47        0.000   0.002   0.000   0.000   0.002
   48        0.009   0.075   0.000   0.000   0.084
   49        0.006   0.057   0.000   0.000   0.063
   50        0.006   0.057   0.000   0.000   0.063
   51        0.006   0.062   0.000   0.000   0.068
   52        0.009   0.088   0.000   0.000   0.097
   53        0.006   0.071   0.000   0.000   0.077
   54        0.006   0.073   0.000   0.000   0.079
   55        0.006   0.072   0.000   0.000   0.078
   56        0.003   0.044   0.000   0.000   0.047
   57        0.006   0.060   0.000   0.000   0.067
   58        0.009   0.087   0.000   0.000   0.096
   59        0.006   0.058   0.000   0.000   0.064
   60        0.006   0.056   0.000   0.000   0.061
   61        0.003   0.030   0.000   0.000   0.033
   62        0.009   0.074   0.000   0.000   0.082
   63        0.003   0.028   0.000   0.000   0.031
   64        0.003   0.028   0.000   0.000   0.032
   65        0.003   0.028   0.000   0.000   0.031
   66        0.006   0.031   0.000   0.000   0.037
   67        0.006   0.065   0.000   0.000   0.071
   68        0.003   0.048   0.000   0.000   0.051
   69        0.008   0.048   0.000   0.000   0.056
   70        0.006   0.064   0.000   0.000   0.070
   71        0.003   0.017   0.000   0.000   0.020
   72        0.006   0.060   0.000   0.000   0.066
   73        0.021   0.019   4.395   0.000   4.436
   74        0.021   0.019   4.396   0.000   4.436
   75        0.021   0.019   4.395   0.000   4.435
   76        0.021   0.019   4.395   0.000   4.436
   77        0.021   0.019   4.394   0.000   4.435
   78        0.021   0.019   4.394   0.000   4.434
   79        0.021   0.019   4.397   0.000   4.437
   80        0.021   0.019   4.396   0.000   4.436
   81        0.004   0.002   1.680  -0.000   1.686
   82        0.004   0.002   1.679  -0.000   1.685
   83        0.004   0.002   1.677  -0.000   1.684
   84        0.004   0.002   1.678  -0.000   1.683
   85        0.004   0.002   1.679  -0.000   1.685
   86        0.004   0.002   1.678  -0.000   1.684
   87        0.004   0.002   1.678  -0.000   1.685
   88        0.004   0.002   1.678  -0.000   1.684
   89       -0.002  -0.005   0.690  -0.000   0.683
   90        0.000  -0.005   0.686  -0.000   0.682
   91        0.001  -0.005   0.688  -0.000   0.684
   92       -0.002  -0.006   0.689  -0.000   0.681
   93       -0.002  -0.005   0.689  -0.000   0.681
   94        0.000  -0.005   0.688  -0.000   0.683
   95        0.000  -0.005   0.687  -0.000   0.682
   96       -0.002  -0.005   0.691  -0.000   0.683
   97       -0.001  -0.001   0.000   0.000  -0.002
   98       -0.002  -0.001   0.000   0.000  -0.003
   99        0.001  -0.000   0.000   0.000   0.001
  100       -0.002  -0.001   0.000   0.000  -0.003
  101        0.001  -0.000   0.000   0.000   0.001
  102       -0.001  -0.001   0.000   0.000  -0.001
  103       -0.001  -0.001   0.000   0.000  -0.002
  104       -0.002  -0.001   0.000   0.000  -0.003
  105        0.001  -0.000   0.000   0.000   0.001
  106       -0.002  -0.001   0.000   0.000  -0.003
  107        0.001  -0.000   0.000   0.000   0.001
  108       -0.001  -0.001   0.000   0.000  -0.001
--------------------------------------------------
tot          0.568   3.723  54.098   0.001  58.390
```

For each point the relaxation's driver returned the following. Its force is the largest on a free atom, after the crystal's are taken off.

| Point | Energy (eV) | Work added back (eV) | Largest force (eV/Å) | Surface energy (J/m²) | Expected further fall (J/m²) | Electronic cycles |
| --- | --- | --- | --- | --- | --- | --- |
| 1 | −936.9614 | 0.0100 | 0.087 | 0.1140 | 0.0005 | 15 |
| 2 | −936.9547 | −0.0031 | 0.092 | 0.1137 | 0.0003 | 14 |

At the lowest point, γ = (E_slab + W − N e_crystal)/2A = (−936.9547 + (−0.0031) − 108 × (−8.70127))/(2 × 195.74) = 0.00710 eV/Å², or 0.114 J/m². PET-OMat gave 0.119. The largest force on a held atom is 0.21 eV/Å. The relaxation ends here, since a further step is expected to gain under 0.004 J/m².

To test the thickness, the same cut is relaxed in PET-OMat with more repeats and a deeper skin of free atoms, in the cut's own symmetry. It returned:

| Atoms | Thickness (Å) | Energy (eV) | Crystal's energy per atom (eV) | γ (J/m²) |
| --- | --- | --- | --- | --- |
| 108 | 8.67 | −405.0053 | −3.777096 | 0.1195 |
| 162 | 14.45 | −608.9791 | −3.777096 | 0.1191 |

Once relaxed it has Cl outermost. The atom that moved most is Cu 91, by 0.04 Å. The atoms are numbered in the order of VASP's output. In the table x and y lie in the face and z is the height above the slab's middle, all in Å. The move is from the atom's place in the crystal, and a positive outward move is away from the middle. Neighbours are counted out to the bonds' cutoffs.

| Atom | x | y | z | Move | Outward | Neighbours in the crystal, as cut and relaxed |
| --- | --- | --- | --- | --- | --- | --- |
| Cl 1 | 3.518 | 3.216 | −4.351 | 0.021 | +0.017 | 3, 3, 3 |
| Cl 2 | 8.562 | 12.455 | −4.309 | 0.020 | +0.010 | 3, 3, 3 |
| Cl 3 | 6.793 | 15.655 | −4.301 | 0.021 | +0.012 | 3, 3, 3 |
| Cl 4 | 0.015 | 15.475 | −4.309 | 0.024 | +0.021 | 3, 3, 3 |
| Cl 5 | 8.712 | 18.663 | −4.300 | 0.015 | +0.014 | 3, 3, 3 |
| Cl 6 | 5.135 | 0.112 | −4.291 | 0.014 | +0.011 | 3, 3, 3 |
| Cl 7 | 1.765 | 12.182 | −4.272 | 0.011 | +0.004 | 3, 3, 3 |
| Cl 8 | 1.687 | 6.178 | −4.251 | 0.002 | +0.001 | 3, 3, 3 |
| Cl 9 | 6.993 | 3.081 | −4.240 | 0.003 | +0.003 | 3, 3, 3 |
| Cl 10 | 10.443 | 3.015 | −4.243 | 0.021 | +0.015 | 3, 3, 3 |
| Cl 11 | 3.535 | 9.160 | −4.214 | 0.014 | +0.001 | 3, 3, 3 |
| Cl 12 | 3.572 | 15.446 | −4.210 | 0.014 | +0.007 | 3, 3, 3 |
| Cl 13 | 5.308 | 6.095 | −4.200 | 0.007 | +0.001 | 3, 3, 3 |
| Cl 14 | 1.798 | 18.656 | −4.208 | 0.015 | +0.009 | 3, 3, 3 |
| Cl 15 | 5.346 | 12.206 | −4.177 | 0.006 | −0.005 | 3, 3, 3 |
| Cl 16 | 8.739 | 6.035 | −4.162 | 0.003 | +0.001 | 3, 3, 3 |
| Cl 17 | 10.365 | 9.121 | −4.139 | 0.011 | −0.008 | 3, 3, 3 |
| Cl 18 | 7.076 | 9.070 | −4.123 | 0.007 | −0.006 | 3, 3, 3 |
| Cl 19 | 5.160 | 2.007 | −1.624 | held |  | 3, 3, 3 |
| Cl 20 | 1.854 | 1.885 | −1.577 | held |  | 3, 3, 3 |
| Cl 21 | 6.846 | 17.576 | −1.575 | held |  | 3, 3, 3 |
| Cl 22 | 6.972 | 4.970 | −1.572 | held |  | 3, 3, 3 |
| Cl 23 | 0.017 | 4.979 | −1.566 | held |  | 3, 3, 3 |
| Cl 24 | 10.386 | 11.134 | −1.564 | held |  | 3, 3, 3 |
| Cl 25 | 8.701 | 1.976 | −1.563 | held |  | 3, 3, 3 |
| Cl 26 | 8.604 | 14.332 | −1.558 | held |  | 3, 3, 3 |
| Cl 27 | 3.515 | 5.024 | −1.557 | held |  | 3, 3, 3 |
| Cl 28 | 1.701 | 8.078 | −1.531 | held |  | 3, 3, 3 |
| Cl 29 | 5.276 | 8.027 | −1.493 | held |  | 3, 3, 3 |
| Cl 30 | 10.421 | 17.577 | −1.486 | held |  | 3, 3, 3 |
| Cl 31 | 5.388 | 14.145 | −1.477 | held |  | 3, 3, 3 |
| Cl 32 | 7.097 | 10.994 | −1.474 | held |  | 3, 3, 3 |
| Cl 33 | 1.708 | 14.312 | −1.473 | held |  | 3, 3, 3 |
| Cl 34 | 3.630 | 17.332 | −1.459 | held |  | 3, 3, 3 |
| Cl 35 | 3.481 | 11.120 | −1.459 | held |  | 3, 3, 3 |
| Cl 36 | 8.745 | 7.866 | −1.443 | held |  | 3, 3, 3 |
| Cl 37 | 0.020 | 13.414 | 1.443 | held |  | 3, 3, 3 |
| Cl 38 | 5.109 | 3.953 | 1.478 | held |  | 3, 3, 3 |
| Cl 39 | 3.345 | 7.155 | 1.488 | held |  | 3, 3, 3 |
| Cl 40 | 7.027 | 6.980 | 1.489 | held |  | 3, 3, 3 |
| Cl 41 | 5.255 | 10.172 | 1.490 | held |  | 3, 3, 3 |
| Cl 42 | 1.641 | 10.311 | 1.497 | held |  | 3, 3, 3 |
| Cl 43 | 8.779 | 3.707 | 1.509 | held |  | 3, 3, 3 |
| Cl 44 | 8.667 | 16.384 | 1.526 | held |  | 3, 3, 3 |
| Cl 45 | 3.501 | 13.287 | 1.539 | held |  | 3, 3, 3 |
| Cl 46 | 6.958 | 13.209 | 1.549 | held |  | 3, 3, 3 |
| Cl 47 | 0.081 | 0.689 | 1.564 | held |  | 3, 3, 3 |
| Cl 48 | 0.129 | 6.959 | 1.574 | held |  | 3, 3, 3 |
| Cl 49 | 1.811 | 16.302 | 1.578 | held |  | 3, 3, 3 |
| Cl 50 | 8.818 | 10.159 | 1.578 | held |  | 3, 3, 3 |
| Cl 51 | 1.892 | 3.725 | 1.595 | held |  | 3, 3, 3 |
| Cl 52 | 5.250 | 16.240 | 1.616 | held |  | 3, 3, 3 |
| Cl 53 | 6.913 | 0.644 | 1.630 | held |  | 3, 3, 3 |
| Cl 54 | 3.620 | 0.589 | 1.648 | held |  | 3, 3, 3 |
| Cl 55 | 1.668 | 12.215 | 4.147 | 0.007 | −0.006 | 3, 3, 3 |
| Cl 56 | 8.835 | 12.102 | 4.193 | 0.011 | −0.006 | 3, 3, 3 |
| Cl 57 | 3.392 | 9.091 | 4.200 | 0.002 | −0.002 | 3, 3, 3 |
| Cl 58 | 3.480 | 15.178 | 4.204 | 0.002 | −0.001 | 3, 3, 3 |
| Cl 59 | 6.997 | 15.187 | 4.206 | 0.005 | −0.004 | 3, 3, 3 |
| Cl 60 | 6.935 | 2.639 | 4.220 | 0.013 | +0.007 | 3, 3, 3 |
| Cl 61 | 5.208 | 12.197 | 4.218 | 0.015 | +0.004 | 3, 3, 3 |
| Cl 62 | 5.157 | 5.845 | 4.222 | 0.008 | +0.003 | 3, 3, 3 |
| Cl 63 | 0.031 | 15.223 | 4.229 | 0.014 | +0.009 | 3, 3, 3 |
| Cl 64 | 8.689 | 18.270 | 4.256 | 0.019 | +0.010 | 3, 3, 3 |
| Cl 65 | 1.789 | 18.228 | 4.297 | 0.015 | +0.013 | 3, 3, 3 |
| Cl 66 | 6.963 | 9.104 | 4.293 | 0.012 | +0.003 | 3, 3, 3 |
| Cl 67 | 1.940 | 5.645 | 4.316 | 0.022 | +0.016 | 3, 3, 3 |
| Cl 68 | 3.640 | 2.500 | 4.313 | 0.014 | +0.010 | 3, 3, 3 |
| Cl 69 | 8.718 | 5.822 | 4.322 | 0.021 | +0.019 | 3, 3, 3 |
| Cl 70 | 0.174 | 8.837 | 4.322 | 0.011 | +0.005 | 3, 3, 3 |
| Cl 71 | 0.025 | 2.626 | 4.331 | 0.016 | +0.014 | 3, 3, 3 |
| Cl 72 | 5.253 | 18.065 | 4.347 | 0.014 | +0.012 | 3, 3, 3 |
| Mn 73 | 10.424 | 13.301 | −2.964 | 0.012 | +0.011 | 6, 6, 6 |
| Mn 74 | 8.657 | 16.503 | −2.938 | 0.006 | +0.005 | 6, 6, 6 |
| Mn 75 | 3.531 | 13.275 | −2.818 | 0.008 | −0.007 | 6, 6, 6 |
| Mn 76 | 1.763 | 16.489 | −2.811 | 0.010 | +0.001 | 6, 6, 6 |
| Mn 77 | 6.969 | 4.807 | 2.826 | 0.007 | +0.002 | 6, 6, 6 |
| Mn 78 | 5.204 | 8.016 | 2.839 | 0.005 | −0.005 | 6, 6, 6 |
| Mn 79 | 0.076 | 4.788 | 2.965 | 0.013 | +0.013 | 6, 6, 6 |
| Mn 80 | 8.780 | 7.999 | 2.968 | 0.006 | +0.001 | 6, 6, 6 |
| Ni 81 | 5.224 | 4.051 | −2.933 | 0.006 | +0.004 | 6, 6, 6 |
| Ni 82 | 8.727 | 4.010 | −2.884 | 0.003 | 0.000 | 6, 6, 6 |
| Ni 83 | 10.448 | 7.045 | −2.829 | 0.008 | −0.005 | 6, 6, 6 |
| Ni 84 | 7.023 | 7.030 | −2.813 | 0.006 | −0.005 | 6, 6, 6 |
| Ni 85 | 1.735 | 14.255 | 2.846 | 0.002 | −0.002 | 6, 6, 6 |
| Ni 86 | 5.237 | 14.216 | 2.886 | 0.007 | −0.007 | 6, 6, 6 |
| Ni 87 | 6.951 | 17.255 | 2.945 | 0.006 | +0.003 | 6, 6, 6 |
| Ni 88 | 3.535 | 17.237 | 2.966 | 0.008 | +0.006 | 6, 6, 6 |
| Cu 89 | 3.509 | 0.998 | −2.943 | 0.012 | +0.010 | 6, 6, 6 |
| Cu 90 | 6.974 | 13.301 | −2.894 | 0.017 | +0.009 | 6, 6, 6 |
| Cu 91 | 5.202 | 16.522 | −2.906 | 0.044 | +0.029 | 6, 6, 6 |
| Cu 92 | 8.719 | 10.067 | −2.797 | 0.016 | −0.011 | 6, 6, 6 |
| Cu 93 | 0.012 | 11.204 | 2.836 | 0.011 | −0.007 | 6, 6, 6 |
| Cu 94 | 3.525 | 4.777 | 2.913 | 0.033 | +0.022 | 6, 6, 6 |
| Cu 95 | 1.758 | 8.008 | 2.898 | 0.004 | −0.002 | 6, 6, 6 |
| Cu 96 | 5.261 | 1.586 | 2.974 | 0.010 | +0.006 | 6, 6, 6 |
| Zn 97 | 6.957 | 0.972 | −2.988 | 0.005 | +0.001 | 6, 6, 6 |
| Zn 98 | 1.776 | 4.058 | −2.998 | 0.021 | +0.020 | 6, 6, 6 |
| Zn 99 | 0.005 | 0.957 | −2.888 | 0.016 | +0.008 | 6, 6, 6 |
| Zn 100 | 3.499 | 7.075 | −2.869 | 0.009 | −0.003 | 6, 6, 6 |
| Zn 101 | 1.748 | 10.127 | −2.859 | 0.013 | −0.003 | 6, 6, 6 |
| Zn 102 | 5.281 | 10.116 | −2.764 | 0.006 | +0.001 | 6, 6, 6 |
| Zn 103 | 3.463 | 11.170 | 2.795 | 0.008 | +0.005 | 6, 6, 6 |
| Zn 104 | 8.754 | 14.271 | 2.797 | 0.011 | −0.001 | 6, 6, 6 |
| Zn 105 | 6.984 | 11.168 | 2.897 | 0.018 | 0.000 | 6, 6, 6 |
| Zn 106 | 0.016 | 17.281 | 2.915 | 0.018 | +0.011 | 6, 6, 6 |
| Zn 107 | 8.767 | 1.642 | 2.920 | 0.014 | +0.005 | 6, 6, 6 |
| Zn 108 | 1.825 | 1.623 | 3.023 | 0.017 | +0.010 | 6, 6, 6 |

These are the cut slab's bonds that have an atom within 2 Å of the outermost ones, with the same pairs of atoms after relaxing.

| Bond | Count | Mean and range as cut (Å) | Relaxed (Å) |
| --- | --- | --- | --- |
| Mn–Cl | 48 | 2.516 (2.45 to 2.57) | 2.520 (2.45 to 2.58) |
| Cu–Cl | 48 | 2.450 (2.29 to 2.80) | 2.453 (2.28 to 2.83) |
| Ni–Cl | 48 | 2.400 (2.34 to 2.46) | 2.400 (2.34 to 2.46) |
| Zn–Cl | 72 | 2.456 (2.36 to 2.58) | 2.458 (2.36 to 2.60) |

Over the orderings S469 and S1056, which stand for 93% of the weight at 300 K, the lowest face in DFT averages 0.11 J/m², with a spread of 0.00. The weighted mean is (0.752 × 0.114 + 0.182 × 0.114)/0.934 = 0.114 J/m².

### Result

Of the 3 faces calculated in r²SCAN+rVV10+U, the lowest is (0 1 −2) at 0.11 ± 0.01 J/m², with Cl outermost. Its cut breaks no bond of the crystal's first shells. Making two such faces takes 2γ = 0.23 J/m², or 14 meV/Å². Next come (001) at 0.24 ± 0.01 and (010) at 0.34 ± 0.04 J/m². PET-OMat gives 0.12, 0.22 and 0.31 for these. The error bars cover further relaxation, the thickness and the mesh. They don't cover any difference between the slab's and the crystal's filling of the orbitals or the functional's own error. In PET-OMat the 11 faces run from 0.12 to 0.44 J/m².

By PET-OMat's energies the equilibrium crystal has the most area on (0 1 −2) (39% of its area), (001) (15%) and (100) (10%), with a mean of 0.21 J/m².

### Limits

The faces are clean, in vacuum and at 0 K, and have the crystal's own composition. A rearrangement that one shake missed, a reconstruction in a larger cell, another termination or adsorbed molecules could lower them. The two sides of (0 1 −2) differ, so its energy is their mean. The two sides of (001) differ, so its energy is their mean. The two sides of (010) differ, so its energy is their mean. The shape lacks (1 −4 0) and (126), which gave no usable slab and might take a share of it.

The orderings also differ in spin order: the spins start opposed in S469, and parallel in S1056. Their differences, and any mean or spread, include that effect.

## Band edges against the vacuum of Mn₂Zn₃Cu₂Ni₂Cl₁₈, polymorph F2

### Set-up

The slabs are cut from S469, the ordering of polymorph F2 that stands for the most weight at 300 K, 75%. Some spins start up and the others down, as in the crystal's lowest order. No other order or filling of the orbitals was tried in the slabs. U is 1.7 eV on Mn, 2.3 eV on Ni and 3.3 eV on Cu, as calculated for this crystal. The crystal's cell and atoms were relaxed without U, and are kept. The slabs are those of the surface energies, with the same indices.

A crystal's levels have no zero of their own, so a slab ties them to the vacuum. A thin slab's own levels are moved by its faces and by confinement, so the crystal's edges are carried into it instead, by the potential at the cores of the atoms in its middle. The ionisation energy runs from the valence top to the vacuum, and the electron affinity from the conduction bottom. Both depend on the face, through its dipole.

### The crystal

In r²SCAN+rVV10+U on a 3×2×1 mesh, VASP printed the potential at each atom's core, and the levels at the k-points of the two edges:

```
 average (electrostatic) potential at core
       1-150.4957       2-150.4124       3-150.4462       4-150.4667       5-150.4737
       6-150.3901       7-150.2240       8-150.3878       9-150.3872      10-150.5242
      11-150.3936      12-150.3878      13-150.3843      14-150.3974      15-150.4129
      16-150.3876      17-150.3725      18-150.4350      19-150.4369      20-150.4255
      21-150.3960      22-150.4447      23-150.4603      24-150.5093      25-150.3832
      26-150.3856      27-150.3807      28-150.3695      29-150.2234      30-150.3876
      31-150.1992      32-150.6383      33-150.6299      34-150.3896      35-150.2069
      36-150.4541      37 -95.5029      38 -95.5063      39 -95.5032      40 -95.5100
      41 -91.1159      42 -91.1343      43 -90.9767      44 -91.0882      45 -99.8861
      46 -99.7864      47 -99.7438      48 -99.8847      49 -70.3923      50 -70.4126
      51 -70.4255      52 -70.3956      53 -70.4096      54 -70.3089

 spin component 1
 k-point     1 :       0.0000    0.0000    0.0000
  band No.  band energies     occupation 
    272       2.1012      1.00000
    273       2.1779      1.00000
    274       2.2137      1.00000
    275       3.7424      0.00000
    276       3.7734      0.00000
    277       3.8942      0.00000
```

The highest filled level is 2.214 eV and the lowest empty one 3.742, on the crystal's own zero. The gap on this mesh is 1.528 eV.

### The (0 1 −2) face

The slab has 108 atoms in 2 repeats of the crystal, and as cut is 8.6 Å thick. No thicker one was run in DFT.

This is VASP's electrostatic energy of an electron, averaged over planes, on the slab's own zero. Each pair is a height above the slab's middle in Å and the energy in eV.

```
−10.94 4.798; −10.44 4.798; −9.94 4.798; −9.44 4.798; −8.94 4.798; −8.44 4.798; −7.94 4.798; −7.44 4.797; −6.94 4.793; −6.44 4.774; −5.94 4.665; −5.44 4.038; −4.94 0.630; −4.44 −12.129; −3.94 −10.392; −3.44 −5.313; −2.94 −8.664; −2.44 −5.912; −1.94 −8.653; −1.44 −13.362; −0.94 −0.697; −0.44 3.793; 0.06 4.388; 0.56 3.192; 1.06 −4.277; 1.56 −14.179; 2.06 −5.922; 2.56 −7.066; 3.06 −8.189; 3.56 −4.829; 4.06 −13.017; 4.56 −8.705; 5.06 2.121; 5.56 4.318; 6.06 4.707; 6.56 4.774; 7.06 4.786; 7.56 4.789; 8.06 4.789; 8.56 4.790; 9.06 4.790; 9.56 4.789; 10.06 4.789; 10.56 4.789; 11.06 4.789
```

The vacuum level, read 1.5 Å from the cell's edge, is 4.798 eV below the slab and 4.789 above it. It changes by 0.001 eV over the next 0.7 Å inward.

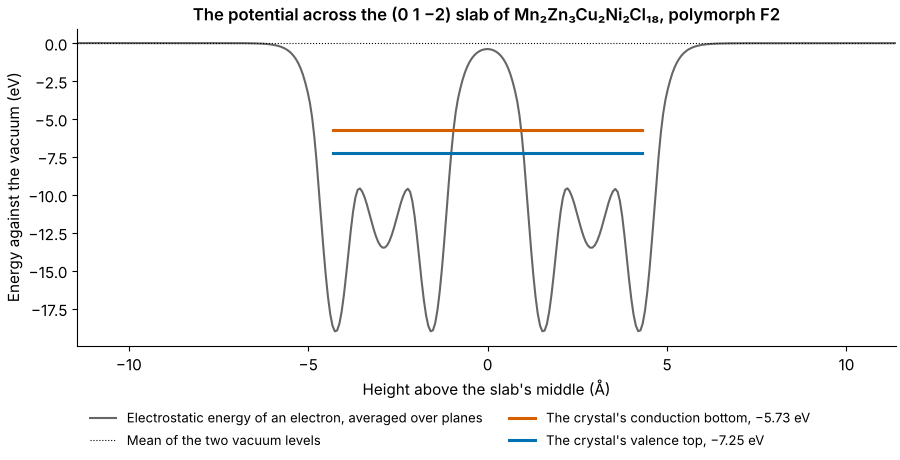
The potential across the (0 1 −2) slab in r²SCAN+rVV10+U, with the crystal's band edges placed on it.

VASP printed the potential at each atom's core, and the levels at the k-points of the slab's highest filled one and its lowest empty one:

```
 average (electrostatic) potential at core
       1-154.8476       2-154.8143       3-155.0437       4-154.9969       5-155.0630
       6-155.1068       7-154.9868       8-155.0839       9-155.0746      10-155.1003
      11-155.1187      12-155.0996      13-155.1193      14-155.1782      15-155.1861
      16-155.1582      17-155.0642      18-155.2556      19-155.2596      20-155.0729
      21-155.1267      22-155.2199      23-155.0755      24-155.1844      25-155.1881
      26-155.0473      27-155.0447      28-155.0327      29-154.8243      30-155.0731
      31-155.1062      32-155.0389      33-155.1443      34-155.0801      35-155.1170
      36-154.8636      37-154.8388      38-154.8804      39-155.1239      40-155.0383
      41-155.1524      42-155.0484      43-155.0133      44-155.0934      45-155.1180
      46-155.0762      47-155.0456      48-155.1857      49-155.0721      50-155.1073
      51-155.1337      52-155.0863      53-155.1582      54-155.3280      55-155.3093
      56-155.1410      57-155.0744      58-155.1264      59-155.1515      60-155.0869
      61-155.1355      62-155.1350      63-155.0401      64-155.0336      65-154.8382
      66-155.1194      67-155.0889      68-155.1130      69-155.0570      70-155.1005
      71-155.0500      72-154.8544      73-100.1873      74-100.2434      75-100.1987
      76-100.2301      77-100.2561      78-100.1991      79-100.2426      80-100.2109
      81 -95.8212      82 -95.7226      83 -95.6028      84 -95.8397      85 -95.7544
      86 -95.7884      87 -95.6584      88 -95.8606      89-104.3801      90-104.5263
      91-104.4279      92-104.5512      93-104.4108      94-104.5636      95-104.4368
      96-104.5294      97 -75.0725      98 -75.0889      99 -75.0440     100 -75.1508
     101 -74.9839     102 -75.1492     103 -75.1545     104 -75.0299     105 -75.1230
     106 -75.0728     107 -74.9433     108 -75.0746

 spin component 1
 k-point     1 :       0.0000    0.0000    0.0000
  band No.  band energies     occupation 
    546      -2.5171      1.00000
    547      -2.5118      1.00000
    548      -2.4962      1.00000
    549      -0.9199      0.00000
    550      -0.8930      0.00000
    551      -0.8813      0.00000

 spin component 1
 k-point     2 :       0.3333    0.0000    0.0000
  band No.  band energies     occupation 
    546      -2.5462      1.00000
    547      -2.5422      1.00000
    548      -2.5226      1.00000
    549      -0.9205      0.00000
    550      -0.8908      0.00000
    551      -0.8805      0.00000
```

The potential at each atom's core, in eV, is compared with that at the same site of the crystal. The atoms marked as inner give the shift between the two zeros, and the others show how far the face's influence reaches.

| Atom | Height (Å) | In the slab | In the crystal | Shift | Inner |
| --- | --- | --- | --- | --- | --- |
| Cl 1 | −4.30 | −154.848 | −150.223 | −4.624 |  |
| Cl 3 | −4.30 | −155.044 | −150.390 | −4.654 |  |
| Cl 2 | −4.30 | −154.814 | −150.207 | −4.607 |  |
| Cl 5 | −4.29 | −155.063 | −150.412 | −4.651 |  |
| Cl 4 | −4.28 | −154.997 | −150.388 | −4.609 |  |
| Cl 6 | −4.28 | −155.107 | −150.373 | −4.734 |  |
| Cl 9 | −4.27 | −155.075 | −150.394 | −4.681 |  |
| Cl 7 | −4.27 | −154.987 | −150.386 | −4.601 |  |
| Cl 8 | −4.27 | −155.084 | −150.388 | −4.696 |  |
| Cl 11 | −4.27 | −155.119 | −150.397 | −4.721 |  |
| Cl 10 | −4.27 | −155.100 | −150.388 | −4.713 |  |
| Cl 12 | −4.25 | −155.100 | −150.460 | −4.639 |  |
| Cl 13 | −4.24 | −155.119 | −150.425 | −4.694 |  |
| Cl 15 | −4.23 | −155.186 | −150.509 | −4.677 |  |
| Cl 14 | −4.23 | −155.178 | −150.474 | −4.704 |  |
| Cl 16 | −4.23 | −155.158 | −150.435 | −4.723 |  |
| Cl 17 | −4.22 | −155.064 | −150.454 | −4.610 |  |
| Cl 18 | −4.18 | −155.256 | −150.638 | −4.617 |  |
| Zn 97 | −2.92 | −75.073 | −70.410 | −4.663 |  |
| Cu 90 | −2.91 | −104.526 | −99.885 | −4.642 |  |
| Zn 98 | −2.91 | −75.089 | −70.392 | −4.697 |  |
| Zn 99 | −2.91 | −75.044 | −70.396 | −4.648 |  |
| Ni 82 | −2.91 | −95.723 | −91.088 | −4.634 |  |
| Cu 89 | −2.91 | −104.380 | −99.744 | −4.636 |  |
| Ni 83 | −2.90 | −95.603 | −90.977 | −4.626 |  |
| Mn 73 | −2.90 | −100.187 | −95.503 | −4.684 |  |
| Ni 81 | −2.90 | −95.821 | −91.116 | −4.705 |  |
| Zn 101 | −2.90 | −74.984 | −70.309 | −4.675 |  |
| Zn 100 | −2.90 | −75.151 | −70.425 | −4.725 |  |
| Mn 74 | −2.90 | −100.243 | −95.510 | −4.733 |  |
| Cu 92 | −2.89 | −104.551 | −99.886 | −4.665 |  |
| Mn 76 | −2.89 | −100.230 | −95.503 | −4.727 |  |
| Mn 75 | −2.89 | −100.199 | −95.506 | −4.692 |  |
| Ni 84 | −2.89 | −95.840 | −91.134 | −4.705 |  |
| Cu 91 | −2.89 | −104.428 | −99.786 | −4.641 |  |
| Zn 102 | −2.88 | −75.149 | −70.413 | −4.737 |  |
| Cl 19 | −1.63 | −155.260 | −150.630 | −4.630 | yes |
| Cl 20 | −1.59 | −155.073 | −150.445 | −4.628 | yes |
| Cl 21 | −1.57 | −155.127 | −150.446 | −4.680 | yes |
| Cl 22 | −1.57 | −155.220 | −150.496 | −4.724 | yes |
| Cl 23 | −1.57 | −155.076 | −150.437 | −4.639 | yes |
| Cl 24 | −1.56 | −155.184 | −150.467 | −4.718 | yes |
| Cl 25 | −1.56 | −155.188 | −150.524 | −4.664 | yes |
| Cl 26 | −1.54 | −155.047 | −150.396 | −4.651 | yes |
| Cl 27 | −1.53 | −155.045 | −150.390 | −4.655 | yes |
| Cl 28 | −1.53 | −155.033 | −150.381 | −4.652 | yes |
| Cl 29 | −1.52 | −154.824 | −150.199 | −4.625 | yes |
| Cl 30 | −1.52 | −155.073 | −150.383 | −4.690 | yes |
| Cl 31 | −1.52 | −155.106 | −150.388 | −4.719 | yes |
| Cl 32 | −1.52 | −155.039 | −150.369 | −4.669 | yes |
| Cl 33 | −1.52 | −155.144 | −150.413 | −4.731 | yes |
| Cl 34 | −1.52 | −155.080 | −150.387 | −4.693 | yes |
| Cl 35 | −1.50 | −155.117 | −150.384 | −4.733 | yes |
| Cl 36 | −1.48 | −154.864 | −150.224 | −4.640 | yes |
| Cl 37 | 1.48 | −154.839 | −150.223 | −4.615 | yes |
| Cl 38 | 1.49 | −154.880 | −150.207 | −4.674 | yes |
| Cl 39 | 1.49 | −155.124 | −150.390 | −4.734 | yes |
| Cl 40 | 1.50 | −155.038 | −150.388 | −4.651 | yes |
| Cl 41 | 1.51 | −155.152 | −150.412 | −4.740 | yes |
| Cl 42 | 1.51 | −155.048 | −150.373 | −4.676 | yes |
| Cl 43 | 1.51 | −155.013 | −150.386 | −4.628 | yes |
| Cl 44 | 1.51 | −155.093 | −150.388 | −4.706 | yes |
| Cl 45 | 1.51 | −155.118 | −150.394 | −4.724 | yes |
| Cl 46 | 1.52 | −155.076 | −150.388 | −4.688 | yes |
| Cl 47 | 1.52 | −155.046 | −150.397 | −4.648 | yes |
| Cl 48 | 1.53 | −155.186 | −150.460 | −4.725 | yes |
| Cl 49 | 1.54 | −155.072 | −150.425 | −4.647 | yes |
| Cl 50 | 1.54 | −155.107 | −150.474 | −4.634 | yes |
| Cl 51 | 1.55 | −155.134 | −150.509 | −4.624 | yes |
| Cl 52 | 1.56 | −155.086 | −150.435 | −4.651 | yes |
| Cl 53 | 1.56 | −155.158 | −150.454 | −4.704 | yes |
| Cl 54 | 1.61 | −155.328 | −150.638 | −4.690 | yes |
| Zn 103 | 2.86 | −75.154 | −70.410 | −4.745 |  |
| Ni 86 | 2.87 | −95.788 | −91.088 | −4.700 |  |
| Cu 94 | 2.87 | −104.564 | −99.885 | −4.679 |  |
| Ni 87 | 2.87 | −95.658 | −90.977 | −4.682 |  |
| Ni 85 | 2.87 | −95.754 | −91.116 | −4.639 |  |
| Zn 104 | 2.88 | −75.030 | −70.392 | −4.638 |  |
| Cu 93 | 2.88 | −104.411 | −99.744 | −4.667 |  |
| Zn 105 | 2.88 | −75.123 | −70.396 | −4.727 |  |
| Zn 107 | 2.89 | −74.943 | −70.309 | −4.634 |  |
| Zn 106 | 2.89 | −75.073 | −70.425 | −4.647 |  |
| Mn 77 | 2.89 | −100.256 | −95.503 | −4.753 |  |
| Ni 88 | 2.89 | −95.861 | −91.134 | −4.726 |  |
| Mn 79 | 2.89 | −100.243 | −95.506 | −4.736 |  |
| Mn 78 | 2.89 | −100.199 | −95.510 | −4.689 |  |
| Zn 108 | 2.90 | −75.075 | −70.413 | −4.662 |  |
| Cu 95 | 2.90 | −104.437 | −99.786 | −4.650 |  |
| Mn 80 | 2.90 | −100.211 | −95.503 | −4.708 |  |
| Cu 96 | 2.91 | −104.529 | −99.886 | −4.643 |  |
| Cl 55 | 4.14 | −155.309 | −150.630 | −4.679 |  |
| Cl 56 | 4.19 | −155.141 | −150.445 | −4.696 |  |
| Cl 59 | 4.21 | −155.151 | −150.437 | −4.715 |  |
| Cl 58 | 4.22 | −155.126 | −150.496 | −4.631 |  |
| Cl 57 | 4.22 | −155.074 | −150.446 | −4.628 |  |
| Cl 60 | 4.22 | −155.087 | −150.467 | −4.620 |  |
| Cl 61 | 4.22 | −155.136 | −150.524 | −4.611 |  |
| Cl 62 | 4.25 | −155.135 | −150.396 | −4.739 |  |
| Cl 63 | 4.25 | −155.040 | −150.390 | −4.650 |  |
| Cl 65 | 4.26 | −154.838 | −150.199 | −4.639 |  |
| Cl 64 | 4.26 | −155.034 | −150.381 | −4.653 |  |
| Cl 66 | 4.26 | −155.119 | −150.383 | −4.736 |  |
| Cl 67 | 4.27 | −155.089 | −150.388 | −4.701 |  |
| Cl 70 | 4.27 | −155.101 | −150.387 | −4.713 |  |
| Cl 68 | 4.27 | −155.113 | −150.369 | −4.744 |  |
| Cl 69 | 4.28 | −155.057 | −150.413 | −4.644 |  |
| Cl 71 | 4.29 | −155.050 | −150.384 | −4.666 |  |
| Cl 72 | 4.30 | −154.854 | −150.224 | −4.630 |  |

The 36 inner atoms' mean shift is −4.675 eV, with a scatter of 0.038 about a slope that, if it went on, would drop 0.00 eV from the middle to a side.

So the crystal's valence top lies at 2.214 + (−4.675) = −2.461 eV on the slab's zero. The ionisation energy is 4.793 − (−2.461) = 7.255 eV, as the mean of 7.26 below and 7.25 above. The electron affinity is that less the gap, 7.255 − 1.528 = 5.726 eV.

At each point of the relaxation the driver returned the mean vacuum level and the held cores' mean potential, in eV.

| Point | Vacuum | Cores | Difference |
| --- | --- | --- | --- |
| 1 | 4.801 | −155.116 | 159.917 |
| 2 | 4.794 | −155.083 | 159.877 |

For both energies the error in eV is 0.038 for the inner cores' scatter, 0.002 for the field inside, 0.040 for the last step of the relaxation and 0.000 for the mesh, which combine as √(0.038² + 0.002² + 0.040² + 0.000²) = 0.055, with the mesh's taken from (001). The slab's highest filled level lies 0.04 eV below the crystal's valence top. Within the atoms' spheres it is 57% Mn d and 41% Cl p, with 79% on the 67% of the atoms that lie within 2.5 Å of the outermost. The slab's lowest empty level lies 0.01 eV above the crystal's conduction bottom. Within the atoms' spheres it is 79% Cu d and 19% Cl p, with 90% on the 67% of the atoms that lie within 2.5 Å of the outermost.

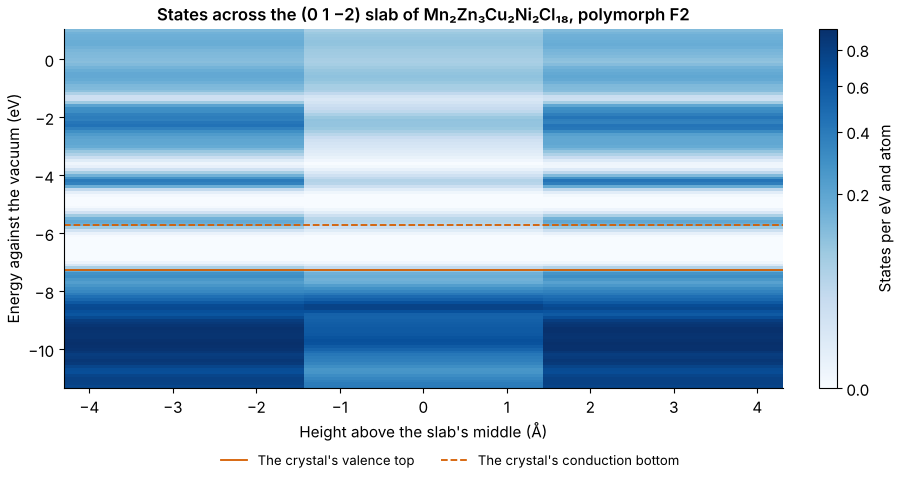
The density of states in slices across the (0 1 −2) slab in r²SCAN+rVV10+U, counting only what lies within the atoms' spheres, with each atom shared between its two nearest slices. It comes from a 3×1×1 mesh with each level broadened by a Gaussian of 0.1 eV, so edges are blurred and a wide band can show false dips. The colour scale is stretched at its low end, so that faint states show.

These are the states per eV and atom near the edges, by slices of height in Å. Energies are in eV from the crystal's valence top.

| Energy | −4.3 to −1.4 | −1.4 to 1.4 | 1.4 to 4.3 |
| --- | --- | --- | --- |
| −2.44 | 0.915 | 0.671 | 0.908 |
| −2.24 | 0.888 | 0.614 | 0.894 |
| −2.04 | 0.909 | 0.597 | 0.913 |
| −1.84 | 0.847 | 0.571 | 0.853 |
| −1.64 | 0.714 | 0.533 | 0.689 |
| −1.44 | 0.672 | 0.660 | 0.645 |
| −1.24 | 0.706 | 0.773 | 0.702 |
| −1.04 | 0.508 | 0.558 | 0.511 |
| −0.84 | 0.387 | 0.410 | 0.406 |
| −0.64 | 0.306 | 0.291 | 0.317 |
| −0.44 | 0.232 | 0.166 | 0.215 |
| −0.24 | 0.303 | 0.170 | 0.303 |
| −0.04 | 0.181 | 0.099 | 0.166 |
| 0.16 | 0.009 | 0.005 | 0.007 |
| 0.36 | 0.000 | 0.000 | 0.000 |
| 0.56 | 0.000 | 0.000 | 0.000 |
| 0.76 | 0.000 | 0.000 | 0.000 |
| 0.96 | 0.000 | 0.000 | 0.000 |
| 1.16 | 0.000 | 0.000 | 0.000 |
| 1.36 | 0.015 | 0.004 | 0.019 |
| 1.56 | 0.158 | 0.043 | 0.163 |
| 1.76 | 0.151 | 0.042 | 0.147 |
| 1.96 | 0.017 | 0.004 | 0.010 |
| 2.16 | 0.000 | 0.000 | 0.000 |
| 2.36 | 0.000 | 0.000 | 0.000 |
| 2.56 | 0.000 | 0.000 | 0.000 |
| 2.76 | 0.032 | 0.004 | 0.038 |
| 2.96 | 0.359 | 0.043 | 0.381 |
| 3.16 | 0.280 | 0.034 | 0.281 |
| 3.36 | 0.069 | 0.007 | 0.038 |
| 3.56 | 0.002 | 0.000 | 0.000 |
| 3.76 | 0.005 | 0.000 | 0.006 |
| 3.96 | 0.054 | 0.003 | 0.057 |

### The (001) face

The slab has 54 atoms in 1 repeat of the crystal, and as cut is 16.7 Å thick. No thicker one was run in DFT.

This is VASP's electrostatic energy of an electron, averaged over planes, on the slab's own zero. Each pair is a height above the slab's middle in Å and the energy in eV.

```
−14.99 4.636; −14.49 4.636; −13.99 4.636; −13.49 4.636; −12.99 4.637; −12.49 4.637; −11.99 4.638; −11.49 4.639; −10.99 4.639; −10.49 4.637; −9.99 4.626; −9.49 4.560; −8.99 4.185; −8.49 2.320; −7.99 0.427; −7.49 −0.316; −6.99 −1.387; −6.49 −3.932; −5.99 −4.090; −5.49 −3.471; −4.99 −5.237; −4.49 −5.138; −3.99 −4.428; −3.49 −4.894; −2.99 −4.559; −2.49 −4.829; −1.99 −4.603; −1.49 −4.805; −0.99 −5.089; −0.49 −4.727; 0.01 −5.207; 0.51 −5.060; 1.01 −4.337; 1.51 −4.887; 2.01 −4.071; 2.51 −5.016; 3.01 −5.156; 3.51 −4.792; 4.01 −5.044; 4.51 −4.954; 5.01 −5.133; 5.51 −3.366; 6.01 −4.221; 6.51 −4.527; 7.01 −1.153; 7.51 −0.261; 8.01 0.608; 8.51 2.179; 9.01 4.087; 9.51 4.489; 10.01 4.563; 10.51 4.577; 11.01 4.581; 11.51 4.583; 12.01 4.584; 12.51 4.584; 13.01 4.585; 13.51 4.585; 14.01 4.585; 14.51 4.585; 15.01 4.584
```

The vacuum level, read 1.5 Å from the cell's edge, is 4.636 eV below the slab and 4.585 above it. It changes by 0.001 eV over the next 0.7 Å inward.

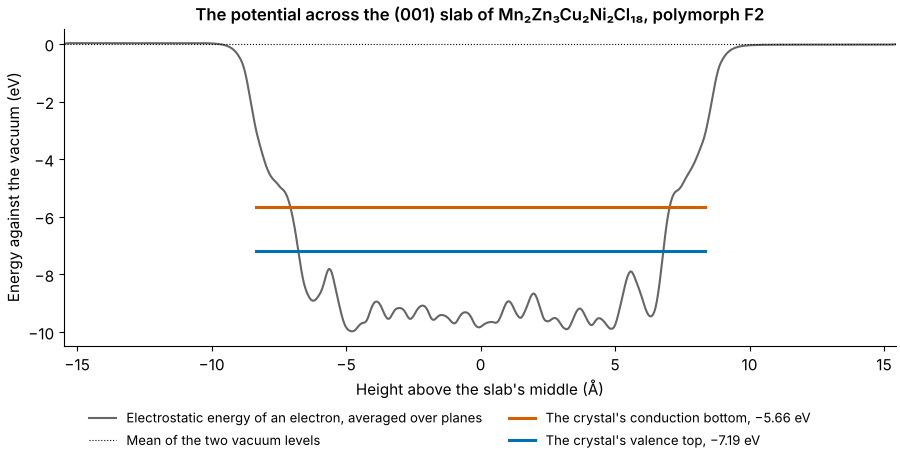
The potential across the (001) slab in r²SCAN+rVV10+U, with the crystal's band edges placed on it.

VASP printed the potential at each atom's core, and the levels at the k-points of the slab's highest filled one and its lowest empty one:

```
 average (electrostatic) potential at core
       1-154.7793       2-155.2410       3-155.2149       4-154.7877       5-155.3099
       6-155.2607       7-154.9772       8-155.2325       9-155.1504      10-155.3192
      11-155.1747      12-154.9863      13-155.0022      14-155.1794      15-155.4159
      16-155.1771      17-155.2397      18-154.9972      19-155.2261      20-155.4265
      21-155.1872      22-155.2399      23-155.1684      24-155.2525      25-155.1408
      26-155.2097      27-155.1822      28-155.1845      29-155.0851      30-155.1631
      31-155.3048      32-155.1968      33-154.8987      34-155.0801      35-155.2912
      36-154.8768      37-100.3068      38-100.3048      39-100.3347      40-100.4465
      41 -95.8816      42 -95.7660      43 -95.8798      44 -95.9384      45-104.6763
      46-104.5741      47-104.5364      48-104.6795      49 -75.1554      50 -75.2375
      51 -75.1320      52 -75.1910      53 -75.2059      54 -75.2433

 spin component 1
 k-point     1 :       0.0000    0.0000    0.0000
  band No.  band energies     occupation 
    272      -2.7415      1.00000
    273      -2.6743      1.00000
    274      -2.5742      1.00000
    275      -1.0467      0.00000
    276      -1.0091      0.00000
    277      -0.8911      0.00000
```

The potential at each atom's core, in eV, is compared with that at the same site of the crystal. The atoms marked as inner give the shift between the two zeros, and the others show how far the face's influence reaches.

| Atom | Height (Å) | In the slab | In the crystal | Shift | Inner |
| --- | --- | --- | --- | --- | --- |
| Cl 1 | −8.18 | −154.779 | −150.467 | −4.313 |  |
| Cl 2 | −7.56 | −155.241 | −150.496 | −4.745 |  |
| Zn 49 | −6.97 | −75.155 | −70.425 | −4.730 |  |
| Cl 3 | −6.68 | −155.215 | −150.446 | −4.769 |  |
| Ni 41 | −6.38 | −95.882 | −91.116 | −4.766 |  |
| Cl 4 | −6.22 | −154.788 | −150.435 | −4.353 |  |
| Cl 5 | −5.81 | −155.310 | −150.524 | −4.786 |  |
| Zn 50 | −5.49 | −75.237 | −70.392 | −4.845 |  |
| Cl 7 | −5.06 | −154.977 | −150.224 | −4.753 |  |
| Cl 6 | −5.00 | −155.261 | −150.474 | −4.787 |  |
| Zn 51 | −4.67 | −75.132 | −70.309 | −4.823 |  |
| Cl 8 | −4.39 | −155.232 | −150.425 | −4.807 |  |
| Cl 9 | −4.23 | −155.150 | −150.381 | −4.770 |  |
| Cu 45 | −3.84 | −104.676 | −99.886 | −4.790 |  |
| Cl 10 | −3.46 | −155.319 | −150.509 | −4.810 |  |
| Cl 11 | −3.41 | −155.175 | −150.390 | −4.785 |  |
| Cu 46 | −3.03 | −104.574 | −99.786 | −4.788 | yes |
| Cl 12 | −2.62 | −154.986 | −150.199 | −4.787 | yes |
| Cl 13 | −2.59 | −155.002 | −150.223 | −4.779 | yes |
| Cu 47 | −2.21 | −104.536 | −99.744 | −4.793 | yes |
| Cl 14 | −1.83 | −155.179 | −150.386 | −4.794 | yes |
| Cl 15 | −1.70 | −155.416 | −150.630 | −4.786 | yes |
| Cu 48 | −1.40 | −104.680 | −99.885 | −4.795 | yes |
| Cl 16 | −1.00 | −155.177 | −150.388 | −4.790 | yes |
| Cl 17 | −0.92 | −155.240 | −150.445 | −4.795 | yes |
| Ni 42 | −0.58 | −95.766 | −90.977 | −4.789 | yes |
| Cl 18 | −0.20 | −154.997 | −150.207 | −4.790 | yes |
| Cl 19 | −0.09 | −155.226 | −150.437 | −4.789 | yes |
| Ni 43 | 0.26 | −95.880 | −91.088 | −4.792 | yes |
| Cl 20 | 0.52 | −155.427 | −150.638 | −4.788 | yes |
| Cl 21 | 0.74 | −155.187 | −150.396 | −4.791 | yes |
| Zn 52 | 1.09 | −75.191 | −70.396 | −4.795 | yes |
| Cl 22 | 1.39 | −155.240 | −150.454 | −4.786 | yes |
| Cl 23 | 1.57 | −155.168 | −150.369 | −4.799 | yes |
| Zn 53 | 1.95 | −75.206 | −70.410 | −4.796 | yes |
| Cl 24 | 2.25 | −155.252 | −150.460 | −4.792 | yes |
| Cl 25 | 2.51 | −155.141 | −150.383 | −4.758 | yes |
| Mn 37 | 2.81 | −100.307 | −95.503 | −4.804 | yes |
| Cl 26 | 3.13 | −155.210 | −150.412 | −4.797 |  |
| Cl 27 | 3.32 | −155.182 | −150.387 | −4.795 |  |
| Mn 38 | 3.68 | −100.305 | −95.506 | −4.799 |  |
| Cl 28 | 4.01 | −155.185 | −150.390 | −4.794 |  |
| Cl 29 | 4.22 | −155.085 | −150.388 | −4.698 |  |
| Ni 44 | 4.56 | −95.938 | −91.134 | −4.804 |  |
| Cl 30 | 4.92 | −155.163 | −150.394 | −4.769 |  |
| Cl 31 | 4.94 | −155.305 | −150.384 | −4.921 |  |
| Mn 39 | 5.38 | −100.335 | −95.503 | −4.831 |  |
| Cl 32 | 5.74 | −155.197 | −150.388 | −4.809 |  |
| Cl 33 | 6.26 | −154.899 | −150.413 | −4.486 |  |
| Mn 40 | 6.36 | −100.447 | −95.510 | −4.936 |  |
| Cl 34 | 6.57 | −155.080 | −150.388 | −4.692 |  |
| Zn 54 | 6.95 | −75.243 | −70.413 | −4.831 |  |
| Cl 35 | 7.54 | −155.291 | −150.373 | −4.919 |  |
| Cl 36 | 8.23 | −154.877 | −150.397 | −4.479 |  |

The 22 inner atoms' mean shift is −4.790 eV, with a scatter of 0.009 about a slope that, if it went on, would drop 0.00 eV from the middle to a side.

So the crystal's valence top lies at 2.214 + (−4.790) = −2.576 eV on the slab's zero. The ionisation energy is 4.611 − (−2.576) = 7.186 eV, as the mean of 7.21 below and 7.16 above. The electron affinity is that less the gap, 7.186 − 1.528 = 5.659 eV.

To test the mesh, the slab's starting geometry is run on 3×2×1 and on 4×3×1. The cores' potentials and the planar averages, on each in turn:

```
 average (electrostatic) potential at core
       1-154.8373       2-155.3360       3-155.3093       4-154.8518       5-155.3795
       6-155.3552       7-155.0392       8-155.3161       9-155.2077      10-155.3746
      11-155.2259      12-155.0416      13-155.0348      14-155.2273      15-155.4669
      16-155.2254      17-155.2858      18-155.0481      19-155.2707      20-155.4724
      21-155.2336      22-155.2801      23-155.2215      24-155.2841      25-155.1890
      26-155.2203      27-155.2131      28-155.1913      29-155.1019      30-155.1472
      31-155.2727      32-155.1640      33-154.7908      34-155.0038      35-155.1250
      36-154.6797      37-100.3344      38-100.3256      39-100.3066      40-100.3394
      41 -95.9708      42 -95.8143      43 -95.9219      44 -95.9484      45-104.7329
      46-104.6202      47-104.5853      48-104.7270      49 -75.2589      50 -75.3245
      51 -75.2070      52 -75.2301      53 -75.2415      54 -75.1275

−13.99 4.565; −12.49 4.565; −10.99 4.564; −9.49 4.469; −7.99 0.305; −6.49 −4.112; −4.99 −5.268; −3.49 −4.908; −1.99 −4.646; −0.49 −4.773; 1.01 −4.380; 2.51 −5.036; 4.01 −5.012; 5.51 −3.264; 7.01 −1.004; 8.51 2.298; 10.01 4.699; 11.51 4.713; 13.01 4.711; 14.51 4.710

 average (electrostatic) potential at core
       1-154.8367       2-155.3353       3-155.3087       4-154.8511       5-155.3789
       6-155.3545       7-155.0389       8-155.3156       9-155.2075      10-155.3740
      11-155.2261      12-155.0417      13-155.0345      14-155.2272      15-155.4673
      16-155.2256      17-155.2861      18-155.0483      19-155.2710      20-155.4729
      21-155.2339      22-155.2806      23-155.2217      24-155.2847      25-155.1896
      26-155.2208      27-155.2138      28-155.1918      29-155.1025      30-155.1480
      31-155.2734      32-155.1649      33-154.7913      34-155.0046      35-155.1258
      36-154.6803      37-100.3349      38-100.3260      39-100.3069      40-100.3394
      41 -95.9705      42 -95.8149      43 -95.9223      44 -95.9486      45-104.7329
      46-104.6204      47-104.5857      48-104.7278      49 -75.2585      50 -75.3241
      51 -75.2067      52 -75.2305      53 -75.2417      54 -75.1277

−13.99 4.564; −12.49 4.564; −10.99 4.563; −9.49 4.468; −7.99 0.304; −6.49 −4.114; −4.99 −5.270; −3.49 −4.910; −1.99 −4.648; −0.49 −4.774; 1.01 −4.380; 2.51 −5.036; 4.01 −5.011; 5.51 −3.262; 7.01 −1.002; 8.51 2.300; 10.01 4.701; 11.51 4.715; 13.01 4.713; 14.51 4.711
```

The vacuum level less the inner cores' mean is 4.638 − (−133.171) = 137.809 eV on the first, and 4.638 − (−133.171) = 137.809 on the second.

At each point of the relaxation the driver returned the mean vacuum level and the held cores' mean potential, in eV.

| Point | Vacuum | Cores | Difference |
| --- | --- | --- | --- |
| 1 | 4.637 | −133.171 | 137.808 |
| 2 | 4.610 | −133.126 | 137.736 |

For both energies the error in eV is 0.009 for the inner cores' scatter, 0.002 for the field inside, 0.072 for the last step of the relaxation and 0.000 for the mesh, which combine as √(0.009² + 0.002² + 0.072² + 0.000²) = 0.073. The slab's highest filled level lies 0.00 eV above the crystal's valence top. Within the atoms' spheres it is 58% Mn d and 40% Cl p, with 15% on the 26% of the atoms that lie within 2.5 Å of the outermost. The slab's lowest empty level lies 0.00 eV above the crystal's conduction bottom. Within the atoms' spheres it is 79% Cu d and 19% Cl p, with under 1% on the 26% of the atoms that lie within 2.5 Å of the outermost.

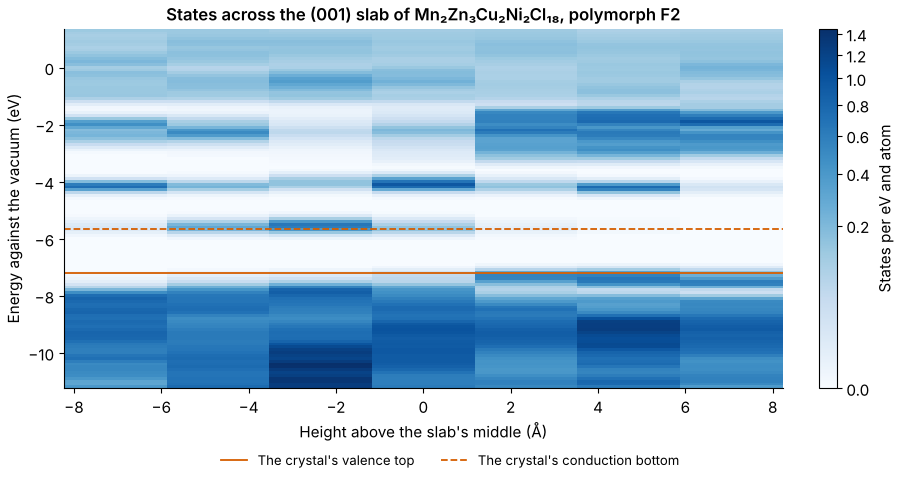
The density of states in slices across the (001) slab in r²SCAN+rVV10+U, counting only what lies within the atoms' spheres, with each atom shared between its two nearest slices. It comes from a 3×2×1 mesh with each level broadened by a Gaussian of 0.1 eV, so edges are blurred and a wide band can show false dips. The colour scale is stretched at its low end, so that faint states show.

These are the states per eV and atom near the edges, by slices of height in Å. Energies are in eV from the crystal's valence top.

| Energy | −8.2 to −5.9 | −5.9 to −3.5 | −3.5 to −1.2 | −1.2 to 1.2 | 1.2 to 3.5 | 3.5 to 5.9 | 5.9 to 8.2 |
| --- | --- | --- | --- | --- | --- | --- | --- |
| −2.40 | 0.715 | 0.613 | 0.825 | 0.922 | 0.832 | 1.080 | 0.831 |
| −2.20 | 0.811 | 0.629 | 0.729 | 0.930 | 0.888 | 1.103 | 0.832 |
| −2.00 | 0.764 | 0.599 | 0.710 | 1.009 | 0.865 | 1.270 | 0.927 |
| −1.80 | 0.752 | 0.530 | 0.602 | 0.935 | 0.775 | 1.256 | 0.854 |
| −1.60 | 0.716 | 0.482 | 0.479 | 0.705 | 0.679 | 1.034 | 0.771 |
| −1.40 | 0.818 | 0.696 | 0.572 | 0.719 | 0.644 | 0.506 | 0.552 |
| −1.20 | 0.740 | 0.727 | 0.616 | 0.773 | 0.652 | 0.357 | 0.506 |
| −1.00 | 0.780 | 0.667 | 0.681 | 0.641 | 0.393 | 0.385 | 0.499 |
| −0.80 | 0.739 | 0.650 | 0.800 | 0.492 | 0.176 | 0.183 | 0.117 |
| −0.60 | 0.211 | 0.427 | 0.826 | 0.419 | 0.075 | 0.049 | 0.054 |
| −0.40 | 0.021 | 0.110 | 0.245 | 0.143 | 0.175 | 0.440 | 0.561 |
| −0.20 | 0.001 | 0.014 | 0.032 | 0.059 | 0.539 | 0.654 | 0.378 |
| 0.00 | 0.000 | 0.001 | 0.004 | 0.022 | 0.284 | 0.343 | 0.154 |
| 0.20 | 0.000 | 0.000 | 0.000 | 0.000 | 0.008 | 0.016 | 0.008 |
| 0.40 | 0.000 | 0.000 | 0.000 | 0.000 | 0.000 | 0.000 | 0.000 |
| 0.60 | 0.000 | 0.000 | 0.000 | 0.000 | 0.000 | 0.000 | 0.000 |
| 0.80 | 0.000 | 0.000 | 0.000 | 0.000 | 0.000 | 0.000 | 0.000 |
| 1.00 | 0.000 | 0.000 | 0.000 | 0.000 | 0.000 | 0.000 | 0.000 |
| 1.20 | 0.000 | 0.000 | 0.001 | 0.001 | 0.000 | 0.000 | 0.000 |
| 1.40 | 0.003 | 0.069 | 0.137 | 0.066 | 0.002 | 0.000 | 0.000 |
| 1.60 | 0.014 | 0.301 | 0.604 | 0.150 | 0.005 | 0.000 | 0.000 |
| 1.80 | 0.004 | 0.088 | 0.391 | 0.044 | 0.001 | 0.000 | 0.000 |
| 2.00 | 0.000 | 0.001 | 0.011 | 0.001 | 0.000 | 0.000 | 0.000 |
| 2.20 | 0.000 | 0.000 | 0.000 | 0.000 | 0.000 | 0.000 | 0.000 |
| 2.40 | 0.000 | 0.000 | 0.000 | 0.000 | 0.000 | 0.000 | 0.000 |
| 2.60 | 0.000 | 0.000 | 0.000 | 0.000 | 0.000 | 0.000 | 0.000 |
| 2.80 | 0.059 | 0.018 | 0.003 | 0.045 | 0.020 | 0.149 | 0.005 |
| 3.00 | 0.729 | 0.227 | 0.094 | 0.762 | 0.159 | 0.753 | 0.025 |
| 3.20 | 0.191 | 0.062 | 0.155 | 0.673 | 0.057 | 0.071 | 0.002 |
| 3.40 | 0.001 | 0.001 | 0.032 | 0.093 | 0.003 | 0.000 | 0.000 |
| 3.60 | 0.000 | 0.000 | 0.000 | 0.001 | 0.000 | 0.000 | 0.000 |
| 3.80 | 0.000 | 0.000 | 0.000 | 0.000 | 0.008 | 0.007 | 0.002 |
| 4.00 | 0.000 | 0.000 | 0.000 | 0.006 | 0.116 | 0.122 | 0.050 |

### The (010) face

The slab has 54 atoms in 1 repeat of the crystal, and as cut is 14.4 Å thick. No thicker one was run in DFT.

This is VASP's electrostatic energy of an electron, averaged over planes, on the slab's own zero. Each pair is a height above the slab's middle in Å and the energy in eV.

```
−13.84 3.810; −13.34 3.810; −12.84 3.810; −12.34 3.810; −11.84 3.810; −11.34 3.810; −10.84 3.810; −10.34 3.810; −9.84 3.809; −9.34 3.807; −8.84 3.794; −8.34 3.726; −7.84 3.355; −7.34 1.862; −6.84 1.603; −6.34 0.780; −5.84 −1.942; −5.34 −2.115; −4.84 −2.527; −4.34 −2.222; −3.84 −4.446; −3.34 −6.255; −2.84 −5.643; −2.34 −5.396; −1.84 −6.216; −1.34 −5.637; −0.84 −5.404; −0.34 −5.485; 0.16 −6.098; 0.66 −5.679; 1.16 −5.763; 1.66 −5.699; 2.16 −5.836; 2.66 −5.460; 3.16 −6.210; 3.66 −5.745; 4.16 −3.096; 4.66 −2.297; 5.16 −2.026; 5.66 −2.280; 6.16 −0.277; 6.66 1.690; 7.16 1.496; 7.66 2.875; 8.16 3.618; 8.66 3.752; 9.16 3.776; 9.66 3.781; 10.16 3.782; 10.66 3.783; 11.16 3.783; 11.66 3.783; 12.16 3.784; 12.66 3.784; 13.16 3.784; 13.66 3.784
```

The vacuum level, read 1.5 Å from the cell's edge, is 3.810 eV below the slab and 3.784 above it. It changes by 0.001 eV over the next 0.7 Å inward.

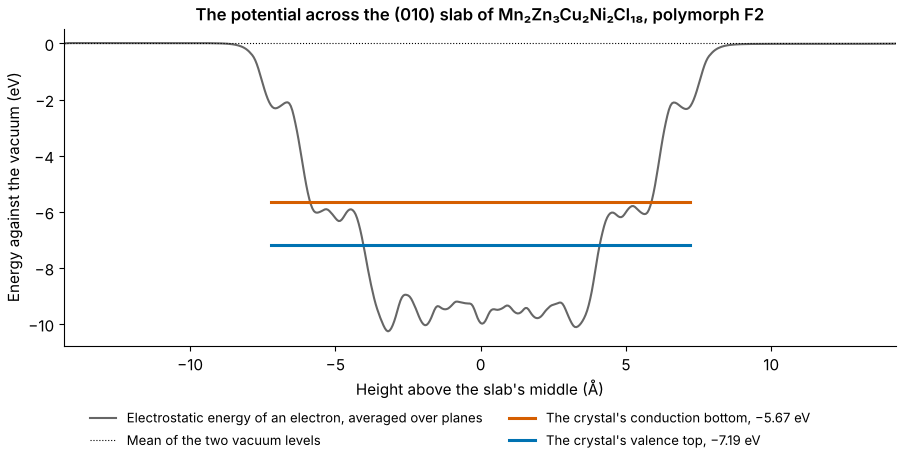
The potential across the (010) slab in r²SCAN+rVV10+U, with the crystal's band edges placed on it.

VASP printed the potential at each atom's core, and the levels at the k-points of the slab's highest filled one and its lowest empty one:

```
 average (electrostatic) potential at core
       1-155.6169       2-156.1304       3-155.6755       4-155.1026       5-156.0155
       6-156.1413       7-156.0976       8-156.1724       9-155.5797      10-156.0782
      11-156.0685      12-155.8412      13-156.0099      14-156.1740      15-156.0299
      16-155.9979      17-156.0208      18-155.8344      19-156.0289      20-155.9956
      21-156.0304      22-155.9917      23-155.8410      24-156.0199      25-156.0700
      26-155.9931      27-156.2380      28-155.5782      29-155.8455      30-156.1007
      31-156.1423      32-156.2176      33-155.1297      34-155.7148      35-156.1296
      36-155.6558      37-101.1884      38-101.2101      39-101.2107      40-101.2004
      41 -96.7387      42 -96.7899      43 -96.6671      44 -96.7451      45-105.5123
      46-105.4084      47-105.3605      48-105.5128      49 -76.0315      50 -75.9107
      51 -76.0924      52 -75.9601      53 -75.9221      54 -76.0453

 spin component 1
 k-point     1 :       0.0000    0.0000    0.0000
  band No.  band energies     occupation 
    272      -3.5246      1.00000
    273      -3.5102      1.00000
    274      -3.4242      1.00000
    275      -1.8869      0.00000
    276      -1.8621      0.00000
    277      -1.7242      0.00000
```

The potential at each atom's core, in eV, is compared with that at the same site of the crystal. The atoms marked as inner give the shift between the two zeros, and the others show how far the face's influence reaches.

| Atom | Height (Å) | In the slab | In the crystal | Shift | Inner |
| --- | --- | --- | --- | --- | --- |
| Cl 1 | −7.15 | −155.617 | −150.435 | −5.182 |  |
| Zn 49 | −6.03 | −76.031 | −70.425 | −5.606 |  |
| Cl 2 | −5.92 | −156.130 | −150.474 | −5.657 |  |
| Cl 3 | −5.63 | −155.675 | −150.467 | −5.209 |  |
| Ni 41 | −5.09 | −96.739 | −91.116 | −5.623 |  |
| Cl 4 | −4.98 | −155.103 | −150.412 | −4.690 |  |
| Cl 5 | −4.68 | −156.016 | −150.425 | −5.590 |  |
| Cl 6 | −3.97 | −156.141 | −150.496 | −5.646 |  |
| Zn 50 | −3.78 | −75.911 | −70.410 | −5.501 |  |
| Zn 51 | −3.72 | −76.092 | −70.392 | −5.700 |  |
| Cl 7 | −3.62 | −156.098 | −150.390 | −5.708 |  |
| Cl 8 | −3.31 | −156.172 | −150.509 | −5.663 |  |
| Cl 9 | −3.08 | −155.580 | −150.396 | −5.184 | yes |
| Cl 10 | −2.88 | −156.078 | −150.446 | −5.632 | yes |
| Mn 37 | −2.65 | −101.188 | −95.503 | −5.686 | yes |
| Zn 52 | −2.45 | −75.960 | −70.309 | −5.651 | yes |
| Cl 11 | −2.19 | −156.069 | −150.394 | −5.675 | yes |
| Cl 12 | −2.11 | −155.841 | −150.223 | −5.618 | yes |
| Cl 13 | −1.77 | −156.010 | −150.369 | −5.640 | yes |
| Cl 14 | −1.53 | −156.174 | −150.524 | −5.650 | yes |
| Mn 38 | −1.32 | −101.210 | −95.506 | −5.704 | yes |
| Cu 45 | −1.19 | −105.512 | −99.886 | −5.626 | yes |
| Cl 15 | −0.92 | −156.030 | −150.388 | −5.642 | yes |
| Cl 16 | −0.88 | −155.998 | −150.386 | −5.612 | yes |
| Cl 17 | −0.34 | −156.021 | −150.383 | −5.638 | yes |
| Cl 18 | −0.21 | −155.834 | −150.224 | −5.610 | yes |
| Ni 42 | 0.00 | −96.790 | −91.134 | −5.656 | yes |
| Cu 46 | 0.04 | −105.408 | −99.786 | −5.622 | yes |
| Cl 19 | 0.35 | −156.029 | −150.388 | −5.641 | yes |
| Cl 20 | 0.36 | −155.996 | −150.388 | −5.608 | yes |
| Cl 21 | 0.93 | −156.030 | −150.387 | −5.643 | yes |
| Cl 22 | 0.97 | −155.992 | −150.381 | −5.611 | yes |
| Cu 47 | 1.28 | −105.361 | −99.744 | −5.617 | yes |
| Mn 39 | 1.32 | −101.211 | −95.503 | −5.707 | yes |
| Cl 23 | 1.57 | −155.841 | −150.207 | −5.634 | yes |
| Cl 24 | 1.77 | −156.020 | −150.373 | −5.647 | yes |
| Cl 25 | 2.19 | −156.070 | −150.388 | −5.682 | yes |
| Cl 26 | 2.21 | −155.993 | −150.390 | −5.603 | yes |
| Cu 48 | 2.52 | −105.513 | −99.885 | −5.628 | yes |
| Mn 40 | 2.65 | −101.200 | −95.510 | −5.690 | yes |
| Cl 27 | 2.91 | −156.238 | −150.638 | −5.600 | yes |
| Cl 28 | 3.08 | −155.578 | −150.397 | −5.181 | yes |
| Cl 29 | 3.42 | −155.845 | −150.199 | −5.646 |  |
| Cl 30 | 3.63 | −156.101 | −150.384 | −5.716 |  |
| Ni 43 | 3.74 | −96.667 | −90.977 | −5.690 |  |
| Zn 53 | 3.78 | −75.922 | −70.413 | −5.510 |  |
| Cl 31 | 3.98 | −156.142 | −150.454 | −5.688 |  |
| Cl 32 | 4.62 | −156.218 | −150.630 | −5.588 |  |
| Cl 33 | 4.97 | −155.130 | −150.413 | −4.717 |  |
| Ni 44 | 5.10 | −96.745 | −91.088 | −5.657 |  |
| Cl 34 | 5.64 | −155.715 | −150.460 | −5.255 |  |
| Cl 35 | 5.90 | −156.130 | −150.445 | −5.685 |  |
| Zn 54 | 6.05 | −76.045 | −70.396 | −5.650 |  |
| Cl 36 | 7.15 | −155.656 | −150.437 | −5.219 |  |

The 30 inner atoms' mean shift is −5.611 eV, with a scatter of 0.118 about a slope that, if it went on, would drop 0.01 eV from the middle to a side.

So the crystal's valence top lies at 2.214 + (−5.611) = −3.397 eV on the slab's zero. The ionisation energy is 3.797 − (−3.397) = 7.194 eV, as the mean of 7.21 below and 7.18 above. The electron affinity is that less the gap, 7.194 − 1.528 = 5.666 eV.

At each point of the relaxation the driver returned the mean vacuum level and the held cores' mean potential, in eV.

| Point | Vacuum | Cores | Difference |
| --- | --- | --- | --- |
| 1 | 3.810 | −137.309 | 141.119 |
| 2 | 3.797 | −137.292 | 141.089 |

For both energies the error in eV is 0.118 for the inner cores' scatter, 0.012 for the field inside, 0.030 for the last step of the relaxation and 0.000 for the mesh, which combine as √(0.118² + 0.012² + 0.030² + 0.000²) = 0.122, with the mesh's taken from (001). The slab's highest filled level lies 0.03 eV below the crystal's valence top. Within the atoms' spheres it is 57% Mn d and 41% Cl p, with 1% on the 24% of the atoms that lie within 2.5 Å of the outermost. The slab's lowest empty level lies 0.02 eV below the crystal's conduction bottom. Within the atoms' spheres it is 79% Cu d and 19% Cl p, with under 1% on the 24% of the atoms that lie within 2.5 Å of the outermost.

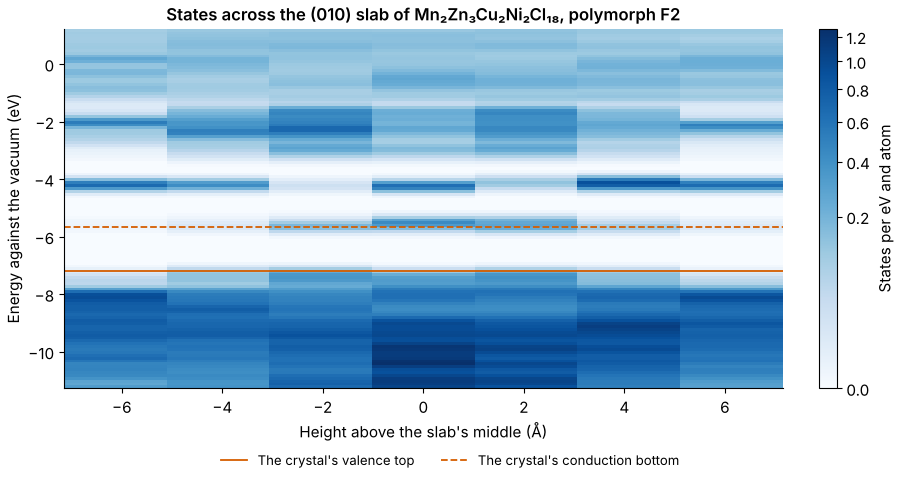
The density of states in slices across the (010) slab in r²SCAN+rVV10+U, counting only what lies within the atoms' spheres, with each atom shared between its two nearest slices. It comes from a 3×1×1 mesh with each level broadened by a Gaussian of 0.1 eV, so edges are blurred and a wide band can show false dips. The colour scale is stretched at its low end, so that faint states show.

These are the states per eV and atom near the edges, by slices of height in Å. Energies are in eV from the crystal's valence top.

| Energy | −7.2 to −5.1 | −5.1 to −3.1 | −3.1 to −1.0 | −1.0 to 1.0 | 1.0 to 3.1 | 3.1 to 5.1 | 5.1 to 7.2 |
| --- | --- | --- | --- | --- | --- | --- | --- |
| −2.43 | 0.678 | 0.614 | 0.733 | 0.926 | 0.865 | 0.840 | 0.710 |
| −2.23 | 0.800 | 0.785 | 0.890 | 0.992 | 0.982 | 0.956 | 0.763 |
| −2.03 | 0.728 | 0.745 | 0.774 | 0.952 | 0.917 | 1.054 | 0.725 |
| −1.83 | 0.775 | 0.695 | 0.719 | 0.982 | 0.835 | 1.048 | 0.858 |
| −1.63 | 0.723 | 0.622 | 0.568 | 0.671 | 0.613 | 0.773 | 0.699 |
| −1.43 | 0.729 | 0.729 | 0.564 | 0.456 | 0.454 | 0.605 | 0.627 |
| −1.23 | 0.769 | 0.716 | 0.573 | 0.435 | 0.422 | 0.529 | 0.684 |
| −1.03 | 0.879 | 0.565 | 0.494 | 0.573 | 0.492 | 0.654 | 0.886 |
| −0.83 | 0.925 | 0.535 | 0.460 | 0.631 | 0.588 | 0.677 | 0.852 |
| −0.63 | 0.306 | 0.289 | 0.322 | 0.540 | 0.552 | 0.472 | 0.344 |
| −0.43 | 0.053 | 0.105 | 0.260 | 0.312 | 0.343 | 0.162 | 0.068 |
| −0.23 | 0.043 | 0.135 | 0.365 | 0.311 | 0.392 | 0.144 | 0.037 |
| −0.03 | 0.008 | 0.112 | 0.251 | 0.113 | 0.231 | 0.098 | 0.006 |
| 0.17 | 0.000 | 0.008 | 0.015 | 0.004 | 0.010 | 0.005 | 0.000 |
| 0.37 | 0.000 | 0.000 | 0.000 | 0.000 | 0.000 | 0.000 | 0.000 |
| 0.57 | 0.000 | 0.000 | 0.000 | 0.000 | 0.000 | 0.000 | 0.000 |
| 0.77 | 0.000 | 0.000 | 0.000 | 0.000 | 0.000 | 0.000 | 0.000 |
| 0.97 | 0.000 | 0.000 | 0.000 | 0.000 | 0.000 | 0.000 | 0.000 |
| 1.17 | 0.000 | 0.000 | 0.000 | 0.000 | 0.001 | 0.000 | 0.000 |
| 1.37 | 0.000 | 0.003 | 0.048 | 0.045 | 0.093 | 0.038 | 0.004 |
| 1.57 | 0.001 | 0.012 | 0.182 | 0.334 | 0.275 | 0.090 | 0.009 |
| 1.77 | 0.000 | 0.003 | 0.033 | 0.294 | 0.200 | 0.020 | 0.003 |
| 1.97 | 0.000 | 0.000 | 0.001 | 0.010 | 0.011 | 0.001 | 0.000 |
| 2.17 | 0.000 | 0.000 | 0.000 | 0.000 | 0.000 | 0.000 | 0.000 |
| 2.37 | 0.000 | 0.000 | 0.000 | 0.000 | 0.000 | 0.000 | 0.000 |
| 2.57 | 0.000 | 0.000 | 0.000 | 0.001 | 0.000 | 0.000 | 0.000 |
| 2.77 | 0.069 | 0.044 | 0.005 | 0.142 | 0.008 | 0.072 | 0.094 |
| 2.97 | 0.660 | 0.419 | 0.027 | 0.634 | 0.102 | 0.781 | 0.652 |
| 3.17 | 0.160 | 0.101 | 0.004 | 0.059 | 0.089 | 0.535 | 0.180 |
| 3.37 | 0.001 | 0.001 | 0.000 | 0.000 | 0.004 | 0.019 | 0.002 |
| 3.57 | 0.000 | 0.000 | 0.000 | 0.000 | 0.000 | 0.000 | 0.000 |
| 3.77 | 0.000 | 0.001 | 0.003 | 0.002 | 0.003 | 0.001 | 0.000 |
| 3.97 | 0.001 | 0.020 | 0.073 | 0.053 | 0.076 | 0.021 | 0.001 |

### The alignment

| Face | Ionisation energy, r²SCAN+rVV10+U (eV) | Electron affinity (eV) |
| --- | --- | --- |
| (0 1 −2) | 7.25 | 5.73 |
| (001) | 7.19 | 5.66 |
| (010) | 7.19 | 5.67 |

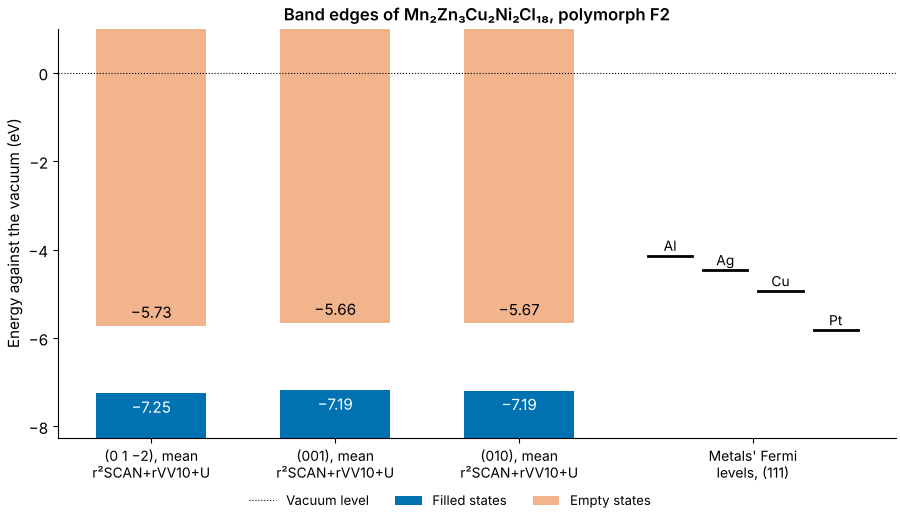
The band edges against the vacuum, face by face, beside the Fermi levels of metals as calculated in r²SCAN+rVV10. A mean is that of a slab's two unlike sides.

In r²SCAN+rVV10+U the (0 1 −2) slab has no state as much as 0.15 eV inside the crystal's gap, on its k-mesh.

By the Schottky–Mott rule a metal of work function Φ has a barrier of Φ less the affinity for electrons, and of the ionisation energy less Φ for holes. A negative barrier means that carriers spill in. Real interfaces have states of their own, which draw the barriers toward a common value. The metals' work functions come from (111) slabs, calculated in r²SCAN+rVV10 by the same method. For each, the Fermi level and the planar average were:

```
Al, 9 layers, 20×20×1 mesh

 E-fermi :   4.0038     XC(G=0):  -7.6679     alpha+bet : -9.9940

−14.64 8.146; −13.14 8.146; −11.64 8.032; −10.14 3.371; −8.64 −3.695; −7.14 −11.490; −5.64 3.044; −4.14 −6.661; −2.64 −9.401; −1.14 3.188; 0.36 −9.142; 1.86 −6.858; 3.36 3.047; 4.86 −11.383; 6.36 −4.547; 7.86 2.814; 9.36 −13.411; 10.86 7.278; 12.36 8.130; 13.86 8.147; 15.36 8.145
```

So Al has 8.146 − (4.004) = 4.14 eV.

```
Ag, 9 layers, 20×20×1 mesh

 E-fermi :   3.0705     XC(G=0):  -8.9833     alpha+bet : -6.3007

−15.12 7.538; −13.62 7.537; −12.12 7.489; −10.62 5.384; −9.12 −10.134; −7.62 −4.396; −6.12 2.654; −4.62 −13.264; −3.12 0.235; −1.62 −0.237; −0.12 −13.071; 1.38 2.918; 2.88 −5.026; 4.38 −9.917; 5.88 3.656; 7.38 −9.875; 8.88 −4.741; 10.38 3.585; 11.88 7.450; 13.38 7.536; 14.88 7.538
```

So Ag has 7.538 − (3.070) = 4.47 eV.

```
Cu, 10 layers, 22×22×1 mesh

 E-fermi :   1.7365     XC(G=0):  -9.4817     alpha+bet : -7.3724

−14.81 6.679; −13.31 6.674; −11.81 6.627; −10.31 4.255; −8.81 −5.879; −7.31 −8.695; −5.81 −1.137; −4.31 0.255; −2.81 −7.567; −1.31 −7.301; 0.19 0.661; 1.69 −1.623; 3.19 −9.003; 4.69 −5.147; 6.19 1.355; 7.69 −3.765; 9.19 −9.046; 10.69 5.743; 12.19 6.656; 13.69 6.675; 15.19 6.680
```

So Cu has 6.679 − (1.736) = 4.94 eV.

```
Pt, 9 layers, 20×20×1 mesh

 E-fermi :   4.3449     XC(G=0): -10.1580     alpha+bet : -9.2344

−14.69 10.172; −13.19 10.170; −11.69 10.127; −10.19 6.765; −8.69 −10.223; −7.19 −10.721; −5.69 3.965; −4.19 −12.144; −2.69 −10.215; −1.19 3.995; 0.31 −12.902; 1.81 −9.117; 3.31 3.831; 4.81 −13.684; 6.31 −8.427; 7.81 4.113; 9.31 −14.334; 10.81 9.616; 12.31 10.164; 13.81 10.171; 15.31 10.172
```

So Pt has 10.172 − (4.345) = 5.83 eV.

The barriers are those on (0 1 −2), as the mean of its two sides, in r²SCAN+rVV10+U, whose ionisation energy is 7.25 eV and affinity 5.73 eV. Another face's differ as its edges do.

| Metal | Φ on (111) (eV) | Barrier for electrons (eV) | Barrier for holes (eV) |
| --- | --- | --- | --- |
| Al | 4.14 | −1.58 | 3.11 |
| Ag | 4.47 | −1.26 | 2.79 |
| Cu | 4.94 | −0.78 | 2.31 |
| Pt | 5.83 | 0.10 | 1.43 |

### Other orderings of this polymorph

#### S1056

It stands for 18% of the weight at 300 K. For its crystal VASP printed:

```
 average (electrostatic) potential at core
       1-150.5901       2-150.2560       3-150.4200       4-150.3215       5-150.1519
       6-150.5719       7-150.5582       8-150.0822       9-150.3184      10-150.4362
      11-150.2418      12-150.5966      13-150.6672      14-150.5136      15-150.4366
      16-150.2465      17-150.4312      18-150.4516      19-150.3637      20-150.4309
      21-150.4758      22-150.4391      23-150.3887      24-150.4875      25-150.4739
      26-150.3870      27-150.4039      28-150.4892      29-150.4449      30-150.3637
      31-150.4497      32-150.4137      33-150.2506      34-150.3943      35-150.5124
      36-150.5781      37 -95.4486      38 -95.4416      39 -95.4602      40 -95.4549
      41 -90.9828      42 -91.0139      43 -91.0033      44 -91.0411      45-100.0302
      46-100.0351      47 -99.9763      48 -99.9743      49 -70.4510      50 -70.4020
      51 -70.4056      52 -70.3506      53 -70.3185      54 -70.4352

 spin component 1
 k-point     1 :       0.0000    0.0000    0.0000
  band No.  band energies     occupation 
    280       2.1057      1.00000
    281       2.3813      1.00000
    282       2.4413      1.00000
    283       6.6325      0.00000
    284       6.8005      0.00000
    285       7.1496      0.00000

 spin component 2
 k-point     6 :       0.5000    0.0000    0.5000
  band No.  band energies     occupation 
    248       1.4567      1.00000
    249       1.5346      1.00000
    250       1.6135      1.00000
    251       3.5564      0.00000
    252       3.5676      0.00000
    253       3.6900      0.00000
```

On this mesh its valence top is 2.441 eV, and its gap is 1.115 eV.

##### The (0 1 −2) face of S1056

The slab has 108 atoms in 2 repeats of the crystal, and as cut is 8.7 Å thick. No thicker one was run in DFT.

This is VASP's electrostatic energy of an electron, averaged over planes, on the slab's own zero. Each pair is a height above the slab's middle in Å and the energy in eV.

```
−10.97 4.763; −10.47 4.763; −9.97 4.763; −9.47 4.763; −8.97 4.763; −8.47 4.763; −7.97 4.763; −7.47 4.763; −6.97 4.759; −6.47 4.743; −5.97 4.652; −5.47 4.129; −4.97 1.261; −4.47 −10.795; −3.97 −11.544; −3.47 −5.153; −2.97 −8.490; −2.47 −6.353; −1.97 −7.600; −1.47 −13.830; −0.97 −1.935; −0.47 3.568; 0.03 4.373; 0.53 3.425; 1.03 −2.774; 1.53 −14.022; 2.03 −6.994; 2.53 −6.629; 3.03 −8.370; 3.53 −5.007; 4.03 −12.158; 4.53 −9.990; 5.03 1.637; 5.53 4.215; 6.03 4.680; 6.53 4.761; 7.03 4.776; 7.53 4.779; 8.03 4.780; 8.53 4.780; 9.03 4.780; 9.53 4.780; 10.03 4.780; 10.53 4.779; 11.03 4.779
```

The vacuum level, read 1.5 Å from the cell's edge, is 4.763 eV below the slab and 4.780 above it. It changes by 0.000 eV over the next 0.7 Å inward.

VASP printed the potential at each atom's core, and the levels at the k-points of the slab's highest filled one and its lowest empty one:

```
 average (electrostatic) potential at core
       1-154.8358       2-154.9080       3-154.9495       4-155.0301       5-155.1436
       6-155.0838       7-155.0637       8-155.0866       9-155.1047      10-155.1591
      11-155.1358      12-155.1819      13-155.0848      14-155.2739      15-155.1872
      16-155.1259      17-155.3421      18-155.2699      19-155.2966      20-155.2791
      21-155.2034      22-155.1297      23-155.1300      24-155.2470      25-155.2075
      26-155.1830      27-155.0940      28-155.1244      29-155.1024      30-155.0895
      31-154.9126      32-155.0275      33-155.0189      34-154.9668      35-155.1313
      36-154.7861      37-154.8400      38-154.9320      39-154.9121      40-155.0154
      41-155.1340      42-155.0409      43-155.0720      44-155.0959      45-155.1015
      46-155.1364      47-155.1704      48-155.1636      49-155.1189      50-155.2359
      51-155.1758      52-155.1345      53-155.3747      54-155.2922      55-155.2698
      56-155.2453      57-155.1943      58-155.0951      59-155.1048      60-155.2688
      61-155.1503      62-155.1716      63-155.0864      64-155.1226      65-155.1055
      66-155.0505      67-154.9214      68-155.0649      69-155.0115      70-154.9213
      71-155.1295      72-154.7524      73-100.1574      74-100.1823      75-100.1552
      76-100.1702      77-100.1446      78-100.1444      79-100.1727      80-100.1513
      81 -95.7058      82 -95.7446      83 -95.6941      84 -95.6686      85 -95.6959
      86 -95.7143      87 -95.6992      88 -95.6743      89-104.7613      90-104.6621
      91-104.6988      92-104.7143      93-104.7195      94-104.6719      95-104.6650
      96-104.7473      97 -75.1122      98 -75.0286      99 -75.1580     100 -75.0362
     101 -75.1343     102 -75.0885     103 -75.0882     104 -75.0084     105 -75.1168
     106 -75.0582     107 -75.1562     108 -75.1074

 spin component 1
 k-point     3 :       0.0000    0.5000    0.0000
  band No.  band energies     occupation 
    562      -2.3160      1.00000
    563      -2.2724      1.00000
    564      -2.2626      1.00000
    565       2.1682      0.00000
    566       2.1823      0.00000
    567       2.2289      0.00000

 spin component 2
 k-point     4 :       0.3333    0.5000    0.0000
  band No.  band energies     occupation 
    498      -3.1508      1.00000
    499      -3.0686      1.00000
    500      -3.0481      1.00000
    501      -1.1414      0.00000
    502      -1.1331      0.00000
    503      -1.0838      0.00000
```

The potential at each atom's core, in eV, is compared with that at the same site of the crystal. The atoms marked as inner give the shift between the two zeros, and the others show how far the face's influence reaches.

| Atom | Height (Å) | In the slab | In the crystal | Shift | Inner |
| --- | --- | --- | --- | --- | --- |
| Cl 1 | −4.35 | −154.836 | −150.152 | −4.684 |  |
| Cl 2 | −4.31 | −154.908 | −150.242 | −4.666 |  |
| Cl 4 | −4.31 | −155.030 | −150.318 | −4.712 |  |
| Cl 3 | −4.30 | −154.950 | −150.251 | −4.699 |  |
| Cl 5 | −4.30 | −155.144 | −150.450 | −4.694 |  |
| Cl 6 | −4.29 | −155.084 | −150.364 | −4.720 |  |
| Cl 7 | −4.27 | −155.064 | −150.389 | −4.675 |  |
| Cl 8 | −4.25 | −155.087 | −150.404 | −4.683 |  |
| Cl 10 | −4.24 | −155.159 | −150.445 | −4.714 |  |
| Cl 9 | −4.24 | −155.105 | −150.431 | −4.674 |  |
| Cl 11 | −4.21 | −155.136 | −150.474 | −4.662 |  |
| Cl 12 | −4.21 | −155.182 | −150.476 | −4.706 |  |
| Cl 14 | −4.21 | −155.274 | −150.558 | −4.716 |  |
| Cl 13 | −4.20 | −155.085 | −150.420 | −4.665 |  |
| Cl 15 | −4.18 | −155.187 | −150.512 | −4.675 |  |
| Cl 16 | −4.16 | −155.126 | −150.437 | −4.689 |  |
| Cl 17 | −4.14 | −155.342 | −150.667 | −4.675 |  |
| Cl 18 | −4.12 | −155.270 | −150.590 | −4.680 |  |
| Zn 98 | −3.00 | −75.029 | −70.319 | −4.710 |  |
| Zn 97 | −2.99 | −75.112 | −70.402 | −4.710 |  |
| Mn 73 | −2.96 | −100.157 | −95.442 | −4.716 |  |
| Cu 89 | −2.94 | −104.761 | −100.035 | −4.726 |  |
| Mn 74 | −2.94 | −100.182 | −95.455 | −4.727 |  |
| Ni 81 | −2.93 | −95.706 | −91.014 | −4.692 |  |
| Cu 91 | −2.91 | −104.699 | −99.976 | −4.723 |  |
| Cu 90 | −2.89 | −104.662 | −99.974 | −4.688 |  |
| Zn 99 | −2.89 | −75.158 | −70.435 | −4.723 |  |
| Ni 82 | −2.88 | −95.745 | −91.041 | −4.704 |  |
| Zn 100 | −2.87 | −75.036 | −70.351 | −4.686 |  |
| Zn 101 | −2.86 | −75.134 | −70.451 | −4.683 |  |
| Ni 83 | −2.83 | −95.694 | −91.003 | −4.691 |  |
| Mn 75 | −2.82 | −100.155 | −95.460 | −4.695 |  |
| Ni 84 | −2.81 | −95.669 | −90.983 | −4.686 |  |
| Mn 76 | −2.81 | −100.170 | −95.449 | −4.722 |  |
| Cu 92 | −2.80 | −104.714 | −100.030 | −4.684 |  |
| Zn 102 | −2.76 | −75.088 | −70.406 | −4.683 |  |
| Cl 19 | −1.62 | −155.297 | −150.597 | −4.700 | yes |
| Cl 20 | −1.58 | −155.279 | −150.578 | −4.701 | yes |
| Cl 21 | −1.58 | −155.203 | −150.514 | −4.690 | yes |
| Cl 22 | −1.57 | −155.130 | −150.436 | −4.694 | yes |
| Cl 23 | −1.57 | −155.130 | −150.439 | −4.691 | yes |
| Cl 24 | −1.56 | −155.247 | −150.572 | −4.675 | yes |
| Cl 25 | −1.56 | −155.208 | −150.488 | −4.720 | yes |
| Cl 26 | −1.56 | −155.183 | −150.489 | −4.694 | yes |
| Cl 27 | −1.56 | −155.094 | −150.394 | −4.700 | yes |
| Cl 28 | −1.53 | −155.124 | −150.431 | −4.694 | yes |
| Cl 29 | −1.49 | −155.102 | −150.414 | −4.689 | yes |
| Cl 30 | −1.49 | −155.089 | −150.387 | −4.702 | yes |
| Cl 31 | −1.48 | −154.913 | −150.246 | −4.666 | yes |
| Cl 32 | −1.47 | −155.028 | −150.364 | −4.664 | yes |
| Cl 33 | −1.47 | −155.019 | −150.321 | −4.697 | yes |
| Cl 34 | −1.46 | −154.967 | −150.256 | −4.711 | yes |
| Cl 35 | −1.46 | −155.131 | −150.452 | −4.680 | yes |
| Cl 36 | −1.44 | −154.786 | −150.082 | −4.704 | yes |
| Cl 37 | 1.44 | −154.840 | −150.152 | −4.688 | yes |
| Cl 38 | 1.48 | −154.932 | −150.242 | −4.690 | yes |
| Cl 39 | 1.49 | −154.912 | −150.251 | −4.662 | yes |
| Cl 40 | 1.49 | −155.015 | −150.318 | −4.697 | yes |
| Cl 41 | 1.49 | −155.134 | −150.450 | −4.684 | yes |
| Cl 42 | 1.50 | −155.041 | −150.364 | −4.677 | yes |
| Cl 43 | 1.51 | −155.072 | −150.389 | −4.683 | yes |
| Cl 44 | 1.53 | −155.096 | −150.404 | −4.692 | yes |
| Cl 45 | 1.54 | −155.101 | −150.431 | −4.670 | yes |
| Cl 46 | 1.55 | −155.136 | −150.445 | −4.692 | yes |
| Cl 47 | 1.56 | −155.170 | −150.474 | −4.697 | yes |
| Cl 48 | 1.57 | −155.164 | −150.476 | −4.688 | yes |
| Cl 49 | 1.58 | −155.119 | −150.420 | −4.699 | yes |
| Cl 50 | 1.58 | −155.236 | −150.558 | −4.678 | yes |
| Cl 51 | 1.59 | −155.176 | −150.512 | −4.663 | yes |
| Cl 52 | 1.62 | −155.135 | −150.437 | −4.698 | yes |
| Cl 53 | 1.63 | −155.375 | −150.667 | −4.707 | yes |
| Cl 54 | 1.65 | −155.292 | −150.590 | −4.702 | yes |
| Zn 103 | 2.80 | −75.088 | −70.402 | −4.686 |  |
| Zn 104 | 2.80 | −75.008 | −70.319 | −4.690 |  |
| Mn 77 | 2.83 | −100.145 | −95.442 | −4.703 |  |
| Cu 93 | 2.84 | −104.719 | −100.035 | −4.684 |  |
| Mn 78 | 2.84 | −100.144 | −95.455 | −4.690 |  |
| Ni 85 | 2.85 | −95.696 | −91.014 | −4.682 |  |
| Ni 86 | 2.89 | −95.714 | −91.041 | −4.673 |  |
| Zn 105 | 2.90 | −75.117 | −70.435 | −4.682 |  |
| Cu 95 | 2.90 | −104.665 | −99.976 | −4.689 |  |
| Cu 94 | 2.91 | −104.672 | −99.974 | −4.698 |  |
| Zn 106 | 2.92 | −75.058 | −70.351 | −4.708 |  |
| Zn 107 | 2.92 | −75.156 | −70.451 | −4.705 |  |
| Ni 87 | 2.95 | −95.699 | −91.003 | −4.696 |  |
| Mn 79 | 2.96 | −100.173 | −95.460 | −4.713 |  |
| Ni 88 | 2.97 | −95.674 | −90.983 | −4.692 |  |
| Mn 80 | 2.97 | −100.151 | −95.449 | −4.703 |  |
| Cu 96 | 2.97 | −104.747 | −100.030 | −4.717 |  |
| Zn 108 | 3.02 | −75.107 | −70.406 | −4.702 |  |
| Cl 55 | 4.15 | −155.270 | −150.597 | −4.673 |  |
| Cl 56 | 4.19 | −155.245 | −150.578 | −4.667 |  |
| Cl 57 | 4.20 | −155.194 | −150.514 | −4.681 |  |
| Cl 58 | 4.20 | −155.095 | −150.436 | −4.659 |  |
| Cl 59 | 4.21 | −155.105 | −150.439 | −4.666 |  |
| Cl 61 | 4.22 | −155.150 | −150.488 | −4.663 |  |
| Cl 60 | 4.22 | −155.269 | −150.572 | −4.697 |  |
| Cl 62 | 4.22 | −155.172 | −150.489 | −4.682 |  |
| Cl 63 | 4.23 | −155.086 | −150.394 | −4.692 |  |
| Cl 64 | 4.26 | −155.123 | −150.431 | −4.692 |  |
| Cl 66 | 4.29 | −155.050 | −150.387 | −4.663 |  |
| Cl 65 | 4.30 | −155.106 | −150.414 | −4.692 |  |
| Cl 68 | 4.31 | −155.065 | −150.364 | −4.701 |  |
| Cl 67 | 4.32 | −154.921 | −150.246 | −4.675 |  |
| Cl 69 | 4.32 | −155.012 | −150.321 | −4.690 |  |
| Cl 70 | 4.32 | −154.921 | −150.256 | −4.665 |  |
| Cl 71 | 4.33 | −155.130 | −150.452 | −4.678 |  |
| Cl 72 | 4.35 | −154.752 | −150.082 | −4.670 |  |

The 36 inner atoms' mean shift is −4.690 eV, with a scatter of 0.013 about a slope that, if it went on, would drop 0.01 eV from the middle to a side.

So the crystal's valence top lies at 2.441 + (−4.690) = −2.249 eV on the slab's zero. The ionisation energy is 4.771 − (−2.249) = 7.021 eV, as the mean of 7.01 below and 7.03 above. The electron affinity is that less the gap, 7.021 − 1.115 = 5.905 eV.

At each point of the relaxation the driver returned the mean vacuum level and the held cores' mean potential, in eV.

| Point | Vacuum | Cores | Difference |
| --- | --- | --- | --- |
| 1 | 4.779 | −155.136 | 159.915 |
| 2 | 4.771 | −155.108 | 159.879 |

For both energies the error in eV is 0.013 for the inner cores' scatter, 0.008 for the field inside and 0.036 for the last step of the relaxation, which combine as √(0.013² + 0.008² + 0.036²) = 0.039. The slab's highest filled level lies 0.01 eV below the crystal's valence top. Within the atoms' spheres it is 56% Mn d and 43% Cl p, with 78% on the 67% of the atoms that lie within 2.5 Å of the outermost. The slab's lowest empty level lies 0.01 eV below the crystal's conduction bottom. Within the atoms' spheres it is 81% Cu d and 18% Cl p, with 91% on the 67% of the atoms that lie within 2.5 Å of the outermost.

These are the states per eV and atom near the edges, by slices of height in Å. Energies are in eV from the crystal's valence top.

| Energy | −4.4 to −1.5 | −1.5 to 1.5 | 1.5 to 4.4 |
| --- | --- | --- | --- |
| −2.41 | 0.838 | 0.613 | 0.836 |
| −2.21 | 0.829 | 0.573 | 0.824 |
| −2.01 | 0.880 | 0.600 | 0.884 |
| −1.81 | 0.717 | 0.567 | 0.736 |
| −1.61 | 0.687 | 0.692 | 0.695 |
| −1.41 | 0.689 | 0.752 | 0.685 |
| −1.21 | 0.560 | 0.595 | 0.554 |
| −1.01 | 0.449 | 0.445 | 0.463 |
| −0.81 | 0.169 | 0.167 | 0.186 |
| −0.61 | 0.111 | 0.065 | 0.097 |
| −0.41 | 0.279 | 0.164 | 0.282 |
| −0.21 | 0.118 | 0.072 | 0.121 |
| −0.01 | 0.061 | 0.040 | 0.068 |
| 0.19 | 0.003 | 0.002 | 0.004 |
| 0.39 | 0.000 | 0.000 | 0.000 |
| 0.59 | 0.000 | 0.000 | 0.000 |
| 0.79 | 0.000 | 0.000 | 0.000 |
| 0.99 | 0.045 | 0.011 | 0.039 |
| 1.19 | 0.229 | 0.067 | 0.226 |
| 1.39 | 0.063 | 0.019 | 0.071 |
| 1.59 | 0.001 | 0.000 | 0.001 |
| 1.79 | 0.000 | 0.000 | 0.000 |
| 1.99 | 0.000 | 0.000 | 0.000 |
| 2.19 | 0.000 | 0.000 | 0.000 |
| 2.39 | 0.000 | 0.000 | 0.000 |
| 2.59 | 0.012 | 0.002 | 0.009 |
| 2.79 | 0.304 | 0.048 | 0.285 |
| 2.99 | 0.383 | 0.069 | 0.405 |
| 3.19 | 0.036 | 0.007 | 0.039 |
| 3.39 | 0.000 | 0.000 | 0.000 |
| 3.59 | 0.000 | 0.000 | 0.000 |

Over the lowest such faces of the orderings S469 and S1056, which stand for 93% of the weight at 300 K, the ionisation energy averages 7.21 eV with a spread of 0.09, and the affinity 5.76 eV with a spread of 0.07. The weighted means are (0.752 × 7.254 + 0.182 × 7.020)/0.934 = 7.208 and (0.752 × 5.726 + 0.182 × 5.906)/0.934 = 5.761 eV.



### Result

On (0 1 −2), the lowest of the faces that give band edges in DFT, the ionisation energy is 7.25 ± 0.06 eV and the electron affinity 5.73 ± 0.06 eV in r²SCAN+rVV10+U, with a gap of 1.53 eV. These are the means of its two unlike sides. The error in eV is 0.038 for the inner cores' scatter, 0.002 for the field inside, 0.040 for the last step of the relaxation and 0.000 for the mesh, which combine as √(0.038² + 0.002² + 0.040² + 0.000²) = 0.055, and leaves out the functional's own. In r²SCAN+rVV10+U they are 7.19 and 5.66 eV on (001) and 7.19 and 5.67 eV on (010).

By the Schottky–Mott rule, which ignores the interface's own states, the barrier for electrons from Al is none, and that for holes from Pt is 1.43 eV. Water's redox levels weren't simulated, so nothing is claimed about splitting it.

### Limits

The faces are clean and in vacuum. Water, adsorbates or another termination add dipoles, which would move these levels. Spin–orbit coupling is left out, and would move an edge that lies on a heavy element. An edge that lies in a shell with a U moves with that U, whose own error isn't in the bar, and multiplets are left out. There is no hybrid correction, since the slab's moments changed in the hybrid, so the two functionals describe different states.

The orderings also differ in spin order: the spins start opposed in S469, and parallel in S1056. Their differences, and any mean or spread, include that effect.
